# Simulated properties of K12Mg4Zn3Sn5F36, polymorph F1

The nominal charges in K12Mg4Zn3Sn5F36 are K +1, Mg +2, Zn +2, Sn +2 and F -1. A structure search gave the polymorphs and their orderings their names. “The learned potential” is the interatomic potential of that search. These logs supplement a report on the compound, whose other calculations supply the inputs that aren't derived here.

F1-7, an ordering of polymorph F1, as relaxed in r²SCAN+rVV10 with no U, in fractional coordinates:
P1; a 8.007, b 8.071, c 14.825, α 85.9, β 74.5, γ 89.1
K 0.544 0.281 0.967
K 0.998 0.752 0.943
K 0.546 0.737 0.948
K 0.156 0.789 0.664
K 0.129 0.624 0.191
K 0.298 0.329 0.398
K 0.785 0.831 0.399
K 0.305 0.820 0.395
K 0.663 0.791 0.665
K 0.151 0.290 0.664
K 0.668 0.294 0.662
K 0.797 0.322 0.384
Mg 0.845 0.517 0.803
Mg 0.836 0.026 0.806
Mg 0.978 0.057 0.527
Mg 0.342 0.524 0.801
Zn 0.479 0.558 0.527
Zn 0.476 0.060 0.528
Zn 0.979 0.561 0.521
Sn 0.323 0.033 0.835
Sn 0.024 0.320 0.993
Sn 0.605 0.552 0.185
Sn 0.163 0.095 0.217
Sn 0.751 0.979 0.141
F 0.751 0.004 0.943
F 0.900 0.537 0.665
F 0.197 0.232 0.082
F 0.394 0.026 0.684
F 0.339 0.761 0.817
F 0.839 0.272 0.801
F 0.835 0.768 0.805
F 0.353 0.289 0.783
F 0.080 0.009 0.800
F 0.602 0.023 0.793
F 0.097 0.528 0.795
F 0.586 0.517 0.816
F 0.541 0.562 0.389
F 0.807 0.492 0.940
F 0.768 0.779 0.235
F 0.958 0.497 0.088
F 0.242 0.479 0.939
F 0.051 0.060 0.386
F 0.702 0.747 0.080
F 0.153 0.328 0.260
F 0.898 0.112 0.235
F 0.458 0.511 0.090
F 0.006 0.919 0.086
F 0.415 0.724 0.228
F 0.910 0.043 0.665
F 0.539 0.083 0.389
F 0.421 0.560 0.667
F 0.047 0.598 0.382
F 0.980 0.304 0.520
F 0.477 0.812 0.530
F 0.469 0.304 0.540
F 0.975 0.813 0.531
F 0.729 0.556 0.524
F 0.224 0.556 0.531
F 0.729 0.061 0.530
F 0.222 0.058 0.531
K has 7 to 12 F at 2.52–3.11 Å (uncounted ones from 3.16); Mg has 6 F at 1.93–2.08 Å; Zn has 6 F at 1.96–2.22 Å; Sn has 3 to 5 F at 2.02–2.42 Å (uncounted ones from 2.46).
By those neighbours, the K polyhedra share corners, edges and faces with one another and form a three-dimensional network; the Mg polyhedra share corners with one another and form sheets; the Zn polyhedra share corners with one another and form sheets; the Sn polyhedra share corners with one another and form isolated groups. All the bonds between cations and anions together form a three-dimensional network.

F1-1, one ordering of polymorph F1, as relaxed in r²SCAN+rVV10 with no U, in fractional coordinates:
P1; a 8.012, b 8.070, c 14.861, α 85.8, β 74.5, γ 89.1
K 0.545 0.280 0.966
K 0.998 0.751 0.942
K 0.545 0.734 0.948
K 0.154 0.790 0.664
K 0.129 0.625 0.191
K 0.298 0.330 0.398
K 0.782 0.831 0.398
K 0.305 0.821 0.395
K 0.662 0.791 0.665
K 0.149 0.292 0.664
K 0.667 0.295 0.662
K 0.794 0.323 0.384
Mg 0.477 0.558 0.528
Mg 0.836 0.025 0.806
Mg 0.977 0.058 0.526
Mg 0.343 0.524 0.800
Zn 0.844 0.517 0.803
Zn 0.474 0.060 0.529
Zn 0.978 0.562 0.519
Sn 0.322 0.033 0.834
Sn 0.029 0.319 0.994
Sn 0.606 0.553 0.185
Sn 0.163 0.096 0.219
Sn 0.754 0.979 0.138
F 0.753 0.003 0.942
F 0.902 0.538 0.663
F 0.199 0.231 0.082
F 0.395 0.027 0.683
F 0.342 0.762 0.815
F 0.838 0.269 0.801
F 0.832 0.773 0.805
F 0.350 0.289 0.782
F 0.081 0.008 0.798
F 0.601 0.025 0.794
F 0.099 0.532 0.796
F 0.581 0.515 0.816
F 0.539 0.563 0.393
F 0.805 0.492 0.943
F 0.767 0.782 0.235
F 0.961 0.497 0.087
F 0.244 0.479 0.938
F 0.050 0.060 0.386
F 0.702 0.747 0.080
F 0.150 0.329 0.261
F 0.899 0.113 0.234
F 0.460 0.509 0.091
F 0.007 0.916 0.085
F 0.414 0.723 0.228
F 0.908 0.044 0.665
F 0.537 0.083 0.391
F 0.419 0.558 0.665
F 0.044 0.599 0.382
F 0.979 0.305 0.519
F 0.475 0.807 0.530
F 0.469 0.309 0.539
F 0.975 0.814 0.530
F 0.724 0.557 0.525
F 0.228 0.558 0.530
F 0.727 0.061 0.530
F 0.220 0.059 0.532
K has 6 to 12 F at 2.53–3.11 Å (uncounted ones from 3.08); Mg has 6 F at 1.93–2.04 Å; Zn has 6 F at 1.97–2.19 Å; Sn has 3 to 5 F at 2.02–2.40 Å (uncounted ones from 2.49).
By those neighbours, the K polyhedra share corners, edges and faces with one another and form a three-dimensional network; the Mg polyhedra share corners with one another and form isolated groups; the Zn polyhedra share corners with one another and form isolated groups; the Sn polyhedra share corners with one another and form isolated groups. All the bonds between cations and anions together form a three-dimensional network.

F1-2, an ordering of polymorph F1, as relaxed in r²SCAN+rVV10 with no U, in fractional coordinates:
P1; a 8.006, b 8.061, c 14.853, α 86.3, β 74.5, γ 89.1
K 0.545 0.283 0.965
K 0.998 0.753 0.943
K 0.544 0.736 0.949
K 0.155 0.790 0.664
K 0.130 0.618 0.195
K 0.301 0.326 0.398
K 0.783 0.825 0.399
K 0.304 0.818 0.395
K 0.662 0.790 0.665
K 0.150 0.289 0.664
K 0.668 0.293 0.662
K 0.796 0.319 0.384
Mg 0.478 0.556 0.528
Mg 0.835 0.026 0.808
Mg 0.343 0.526 0.799
Mg 0.978 0.558 0.521
Zn 0.845 0.519 0.802
Zn 0.978 0.055 0.525
Zn 0.475 0.058 0.529
Sn 0.323 0.034 0.835
Sn 0.029 0.321 0.992
Sn 0.608 0.554 0.184
Sn 0.162 0.091 0.213
Sn 0.747 0.983 0.141
F 0.749 0.005 0.944
F 0.903 0.537 0.662
F 0.203 0.233 0.080
F 0.393 0.027 0.683
F 0.342 0.763 0.815
F 0.838 0.270 0.801
F 0.832 0.774 0.805
F 0.351 0.289 0.783
F 0.080 0.009 0.800
F 0.602 0.025 0.793
F 0.100 0.532 0.794
F 0.581 0.518 0.816
F 0.541 0.561 0.393
F 0.806 0.494 0.942
F 0.772 0.786 0.234
F 0.963 0.499 0.087
F 0.244 0.483 0.938
F 0.050 0.055 0.382
F 0.703 0.749 0.080
F 0.166 0.322 0.258
F 0.898 0.125 0.230
F 0.460 0.511 0.091
F 0.002 0.929 0.083
F 0.416 0.724 0.229
F 0.909 0.041 0.667
F 0.540 0.079 0.390
F 0.421 0.557 0.665
F 0.044 0.590 0.385
F 0.981 0.310 0.520
F 0.476 0.805 0.530
F 0.471 0.308 0.539
F 0.975 0.803 0.530
F 0.728 0.555 0.526
F 0.225 0.555 0.530
F 0.724 0.058 0.531
F 0.225 0.057 0.531
K has 5 to 12 F at 2.52–3.08 Å (uncounted ones from 3.08); Mg has 6 F at 1.93–2.04 Å; Zn has 6 F at 1.98–2.21 Å; Sn has 3 to 5 F at 2.02–2.38 Å (uncounted ones from 2.43).
By those neighbours, the K polyhedra share corners, edges and faces with one another and form a three-dimensional network; the Mg polyhedra share corners with one another and form isolated groups and chains; the Zn polyhedra share corners with one another and form isolated groups and chains; the Sn polyhedra share corners with one another and form isolated groups. All the bonds between cations and anions together form a three-dimensional network.

F1-10, an ordering of polymorph F1, as relaxed in r²SCAN+rVV10 with no U, in fractional coordinates:
P1; a 7.999, b 8.073, c 14.832, α 85.9, β 74.5, γ 89.1
K 0.543 0.283 0.966
K 0.997 0.752 0.943
K 0.545 0.735 0.948
K 0.157 0.791 0.664
K 0.127 0.625 0.193
K 0.298 0.330 0.398
K 0.785 0.830 0.398
K 0.305 0.820 0.395
K 0.663 0.792 0.665
K 0.152 0.290 0.664
K 0.668 0.294 0.662
K 0.798 0.324 0.383
Mg 0.847 0.519 0.801
Mg 0.979 0.058 0.525
Mg 0.343 0.525 0.801
Mg 0.978 0.562 0.523
Zn 0.479 0.558 0.526
Zn 0.836 0.028 0.808
Zn 0.477 0.060 0.527
Sn 0.324 0.033 0.835
Sn 0.025 0.321 0.993
Sn 0.606 0.551 0.185
Sn 0.163 0.095 0.217
Sn 0.750 0.978 0.142
F 0.745 0.005 0.946
F 0.903 0.539 0.663
F 0.198 0.232 0.082
F 0.393 0.029 0.683
F 0.341 0.762 0.816
F 0.841 0.277 0.800
F 0.833 0.765 0.805
F 0.352 0.289 0.784
F 0.085 0.005 0.799
F 0.600 0.024 0.790
F 0.098 0.530 0.794
F 0.586 0.517 0.815
F 0.542 0.563 0.389
F 0.809 0.492 0.939
F 0.772 0.778 0.235
F 0.960 0.498 0.087
F 0.243 0.481 0.938
F 0.051 0.060 0.385
F 0.702 0.746 0.080
F 0.154 0.327 0.260
F 0.898 0.114 0.234
F 0.458 0.511 0.090
F 0.004 0.921 0.084
F 0.416 0.723 0.229
F 0.913 0.044 0.663
F 0.540 0.083 0.388
F 0.422 0.559 0.666
F 0.046 0.595 0.386
F 0.981 0.309 0.520
F 0.477 0.812 0.530
F 0.471 0.305 0.539
F 0.976 0.810 0.530
F 0.733 0.558 0.525
F 0.221 0.557 0.530
F 0.730 0.061 0.529
F 0.223 0.059 0.530
K has 6 to 12 F at 2.52–3.09 Å (uncounted ones from 3.09); Mg has 6 F at 1.93–2.04 Å; Zn has 6 F at 1.96–2.22 Å; Sn has 3 to 5 F at 2.02–2.42 Å (uncounted ones from 2.46).
By those neighbours, the K polyhedra share corners, edges and faces with one another and form a three-dimensional network; the Mg polyhedra share corners with one another and form sheets; the Zn polyhedra share corners with one another and form isolated groups and chains; the Sn polyhedra share corners with one another and form isolated groups. All the bonds between cations and anions together form a three-dimensional network.

A calculation below may use another cell or other axes, or relax the structure again.

## Thermal expansion and heat capacity of polymorph F1

The phonons here are calculated in the learned interatomic potential that was used for the structure search.

A harmonic crystal doesn't expand. A real one does because its frequencies change with strain, so that straining it can lower the phonons' free energy at the cost of some elastic energy. Two routes are taken. The first expands to first order about the static structure, which gives every direction. The second finds the least of the free energy over several volumes, which also gives the bulk modulus against temperature, but it keeps the static shape of the cell at each volume. Neither includes the change of frequency that the phonons' own amplitudes bring.

Polymorph F1 is an ensemble of orderings. The values are for ordering F1-7 (P1, 60 atoms), ordering F1-1 (P1, 60 atoms), ordering F1-2 (P1, 60 atoms) and ordering F1-10 (P1, 60 atoms), which stand for 52%, 19%, 14% and 7% of its weight at 300 K, each for itself and for any uncalculated orderings that are assigned to it. Its values are their averages with those weights, scaled to add up to one, at every temperature, and a spread is their weighted standard deviation. Each is a periodic ordering, so disorder within a crystal isn't included.

### Ordering F1-7

The ordering (P1, 60 atoms) was taken from DFT and relaxed again in the learned potential, since phonons need a structure at rest in the forces that are used. Its volume went from 15.347 to 15.474 Å³ per atom, a change of 0.8%, and the furthest that an atom moved within the cell was 0.153 Å. The conventional cell is then a = 8.009, b = 8.070 and c = 14.920 Å, with α = 86.1°, β = 74.8° and γ = 89.0°.

The force constants come from moving each of the 60 atoms of the primitive cell by ±0.02 Å along three axes, in a supercell of 2940 atoms whose shortest repeat is 37.4 Å. On a mesh of 8×8×4 wave vectors, which avoids Γ, the frequencies reach 16.99 THz and average 6.77 THz. The lowest is 0.26 THz, so none is imaginary.

The mesh's modes are spread as follows, per atom of the crystal. Each mode is divided among the elements by their shares of its kinetic energy.

| Frequency (THz) | All | F | Mg | K | Zn | Sn |
| --- | --- | --- | --- | --- | --- | --- |
| 0.00 to 0.57 | 0.0033 | 0.0011 | 0.0001 | 0.0007 | 0.0003 | 0.0010 |
| 0.57 to 1.13 | 0.0544 | 0.0159 | 0.0007 | 0.0060 | 0.0012 | 0.0307 |
| 1.13 to 1.70 | 0.1044 | 0.0352 | 0.0011 | 0.0141 | 0.0027 | 0.0513 |
| 1.70 to 2.27 | 0.1187 | 0.0489 | 0.0017 | 0.0277 | 0.0074 | 0.0331 |
| 2.27 to 2.83 | 0.1512 | 0.0602 | 0.0025 | 0.0543 | 0.0083 | 0.0259 |
| 2.83 to 3.40 | 0.1859 | 0.0737 | 0.0032 | 0.0817 | 0.0089 | 0.0184 |
| 3.40 to 3.97 | 0.2285 | 0.0864 | 0.0035 | 0.1120 | 0.0119 | 0.0147 |
| 3.97 to 4.53 | 0.2348 | 0.0913 | 0.0035 | 0.1178 | 0.0120 | 0.0102 |
| 4.53 to 5.10 | 0.2234 | 0.1108 | 0.0033 | 0.0891 | 0.0108 | 0.0094 |
| 5.10 to 5.66 | 0.1905 | 0.1186 | 0.0038 | 0.0494 | 0.0111 | 0.0075 |
| 5.66 to 6.23 | 0.1350 | 0.0997 | 0.0028 | 0.0164 | 0.0119 | 0.0043 |
| 6.23 to 6.80 | 0.1467 | 0.1148 | 0.0032 | 0.0095 | 0.0154 | 0.0038 |
| 6.80 to 7.36 | 0.1329 | 0.1075 | 0.0044 | 0.0062 | 0.0088 | 0.0060 |
| 7.36 to 7.93 | 0.1177 | 0.0931 | 0.0079 | 0.0044 | 0.0076 | 0.0047 |
| 7.93 to 8.50 | 0.1104 | 0.0888 | 0.0100 | 0.0031 | 0.0054 | 0.0031 |
| 8.50 to 9.06 | 0.0833 | 0.0679 | 0.0071 | 0.0018 | 0.0050 | 0.0016 |
| 9.06 to 9.63 | 0.0517 | 0.0426 | 0.0061 | 0.0008 | 0.0014 | 0.0008 |
| 9.63 to 10.20 | 0.0849 | 0.0737 | 0.0074 | 0.0009 | 0.0016 | 0.0013 |
| 10.20 to 10.76 | 0.0669 | 0.0506 | 0.0118 | 0.0008 | 0.0021 | 0.0016 |
| 10.76 to 11.33 | 0.0687 | 0.0490 | 0.0124 | 0.0006 | 0.0047 | 0.0019 |
| 11.33 to 11.90 | 0.0632 | 0.0409 | 0.0164 | 0.0005 | 0.0034 | 0.0020 |
| 11.90 to 12.46 | 0.0609 | 0.0412 | 0.0154 | 0.0004 | 0.0021 | 0.0019 |
| 12.46 to 13.03 | 0.0720 | 0.0536 | 0.0134 | 0.0003 | 0.0016 | 0.0032 |
| 13.03 to 13.60 | 0.0596 | 0.0430 | 0.0134 | 0.0002 | 0.0011 | 0.0020 |
| 13.60 to 14.16 | 0.0497 | 0.0348 | 0.0118 | 0.0001 | 0.0008 | 0.0022 |
| 14.16 to 14.73 | 0.0486 | 0.0378 | 0.0075 | 0.0003 | 0.0006 | 0.0024 |
| 14.73 to 15.30 | 0.0535 | 0.0415 | 0.0088 | 0.0003 | 0.0007 | 0.0022 |
| 15.30 to 15.86 | 0.0516 | 0.0422 | 0.0064 | 0.0003 | 0.0005 | 0.0022 |
| 15.86 to 16.43 | 0.0190 | 0.0142 | 0.0040 | 0.0001 | 0.0003 | 0.0003 |
| 16.43 to 16.99 | 0.0283 | 0.0211 | 0.0063 | 0.0001 | 0.0004 | 0.0003 |

#### Heat capacity and entropy

With x = hν/kT, a mode adds k·x²eˣ/(eˣ − 1)² to the heat capacity, k[x/(eˣ − 1) − ln(1 − e⁻ˣ)] to the entropy, and hν/2 + kT ln(1 − e⁻ˣ) to the free energy. These are averaged over the mesh, and given per atom. The mean square frequency is 61.76 THz², which corresponds to a Debye temperature of (h/k)·√(5⟨ν²⟩/3) = 487 K.

| T (K) | Free energy (meV) | Energy (meV) | Entropy (k) | Cv (k) | Cv (J/(g K)) |
| --- | --- | --- | --- | --- | --- |
| 0 | 42.03 | 42.03 | 0.0000 | 0.0000 | 0.0000 |
| 30 | 41.93 | 42.27 | 0.1320 | 0.2919 | 0.0714 |
| 40 | 41.77 | 42.60 | 0.2425 | 0.4890 | 0.1196 |
| 50 | 41.50 | 43.11 | 0.3738 | 0.6946 | 0.1698 |
| 75 | 40.30 | 45.13 | 0.7471 | 1.1639 | 0.2846 |
| 100 | 38.27 | 48.06 | 1.1354 | 1.5373 | 0.3759 |
| 125 | 35.42 | 51.69 | 1.5109 | 1.8264 | 0.4466 |
| 150 | 31.78 | 55.88 | 1.8644 | 2.0494 | 0.5012 |
| 200 | 22.34 | 65.42 | 2.4996 | 2.3554 | 0.5760 |
| 250 | 10.37 | 76.01 | 3.0470 | 2.5429 | 0.6218 |
| 300 | −3.81 | 87.24 | 3.5220 | 2.6625 | 0.6511 |
| 350 | −19.90 | 98.90 | 3.9388 | 2.7421 | 0.6706 |
| 400 | −37.68 | 110.84 | 4.3087 | 2.7973 | 0.6840 |
| 450 | −56.98 | 122.98 | 4.6406 | 2.8368 | 0.6937 |
| 500 | −77.63 | 135.27 | 4.9411 | 2.8660 | 0.7009 |
| 600 | −122.54 | 160.15 | 5.4674 | 2.9053 | 0.7105 |
| 700 | −171.64 | 185.30 | 5.9172 | 2.9296 | 0.7164 |
| 800 | −224.35 | 210.62 | 6.3095 | 2.9457 | 0.7204 |
| 900 | −280.25 | 236.05 | 6.6572 | 2.9569 | 0.7231 |
| 1000 | −338.99 | 261.57 | 6.9692 | 2.9650 | 0.7251 |

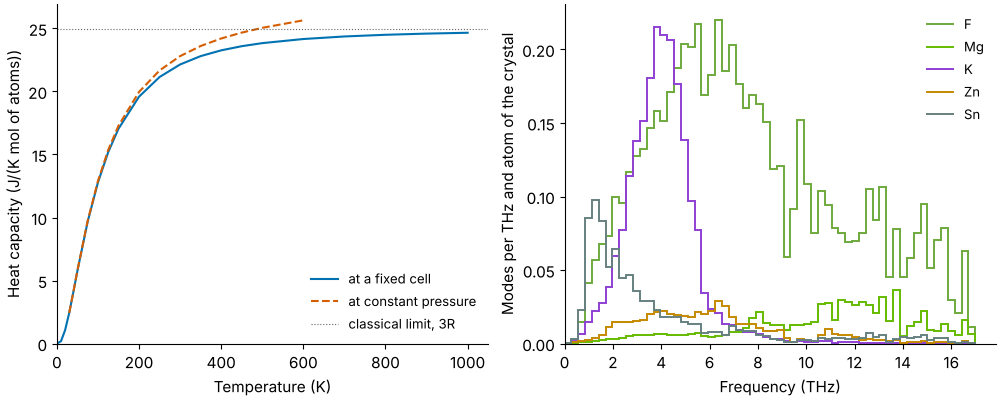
The lattice's heat capacity in ordering F1-7 (left), and the density of the phonons from which it comes, divided among the elements by their shares of each mode's kinetic energy (right). The curve at constant pressure ends before the strain from warming passes 1.7% in the mean or 3% in one direction.

#### Stiffness

The cell was strained by ±0.6% in each of the six Voigt directions, with shears as engineering strains, and its atoms were relaxed each time. x, y and z are the Cartesian axes in which the conventional cell's unit vectors are a = (1.000, 0.000, 0.000), b = (0.018, 1.000, 0.000), c = (0.262, 0.063, 0.963). Stresses are in GPa, and positive in tension.

| Strain | xx | yy | zz | yz | xz | xy | Energy (meV/atom) | Largest shift (Å) |
| --- | --- | --- | --- | --- | --- | --- | --- | --- |
| +xx | 0.445 | 0.144 | 0.110 | 0.020 | 0.014 | 0.014 | 0.133 | 0.045 |
| −xx | −0.493 | −0.150 | −0.124 | −0.014 | −0.015 | −0.009 | 0.143 | 0.033 |
| +yy | 0.143 | 0.459 | 0.127 | −0.001 | 0.008 | −0.001 | 0.136 | 0.025 |
| −yy | −0.151 | −0.486 | −0.135 | 0.002 | −0.008 | 0.001 | 0.141 | 0.025 |
| +zz | 0.116 | 0.127 | 0.264 | 0.017 | 0.023 | 0.003 | 0.080 | 0.033 |
| −zz | −0.122 | −0.134 | −0.284 | −0.013 | −0.022 | −0.001 | 0.083 | 0.034 |
| +yz | 0.014 | −0.003 | 0.011 | 0.065 | 0.011 | −0.007 | 0.021 | 0.043 |
| −yz | −0.019 | 0.000 | −0.019 | −0.052 | −0.009 | 0.012 | 0.017 | 0.057 |
| +xz | 0.014 | 0.008 | 0.021 | 0.010 | 0.095 | −0.004 | 0.030 | 0.035 |
| −xz | −0.015 | −0.009 | −0.024 | −0.009 | −0.095 | 0.004 | 0.030 | 0.034 |
| +xy | 0.009 | −0.002 | 0.001 | −0.008 | −0.004 | 0.146 | 0.044 | 0.017 |
| −xy | −0.012 | 0.000 | −0.003 | 0.011 | 0.004 | −0.144 | 0.044 | 0.020 |

Each column of the stiffness is the difference between two such stresses over 0.012. So C₁₁ = (0.445 − (−0.493))/0.012 = 78.1 GPa. Making the matrix symmetric and giving it the relaxed structure's symmetry changes no entry by more than 0.2 GPa.

| C (GPa) | xx | yy | zz | yz | xz | xy |
| --- | --- | --- | --- | --- | --- | --- |
| xx | 78.1 | 24.5 | 19.6 | 2.8 | 2.4 | 1.8 |
| yy | 24.5 | 78.8 | 21.8 | −0.2 | 1.4 | −0.2 |
| zz | 19.6 | 21.8 | 45.7 | 2.5 | 3.7 | 0.3 |
| yz | 2.8 | −0.2 | 2.5 | 9.8 | 1.6 | −1.6 |
| xz | 2.4 | 1.4 | 3.7 | 1.6 | 15.9 | −0.7 |
| xy | 1.8 | −0.2 | 0.3 | −1.6 | −0.7 | 24.1 |

Its least eigenvalue is 9.1 GPa, so it resists every strain. Its inverse is the compliance S, and one over the sum of S's upper left nine entries is the static bulk modulus under even pressure, 33.6 GPa.

#### Grüneisen parameters

The force constants were calculated again in each of the twelve strained cells. A mode with eigenvector e and angular frequency ω then has γᵢ = −⟨e|∂D/∂εᵢ|e⟩/(2ω²) = −∂ln ω/∂εᵢ, where D is the dynamical matrix, and its volume parameter is the mean of γ along x, y and z. The optical modes at Γ are these. Modes within 0.005 THz share their mean. No separate long-range electric term is added to the phonons, so the splitting of longitudinal from transverse optical modes is missing at Γ and rough near it.

| Mode | THz | Mostly | γ xx | γ yy | γ zz | γ volume |
| --- | --- | --- | --- | --- | --- | --- |
| 4 | 0.86 | Sn 50% | 9.80 | 5.16 | 1.07 | 5.34 |
| 5 | 1.02 | Sn 62% | 10.84 | 3.22 | 14.84 | 9.63 |
| 6 | 1.23 | Sn 46% | 4.31 | 1.78 | 5.82 | 3.97 |
| 7 | 1.26 | Sn 51% | 9.45 | −1.45 | 6.11 | 4.70 |
| 8 | 1.37 | Sn 56% | 0.59 | 1.56 | 2.84 | 1.66 |
| 9 | 1.48 | Sn 51% | 3.22 | 1.62 | 3.07 | 2.64 |
| 10 | 1.56 | Sn 49% | 0.67 | 2.04 | 2.35 | 1.69 |
| 11 | 1.67 | Sn 53% | 4.09 | 1.73 | 2.31 | 2.71 |
| 12 | 1.77 | F 48% | −0.74 | 2.08 | 2.56 | 1.30 |
| 13 | 1.90 | F 46% | 1.04 | 1.92 | 1.44 | 1.47 |
| 14 | 1.93 | F 62% | 1.06 | 1.62 | 2.73 | 1.80 |
| 15 | 2.01 | F 45% | −1.18 | −0.03 | 2.39 | 0.39 |
| 16 | 2.03 | F 47% | 2.03 | 0.80 | 0.82 | 1.22 |
| 17 | 2.09 | F 49% | −0.47 | 0.37 | 2.14 | 0.68 |
| 18 | 2.19 | F 46% | −0.12 | 0.14 | 3.34 | 1.12 |
| 19 | 2.30 | F 36% | 0.16 | −0.58 | 1.96 | 0.51 |
| 20 | 2.37 | F 49% | 1.84 | 2.24 | 0.92 | 1.66 |
| 21 | 2.38 | F 39% | 1.73 | 1.29 | 2.31 | 1.78 |
| 22 | 2.41 | K 42% | 1.54 | 1.81 | 1.45 | 1.60 |
| 23 | 2.55 | K 56% | 1.62 | 0.86 | 1.91 | 1.47 |
| 24 | 2.58 | F 45% | 2.05 | 1.66 | 0.88 | 1.53 |
| 25 | 2.65 | F 45% | 1.05 | 1.52 | 1.52 | 1.37 |
| 26 | 2.71 | F 40% | 0.32 | 1.01 | 1.44 | 0.92 |
| 27 | 2.75 | F 38% | 0.69 | 0.87 | 1.81 | 1.12 |
| 28 | 2.81 | F 70% | −2.43 | −0.85 | 1.86 | −0.47 |
| 29 | 2.90 | K 54% | 1.31 | 1.70 | 0.88 | 1.29 |
| 30 | 3.00 | F 40% | 0.84 | 1.03 | 1.34 | 1.07 |
| 31 | 3.03 | K 43% | 2.08 | 1.20 | 0.84 | 1.37 |
| 32 | 3.06 | F 40% | 1.12 | 1.08 | 1.95 | 1.38 |
| 33 | 3.10 | K 49% | 0.90 | 1.87 | 1.86 | 1.54 |
| 34 | 3.18 | F 47% | 1.16 | 0.93 | 1.00 | 1.03 |
| 35 | 3.22 | K 54% | 0.86 | 1.15 | 1.23 | 1.08 |
| 36 | 3.27 | K 58% | 1.50 | 1.89 | 1.58 | 1.65 |
| 37 | 3.29 | K 44% | 0.13 | 1.48 | 0.79 | 0.80 |
| 38 | 3.35 | K 68% | 0.11 | 1.26 | 1.31 | 0.90 |
| 39 | 3.37 | K 47% | 1.35 | 1.63 | 1.05 | 1.34 |
| 40 | 3.47 | K 47% | 1.70 | 1.99 | 2.13 | 1.94 |
| 41 | 3.52 | K 46% | 1.45 | 1.38 | 1.82 | 1.55 |
| 42 | 3.54 | K 55% | 0.54 | 1.65 | 0.70 | 0.97 |
| 43 | 3.58 | K 55% | 0.94 | 1.64 | 1.07 | 1.22 |
| 44 | 3.64 | F 41% | 0.63 | 1.66 | 1.06 | 1.11 |
| 45 | 3.65 | K 54% | 1.10 | 1.67 | 0.71 | 1.16 |
| 46 | 3.69 | K 44% | 1.63 | 1.84 | 1.02 | 1.50 |
| 47 | 3.71 | K 74% | 1.20 | 1.76 | 1.25 | 1.40 |
| 48 | 3.81 | K 60% | 0.79 | 2.24 | 1.38 | 1.47 |
| 49 | 3.86 | K 56% | 0.68 | 1.67 | 1.32 | 1.23 |
| 50 | 3.89 | K 51% | 1.23 | 1.41 | 1.32 | 1.32 |
| 51 | 3.93 | K 52% | 0.85 | 1.39 | 1.72 | 1.32 |
| 52 | 3.96 | K 65% | 1.27 | 1.64 | 1.66 | 1.52 |
| 53 | 3.99 | K 58% | 1.60 | 1.59 | 1.38 | 1.52 |
| 54 | 4.01 | K 49% | 0.44 | 1.66 | 1.38 | 1.16 |
| 55 | 4.09 | K 58% | 1.20 | 1.92 | 1.13 | 1.41 |
| 56 | 4.17 | K 59% | 1.19 | 1.49 | 1.27 | 1.32 |
| 57 | 4.23 | K 61% | 0.91 | 1.36 | 0.87 | 1.05 |
| 58 | 4.26 | K 53% | 1.01 | 1.51 | 1.24 | 1.25 |
| 59 | 4.28 | K 69% | 1.53 | 1.99 | 0.93 | 1.49 |
| 60 | 4.36 | K 51% | 1.33 | 1.34 | 1.56 | 1.41 |
| 61 | 4.40 | K 62% | 1.01 | 0.77 | 0.90 | 0.89 |
| 62 | 4.44 | K 60% | 1.02 | 1.36 | 1.29 | 1.22 |
| 63 | 4.47 | K 52% | 1.63 | 1.65 | 1.11 | 1.46 |
| 64 | 4.50 | K 59% | 0.87 | 1.40 | 1.21 | 1.16 |
| 65 | 4.54 | K 52% | 1.10 | 1.14 | 0.81 | 1.01 |
| 66 | 4.56 | K 54% | 1.51 | 1.75 | 1.04 | 1.43 |
| 67 | 4.58 | F 56% | 0.51 | 1.74 | 0.95 | 1.07 |
| 68 | 4.65 | K 46% | 0.86 | 1.38 | 1.46 | 1.23 |
| 69 | 4.70 | K 42% | 0.15 | 1.32 | 1.52 | 1.00 |
| 70 | 4.76 | F 51% | 0.88 | 1.03 | 1.44 | 1.12 |
| 71 | 4.83 | K 46% | 1.27 | 1.46 | 1.29 | 1.34 |
| 72 | 4.88 | F 48% | 1.10 | 2.28 | 1.75 | 1.71 |
| 73 | 4.92 | F 61% | 1.13 | 1.56 | 1.80 | 1.50 |
| 74 | 4.97 | F 61% | 0.93 | 1.92 | 0.77 | 1.21 |
| 75 | 5.00 | F 59% | 1.40 | 1.15 | 0.93 | 1.16 |
| 76 | 5.02 | F 51% | 0.93 | 1.38 | 1.23 | 1.18 |
| 77 | 5.13 | F 71% | 0.97 | 1.24 | 1.07 | 1.09 |
| 78 | 5.19 | F 56% | 0.46 | 1.78 | 0.56 | 0.93 |
| 79 | 5.24 | F 65% | 1.37 | 1.76 | 1.35 | 1.49 |
| 80 | 5.27 | K 49% | 1.14 | 1.31 | 1.32 | 1.26 |
| 81 | 5.30 | F 83% | 1.24 | 1.19 | 0.92 | 1.12 |
| 82 | 5.37 | F 73% | 1.01 | 1.11 | 0.78 | 0.97 |
| 83 | 5.43 | F 49% | 1.22 | 1.38 | 2.08 | 1.56 |
| 84 | 5.45 | F 59% | 0.97 | 1.67 | 0.75 | 1.13 |
| 85 | 5.49 | F 63% | 0.74 | 1.30 | 0.68 | 0.91 |
| 86 | 5.54 | F 71% | 0.96 | 1.21 | 0.48 | 0.89 |
| 87 | 5.56 | F 65% | 1.07 | 1.55 | 0.68 | 1.10 |
| 88 | 5.58 | F 68% | 0.77 | 1.35 | 0.67 | 0.93 |
| 89 | 5.65 | F 70% | 0.38 | 1.68 | 0.83 | 0.96 |
| 90 | 5.69 | F 86% | 0.10 | 0.34 | 0.90 | 0.45 |
| 91 | 5.73 | F 66% | 0.97 | 1.72 | 0.53 | 1.08 |
| 92 | 5.82 | F 78% | 0.48 | 1.42 | 0.75 | 0.88 |
| 93 | 5.88 | F 82% | 0.59 | 1.65 | 0.69 | 0.98 |
| 94 | 5.95 | F 74% | 0.81 | 1.27 | 0.75 | 0.95 |
| 95 | 5.98 | F 82% | 0.10 | 1.89 | 0.51 | 0.83 |
| 96 | 6.04 | F 86% | 0.38 | 1.29 | 0.88 | 0.85 |
| 97 | 6.08 | F 84% | 1.58 | 0.52 | 0.54 | 0.88 |
| 98 | 6.17 | F 77% | 1.13 | 1.17 | 0.83 | 1.04 |
| 99 | 6.19 | F 84% | 0.41 | 1.46 | 0.95 | 0.94 |
| 100 | 6.24 | F 83% | −0.12 | 1.17 | 0.85 | 0.64 |
| 101 | 6.26 | F 83% | 1.06 | 0.68 | 0.63 | 0.79 |
| 102 | 6.33 | F 85% | 1.01 | 0.79 | 0.66 | 0.82 |
| 103 | 6.37 | F 89% | 0.81 | 0.95 | 0.73 | 0.83 |
| 104 | 6.40 | F 84% | 0.34 | 1.13 | 0.56 | 0.68 |
| 105 | 6.46 | F 81% | 1.05 | 0.67 | 1.21 | 0.98 |
| 106 | 6.52 | F 80% | 1.04 | 0.33 | 0.39 | 0.59 |
| 107 | 6.57 | F 80% | 0.51 | 1.56 | 0.29 | 0.79 |
| 108 | 6.64 | F 73% | 0.55 | 0.76 | 0.93 | 0.74 |
| 109 | 6.65 | F 82% | 1.17 | 0.76 | 0.60 | 0.84 |
| 110 | 6.78 | F 81% | 0.53 | 0.50 | 0.43 | 0.49 |
| 111 | 6.89 | F 82% | 0.35 | 0.70 | 0.83 | 0.62 |
| 112 | 6.94 | F 81% | 0.82 | 1.11 | 0.93 | 0.96 |
| 113 | 7.09 | F 78% | 0.71 | 1.00 | 1.73 | 1.15 |
| 114 | 7.16 | F 80% | 0.44 | 1.60 | 0.90 | 0.98 |
| 115 | 7.22 | F 84% | 0.63 | 0.49 | 0.75 | 0.62 |
| 116 | 7.41 | F 84% | 1.05 | 0.93 | 1.26 | 1.08 |
| 117 | 7.51 | F 86% | 1.06 | 0.67 | 0.69 | 0.81 |
| 118 | 7.63 | F 82% | 0.45 | 0.76 | 0.90 | 0.70 |
| 119 | 7.67 | F 79% | 0.84 | 0.68 | 1.00 | 0.84 |
| 120 | 7.77 | F 59% | 0.30 | 1.80 | 0.39 | 0.83 |
| 121 | 7.85 | F 70% | 0.20 | 1.26 | 0.85 | 0.77 |
| 122 | 7.96 | F 65% | 0.69 | 0.53 | 0.48 | 0.57 |
| 123 | 8.03 | F 89% | 0.73 | 0.60 | 0.55 | 0.62 |
| 124 | 8.11 | F 70% | 0.34 | 1.62 | 0.31 | 0.76 |
| 125 | 8.13 | F 79% | 0.50 | 1.18 | 1.09 | 0.92 |
| 126 | 8.34 | F 81% | 1.03 | 0.60 | 0.47 | 0.70 |
| 127 | 8.39 | F 94% | 1.01 | 0.75 | 0.62 | 0.79 |
| 128 | 8.41 | F 81% | 0.84 | 1.07 | 1.05 | 0.99 |
| 129 | 8.49 | F 80% | 0.47 | 1.15 | 0.52 | 0.71 |
| 130 | 8.59 | F 71% | 1.15 | 0.50 | 0.36 | 0.67 |
| 131 | 8.70 | F 83% | 1.50 | 0.30 | 0.27 | 0.69 |
| 132 | 8.72 | F 81% | 0.90 | 0.85 | 0.30 | 0.69 |
| 133 | 8.88 | F 82% | 0.48 | 0.67 | 0.69 | 0.61 |
| 134 | 8.95 | F 79% | 1.20 | 0.67 | 0.58 | 0.82 |
| 135 | 8.99 | F 91% | 0.57 | 0.60 | 1.35 | 0.84 |
| 136 | 9.41 | F 79% | 0.17 | 0.23 | 0.56 | 0.32 |
| 137 | 9.48 | F 94% | 1.52 | 2.09 | 0.44 | 1.35 |
| 138 | 9.54 | F 95% | 2.38 | 2.58 | 0.60 | 1.85 |
| 139 | 9.71 | F 93% | 1.17 | 2.59 | 0.21 | 1.32 |
| 140 | 9.73 | F 89% | 1.05 | 0.33 | 1.11 | 0.83 |
| 141 | 9.95 | F 93% | 0.53 | 1.03 | 1.15 | 0.90 |
| 142 | 10.25 | F 86% | 0.43 | 1.48 | 0.56 | 0.82 |
| 143 | 10.38 | F 87% | 0.77 | 1.00 | 0.86 | 0.88 |
| 144 | 10.60 | F 65% | 0.47 | 1.70 | 0.15 | 0.77 |
| 145 | 10.76 | F 66% | −0.12 | 1.16 | 0.33 | 0.46 |
| 146 | 10.83 | F 65% | 0.39 | 1.33 | 0.25 | 0.66 |
| 147 | 10.88 | F 47% | 2.42 | 0.07 | 0.06 | 0.85 |
| 148 | 11.08 | F 74% | 0.19 | 0.42 | 1.07 | 0.56 |
| 149 | 11.19 | F 84% | −0.30 | 0.19 | 0.73 | 0.21 |
| 150 | 11.41 | F 44% | 2.00 | −0.14 | 0.24 | 0.70 |
| 151 | 11.49 | F 64% | 0.32 | −0.02 | 0.32 | 0.21 |
| 152 | 11.90 | F 62% | 0.18 | 1.79 | 0.70 | 0.89 |
| 153 | 12.04 | F 61% | 0.44 | 0.66 | 0.03 | 0.37 |
| 154 | 12.23 | F 80% | −0.20 | 0.46 | 0.16 | 0.14 |
| 155 | 12.31 | F 64% | 0.90 | 0.66 | 0.43 | 0.67 |
| 156 | 12.69 | F 70% | 0.36 | 0.04 | 0.30 | 0.23 |
| 157 | 12.72 | F 77% | −0.04 | 0.27 | 0.15 | 0.13 |
| 158 | 12.74 | F 55% | 1.26 | 1.60 | 0.20 | 1.02 |
| 159 | 12.86 | F 81% | 0.16 | 3.68 | 0.38 | 1.41 |
| 160 | 12.96 | F 79% | −0.02 | 2.28 | 0.53 | 0.93 |
| 161 | 12.98 | F 75% | −0.07 | 0.43 | 0.03 | 0.13 |
| 162 | 13.31 | F 75% | 2.43 | 1.02 | 0.54 | 1.33 |
| 163 | 13.36 | F 72% | 2.36 | 1.29 | 0.05 | 1.23 |
| 164 | 13.46 | F 71% | 1.63 | 1.54 | 0.14 | 1.10 |
| 165 | 13.57 | F 60% | 1.15 | 3.06 | 0.38 | 1.53 |
| 166 | 13.71 | F 69% | 2.90 | 0.31 | 0.82 | 1.35 |
| 167 | 13.77 | F 71% | 5.10 | 1.19 | 0.21 | 2.17 |
| 168 | 14.04 | F 81% | 0.01 | 1.86 | 0.24 | 0.70 |
| 169 | 14.08 | F 82% | 0.25 | 0.81 | 0.02 | 0.36 |
| 170 | 14.28 | F 81% | −0.07 | 0.80 | −0.12 | 0.20 |
| 171 | 14.32 | F 64% | 1.36 | 2.79 | 0.41 | 1.52 |
| 172 | 14.46 | F 72% | −0.09 | 0.88 | 0.44 | 0.41 |
| 173 | 14.62 | F 83% | 1.11 | 0.81 | 0.26 | 0.73 |
| 174 | 14.84 | F 89% | 1.24 | 0.71 | 0.27 | 0.74 |
| 175 | 14.89 | F 50% | 5.30 | 0.08 | 0.14 | 1.84 |
| 176 | 15.21 | F 85% | 0.41 | 0.48 | 0.44 | 0.44 |
| 177 | 15.23 | F 88% | 0.47 | 0.31 | 0.30 | 0.36 |
| 178 | 15.50 | F 89% | 1.20 | 0.91 | 0.66 | 0.92 |
| 179 | 15.79 | F 78% | 0.86 | 0.41 | 0.65 | 0.64 |
| 180 | 16.49 | F 88% | 0.68 | 0.59 | 0.95 | 0.74 |

Over the whole mesh, with the branches numbered by frequency at each wave vector:

| Branch | Range (THz) | Mean γ | Its standard deviation | Heat capacity at 300 K (k) | Mostly |
| --- | --- | --- | --- | --- | --- |
| 1 | 0.26 to 0.94 | 5.45 | 1.87 | 0.999 | Sn 53% |
| 2 | 0.29 to 1.05 | 4.49 | 1.68 | 0.998 | Sn 56% |
| 3 | 0.52 to 1.16 | 3.52 | 1.17 | 0.998 | Sn 55% |
| 4 | 0.90 to 1.21 | 3.49 | 1.21 | 0.997 | Sn 61% |
| 5 | 1.04 to 1.34 | 3.43 | 1.11 | 0.997 | Sn 52% |
| 6 | 1.11 to 1.44 | 2.89 | 0.69 | 0.996 | Sn 52% |
| 7 | 1.22 to 1.54 | 2.85 | 0.65 | 0.996 | Sn 46% |
| 8 | 1.31 to 1.61 | 2.49 | 0.58 | 0.995 | Sn 47% |
| 9 | 1.43 to 1.76 | 2.03 | 0.47 | 0.995 | Sn 42% |
| 10 | 1.56 to 1.82 | 2.12 | 0.44 | 0.994 | Sn 41% |
| 11 | 1.62 to 1.96 | 1.83 | 0.44 | 0.993 | F 39% |
| 12 | 1.75 to 1.99 | 1.55 | 0.34 | 0.993 | F 40% |
| 13 | 1.86 to 2.07 | 1.72 | 0.42 | 0.992 | F 45% |
| 14 | 1.93 to 2.16 | 1.82 | 0.43 | 0.991 | F 45% |
| 15 | 2.00 to 2.21 | 1.70 | 0.32 | 0.991 | F 41% |
| 16 | 2.07 to 2.28 | 1.59 | 0.37 | 0.990 | F 40% |
| 17 | 2.10 to 2.36 | 1.52 | 0.42 | 0.989 | F 41% |
| 18 | 2.20 to 2.44 | 1.33 | 0.38 | 0.989 | F 39% |
| 19 | 2.28 to 2.49 | 1.22 | 0.34 | 0.988 | F 40% |
| 20 | 2.32 to 2.58 | 1.28 | 0.30 | 0.987 | F 42% |
| 21 | 2.35 to 2.62 | 1.31 | 0.24 | 0.987 | F 41% |
| 22 | 2.42 to 2.67 | 1.22 | 0.23 | 0.986 | F 40% |
| 23 | 2.49 to 2.73 | 1.29 | 0.20 | 0.985 | F 40% |
| 24 | 2.58 to 2.78 | 1.31 | 0.21 | 0.985 | F 40% |
| 25 | 2.65 to 2.83 | 1.19 | 0.21 | 0.984 | K 41% |
| 26 | 2.70 to 2.90 | 1.23 | 0.21 | 0.983 | K 41% |
| 27 | 2.77 to 2.94 | 1.26 | 0.21 | 0.983 | K 42% |
| 28 | 2.84 to 3.00 | 1.16 | 0.38 | 0.982 | K 43% |
| 29 | 2.91 to 3.04 | 1.28 | 0.24 | 0.981 | K 44% |
| 30 | 2.96 to 3.08 | 1.27 | 0.26 | 0.981 | K 42% |
| 31 | 3.01 to 3.15 | 1.23 | 0.17 | 0.980 | K 44% |
| 32 | 3.05 to 3.20 | 1.20 | 0.18 | 0.979 | K 42% |
| 33 | 3.09 to 3.25 | 1.21 | 0.17 | 0.979 | K 42% |
| 34 | 3.16 to 3.30 | 1.19 | 0.18 | 0.978 | K 43% |
| 35 | 3.21 to 3.35 | 1.17 | 0.18 | 0.977 | K 45% |
| 36 | 3.26 to 3.39 | 1.22 | 0.19 | 0.977 | K 47% |
| 37 | 3.31 to 3.45 | 1.21 | 0.19 | 0.976 | K 47% |
| 38 | 3.34 to 3.48 | 1.29 | 0.16 | 0.975 | K 45% |
| 39 | 3.39 to 3.54 | 1.28 | 0.15 | 0.975 | K 46% |
| 40 | 3.44 to 3.60 | 1.36 | 0.20 | 0.974 | K 49% |
| 41 | 3.49 to 3.64 | 1.29 | 0.19 | 0.973 | K 49% |
| 42 | 3.55 to 3.69 | 1.27 | 0.18 | 0.973 | K 48% |
| 43 | 3.59 to 3.73 | 1.22 | 0.12 | 0.972 | K 47% |
| 44 | 3.63 to 3.76 | 1.22 | 0.15 | 0.972 | K 49% |
| 45 | 3.66 to 3.78 | 1.23 | 0.16 | 0.971 | K 48% |
| 46 | 3.70 to 3.83 | 1.23 | 0.16 | 0.970 | K 50% |
| 47 | 3.72 to 3.87 | 1.24 | 0.14 | 0.970 | K 51% |
| 48 | 3.77 to 3.90 | 1.28 | 0.15 | 0.969 | K 51% |
| 49 | 3.81 to 3.93 | 1.25 | 0.13 | 0.969 | K 52% |
| 50 | 3.86 to 3.98 | 1.26 | 0.12 | 0.968 | K 51% |
| 51 | 3.91 to 4.01 | 1.27 | 0.15 | 0.967 | K 52% |
| 52 | 3.95 to 4.05 | 1.28 | 0.12 | 0.967 | K 54% |
| 53 | 3.98 to 4.09 | 1.30 | 0.12 | 0.966 | K 51% |
| 54 | 4.04 to 4.14 | 1.27 | 0.12 | 0.965 | K 51% |
| 55 | 4.08 to 4.17 | 1.27 | 0.11 | 0.965 | K 51% |
| 56 | 4.12 to 4.22 | 1.27 | 0.10 | 0.964 | K 51% |
| 57 | 4.16 to 4.23 | 1.25 | 0.10 | 0.963 | K 52% |
| 58 | 4.20 to 4.30 | 1.26 | 0.10 | 0.963 | K 51% |
| 59 | 4.24 to 4.31 | 1.24 | 0.12 | 0.962 | K 51% |
| 60 | 4.28 to 4.38 | 1.27 | 0.12 | 0.961 | K 51% |
| 61 | 4.32 to 4.42 | 1.25 | 0.12 | 0.960 | K 50% |
| 62 | 4.35 to 4.46 | 1.27 | 0.12 | 0.960 | K 49% |
| 63 | 4.38 to 4.51 | 1.29 | 0.12 | 0.959 | K 47% |
| 64 | 4.42 to 4.54 | 1.26 | 0.12 | 0.958 | K 46% |
| 65 | 4.46 to 4.57 | 1.26 | 0.11 | 0.958 | K 47% |
| 66 | 4.51 to 4.61 | 1.25 | 0.12 | 0.957 | K 47% |
| 67 | 4.53 to 4.65 | 1.24 | 0.11 | 0.956 | K 46% |
| 68 | 4.57 to 4.69 | 1.22 | 0.10 | 0.955 | K 45% |
| 69 | 4.62 to 4.72 | 1.22 | 0.11 | 0.955 | F 45% |
| 70 | 4.65 to 4.79 | 1.23 | 0.10 | 0.954 | F 46% |
| 71 | 4.67 to 4.84 | 1.24 | 0.10 | 0.953 | F 49% |
| 72 | 4.70 to 4.89 | 1.24 | 0.14 | 0.952 | F 51% |
| 73 | 4.74 to 4.94 | 1.23 | 0.12 | 0.951 | F 53% |
| 74 | 4.81 to 4.99 | 1.24 | 0.12 | 0.950 | F 53% |
| 75 | 4.83 to 5.05 | 1.26 | 0.12 | 0.950 | F 53% |
| 76 | 4.88 to 5.09 | 1.23 | 0.12 | 0.949 | F 55% |
| 77 | 4.91 to 5.15 | 1.24 | 0.13 | 0.948 | F 55% |
| 78 | 4.94 to 5.20 | 1.26 | 0.17 | 0.947 | F 55% |
| 79 | 4.98 to 5.22 | 1.19 | 0.12 | 0.946 | F 55% |
| 80 | 5.02 to 5.27 | 1.17 | 0.13 | 0.945 | F 57% |
| 81 | 5.05 to 5.32 | 1.17 | 0.12 | 0.944 | F 59% |
| 82 | 5.15 to 5.39 | 1.18 | 0.13 | 0.943 | F 60% |
| 83 | 5.19 to 5.42 | 1.22 | 0.14 | 0.942 | F 62% |
| 84 | 5.27 to 5.47 | 1.19 | 0.14 | 0.941 | F 64% |
| 85 | 5.28 to 5.54 | 1.17 | 0.13 | 0.940 | F 64% |
| 86 | 5.34 to 5.55 | 1.16 | 0.13 | 0.939 | F 64% |
| 87 | 5.42 to 5.61 | 1.08 | 0.13 | 0.938 | F 65% |
| 88 | 5.47 to 5.64 | 1.11 | 0.13 | 0.937 | F 65% |
| 89 | 5.52 to 5.70 | 1.07 | 0.12 | 0.936 | F 65% |
| 90 | 5.58 to 5.73 | 1.03 | 0.12 | 0.935 | F 66% |
| 91 | 5.65 to 5.80 | 1.01 | 0.12 | 0.933 | F 70% |
| 92 | 5.67 to 5.86 | 0.99 | 0.10 | 0.932 | F 69% |
| 93 | 5.76 to 5.97 | 0.96 | 0.13 | 0.930 | F 72% |
| 94 | 5.86 to 6.03 | 0.86 | 0.10 | 0.928 | F 75% |
| 95 | 5.91 to 6.11 | 0.86 | 0.10 | 0.927 | F 75% |
| 96 | 5.99 to 6.22 | 0.87 | 0.07 | 0.925 | F 75% |
| 97 | 6.04 to 6.26 | 0.86 | 0.12 | 0.923 | F 77% |
| 98 | 6.12 to 6.32 | 0.91 | 0.12 | 0.922 | F 79% |
| 99 | 6.19 to 6.37 | 0.83 | 0.12 | 0.920 | F 78% |
| 100 | 6.23 to 6.44 | 0.78 | 0.11 | 0.919 | F 78% |
| 101 | 6.30 to 6.51 | 0.79 | 0.10 | 0.917 | F 78% |
| 102 | 6.34 to 6.58 | 0.75 | 0.09 | 0.916 | F 78% |
| 103 | 6.37 to 6.62 | 0.77 | 0.11 | 0.914 | F 78% |
| 104 | 6.42 to 6.70 | 0.75 | 0.10 | 0.913 | F 76% |
| 105 | 6.48 to 6.75 | 0.69 | 0.09 | 0.911 | F 79% |
| 106 | 6.54 to 6.82 | 0.76 | 0.10 | 0.909 | F 79% |
| 107 | 6.58 to 6.90 | 0.78 | 0.09 | 0.907 | F 79% |
| 108 | 6.64 to 6.95 | 0.82 | 0.09 | 0.905 | F 81% |
| 109 | 6.70 to 7.02 | 0.85 | 0.11 | 0.904 | F 81% |
| 110 | 6.79 to 7.11 | 0.84 | 0.10 | 0.902 | F 80% |
| 111 | 6.91 to 7.21 | 0.84 | 0.09 | 0.900 | F 81% |
| 112 | 6.97 to 7.23 | 0.87 | 0.10 | 0.899 | F 80% |
| 113 | 7.04 to 7.27 | 0.78 | 0.12 | 0.897 | F 83% |
| 114 | 7.15 to 7.34 | 0.75 | 0.09 | 0.895 | F 82% |
| 115 | 7.22 to 7.44 | 0.76 | 0.09 | 0.892 | F 83% |
| 116 | 7.39 to 7.53 | 0.80 | 0.10 | 0.890 | F 81% |
| 117 | 7.46 to 7.63 | 0.74 | 0.07 | 0.887 | F 78% |
| 118 | 7.54 to 7.67 | 0.75 | 0.09 | 0.885 | F 80% |
| 119 | 7.61 to 7.81 | 0.77 | 0.09 | 0.883 | F 79% |
| 120 | 7.67 to 7.87 | 0.74 | 0.07 | 0.880 | F 78% |
| 121 | 7.75 to 7.95 | 0.74 | 0.09 | 0.879 | F 78% |
| 122 | 7.81 to 8.04 | 0.71 | 0.08 | 0.877 | F 77% |
| 123 | 7.91 to 8.10 | 0.71 | 0.07 | 0.874 | F 79% |
| 124 | 7.97 to 8.19 | 0.76 | 0.06 | 0.872 | F 78% |
| 125 | 8.01 to 8.29 | 0.76 | 0.06 | 0.869 | F 79% |
| 126 | 8.12 to 8.33 | 0.74 | 0.07 | 0.867 | F 81% |
| 127 | 8.18 to 8.39 | 0.75 | 0.06 | 0.865 | F 82% |
| 128 | 8.30 to 8.46 | 0.79 | 0.08 | 0.862 | F 84% |
| 129 | 8.43 to 8.62 | 0.83 | 0.11 | 0.859 | F 82% |
| 130 | 8.54 to 8.77 | 0.68 | 0.06 | 0.855 | F 83% |
| 131 | 8.69 to 8.91 | 0.70 | 0.10 | 0.851 | F 79% |
| 132 | 8.73 to 9.03 | 0.84 | 0.14 | 0.848 | F 82% |
| 133 | 8.84 to 9.15 | 0.70 | 0.10 | 0.844 | F 80% |
| 134 | 8.92 to 9.35 | 0.67 | 0.13 | 0.841 | F 80% |
| 135 | 8.99 to 9.48 | 0.66 | 0.11 | 0.834 | F 82% |
| 136 | 9.43 to 9.63 | 0.64 | 0.16 | 0.827 | F 84% |
| 137 | 9.50 to 9.74 | 0.69 | 0.34 | 0.823 | F 86% |
| 138 | 9.57 to 9.86 | 0.86 | 0.29 | 0.820 | F 89% |
| 139 | 9.71 to 9.94 | 0.87 | 0.29 | 0.817 | F 88% |
| 140 | 9.73 to 10.13 | 1.04 | 0.40 | 0.813 | F 87% |
| 141 | 9.93 to 10.19 | 0.99 | 0.26 | 0.809 | F 85% |
| 142 | 10.12 to 10.30 | 0.98 | 0.21 | 0.805 | F 84% |
| 143 | 10.26 to 10.61 | 0.96 | 0.18 | 0.798 | F 78% |
| 144 | 10.39 to 10.68 | 0.91 | 0.18 | 0.793 | F 72% |
| 145 | 10.51 to 10.77 | 0.88 | 0.21 | 0.790 | F 73% |
| 146 | 10.60 to 10.87 | 0.65 | 0.13 | 0.786 | F 73% |
| 147 | 10.73 to 10.95 | 0.85 | 0.13 | 0.783 | F 66% |
| 148 | 10.85 to 11.15 | 0.76 | 0.28 | 0.778 | F 73% |
| 149 | 11.03 to 11.29 | 0.59 | 0.44 | 0.772 | F 76% |
| 150 | 11.14 to 11.45 | 0.58 | 0.36 | 0.767 | F 67% |
| 151 | 11.24 to 11.61 | 0.46 | 0.32 | 0.762 | F 69% |
| 152 | 11.35 to 11.93 | 0.78 | 0.29 | 0.756 | F 61% |
| 153 | 11.59 to 12.20 | 0.63 | 0.38 | 0.749 | F 65% |
| 154 | 11.70 to 12.29 | 0.71 | 0.33 | 0.744 | F 66% |
| 155 | 11.82 to 12.41 | 0.85 | 0.42 | 0.739 | F 68% |
| 156 | 11.89 to 12.66 | 0.88 | 0.33 | 0.734 | F 65% |
| 157 | 12.00 to 12.72 | 0.80 | 0.33 | 0.729 | F 70% |
| 158 | 12.05 to 12.80 | 0.75 | 0.52 | 0.725 | F 72% |
| 159 | 12.37 to 12.84 | 0.64 | 0.30 | 0.720 | F 74% |
| 160 | 12.51 to 12.96 | 0.74 | 0.58 | 0.715 | F 78% |
| 161 | 12.65 to 13.24 | 0.55 | 0.56 | 0.711 | F 76% |
| 162 | 12.69 to 13.33 | 0.95 | 0.68 | 0.703 | F 73% |
| 163 | 12.85 to 13.38 | 1.12 | 0.51 | 0.700 | F 73% |
| 164 | 13.12 to 13.51 | 0.85 | 0.63 | 0.695 | F 70% |
| 165 | 13.16 to 13.62 | 0.86 | 0.74 | 0.692 | F 72% |
| 166 | 13.59 to 13.70 | 0.81 | 0.47 | 0.682 | F 58% |
| 167 | 13.71 to 13.86 | 0.88 | 0.34 | 0.678 | F 72% |
| 168 | 13.91 to 14.20 | 0.18 | 0.22 | 0.668 | F 81% |
| 169 | 14.13 to 14.48 | 0.67 | 0.27 | 0.656 | F 80% |
| 170 | 14.24 to 14.79 | 0.77 | 0.28 | 0.649 | F 78% |
| 171 | 14.39 to 14.87 | 0.83 | 0.27 | 0.645 | F 78% |
| 172 | 14.51 to 15.02 | 0.93 | 0.39 | 0.639 | F 73% |
| 173 | 14.65 to 15.11 | 0.85 | 0.47 | 0.634 | F 75% |
| 174 | 14.87 to 15.61 | 0.97 | 0.20 | 0.623 | F 83% |
| 175 | 14.99 to 15.74 | 0.98 | 0.31 | 0.618 | F 82% |
| 176 | 15.22 to 15.81 | 0.57 | 0.25 | 0.612 | F 83% |
| 177 | 15.27 to 15.89 | 1.01 | 0.14 | 0.606 | F 81% |
| 178 | 15.53 to 16.28 | 0.99 | 0.08 | 0.595 | F 76% |
| 179 | 15.83 to 16.68 | 0.96 | 0.14 | 0.578 | F 77% |
| 180 | 16.50 to 16.99 | 0.99 | 0.25 | 0.570 | F 72% |

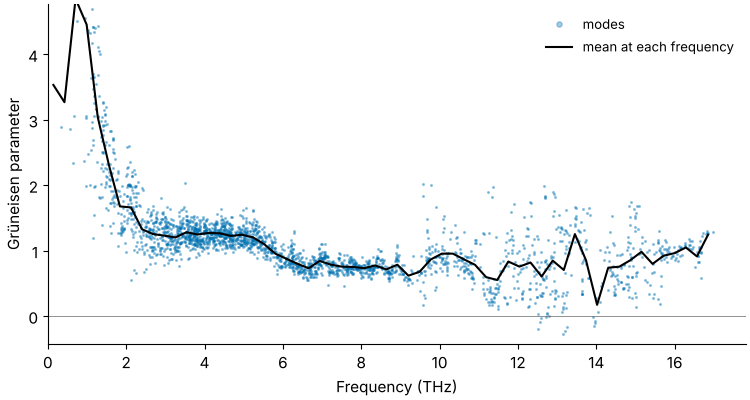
The volume Grüneisen parameters of 2,500 modes of ordering F1-7 picked at random from the mesh, of which 17 lie outside the plot. A positive one softens as the crystal swells. Modes with a negative one hold 0.4% of the heat capacity at 300 K.

#### Expansion to first order

Warming at a fixed cell builds up a thermal pressure, positive in compression, whose slope with temperature is Σ c·γᵢ/V over the modes, where c is a mode's heat capacity. Letting the cell yield turns that into α = S·Σ c·γ/V. At 300 K, Cv = 2.6625 k per atom and V = 15.474 Å³ per atom, so Cv/V = 2.3755 MPa/K.

| Direction | γ, weighted by heat capacity | Thermal pressure's slope (MPa/K) | α (10⁻⁶/K) |
| --- | --- | --- | --- |
| xx | 1.145 | 2.719 | 19.01 |
| yy | 1.256 | 2.984 | 19.79 |
| zz | 1.146 | 2.723 | 43.70 |
| yz | −0.038 | −0.090 | −27.61 |
| xz | 0.076 | 0.180 | −1.46 |
| xy | −0.126 | −0.300 | −16.16 |

The first three add up to a volume coefficient of 82.5×10⁻⁶/K, and the shears are engineering strains. The tensor's principal values are 8.1, 24.2, 50.3×10⁻⁶/K. Zero-point motion alone swells the static cell by 1.09% in volume. The heat capacity at constant pressure adds T·V·α·C·α, which is 0.0796 k per atom at 300 K.

| T (K) | γ = αBV/Cv | α along a (10⁻⁶/K) | along b | along c | α volume | Volume over the static one (%) | Cp (J/(K mol of atoms)) |
| --- | --- | --- | --- | --- | --- | --- | --- |
| 30 | 2.617 | 6.44 | −1.54 | 11.88 | 20.28 | 1.114 | 2.435 |
| 40 | 2.150 | 7.90 | −0.18 | 16.10 | 27.91 | 1.138 | 4.081 |
| 50 | 1.888 | 9.03 | 1.61 | 19.77 | 34.82 | 1.170 | 5.800 |
| 75 | 1.571 | 11.13 | 6.01 | 26.67 | 48.53 | 1.275 | 9.740 |
| 100 | 1.423 | 12.75 | 9.47 | 31.08 | 58.06 | 1.409 | 12.896 |
| 125 | 1.337 | 14.12 | 12.10 | 33.90 | 64.82 | 1.563 | 15.360 |
| 150 | 1.282 | 15.28 | 14.10 | 35.75 | 69.76 | 1.732 | 17.279 |
| 200 | 1.219 | 17.04 | 16.81 | 37.88 | 76.24 | 2.098 | 19.962 |
| 250 | 1.186 | 18.22 | 18.45 | 38.97 | 80.09 | 2.490 | 21.663 |
| 300 | 1.167 | 19.02 | 19.49 | 39.61 | 82.50 | 2.897 | 22.799 |
| 350 | 1.155 | 19.56 | 20.18 | 40.00 | 84.09 | 3.313 | 23.602 |
| 400 | 1.147 | 19.94 | 20.66 | 40.26 | 85.19 | 3.737 | 24.199 |
| 450 | 1.142 | 20.22 | 21.00 | 40.44 | 85.98 | 4.165 | 24.665 |
| 500 | 1.138 | 20.43 | 21.25 | 40.57 | 86.55 | 4.596 | 25.043 |
| 600 | 1.132 | 20.72 | 21.59 | 40.74 | 87.33 | 5.466 | 25.638 |

Under 30 K the mesh is too coarse for the few modes that count. By 700 K the strain from warming has passed 1.7% in the mean or 3% in one direction, and a theory of first order gives no value.

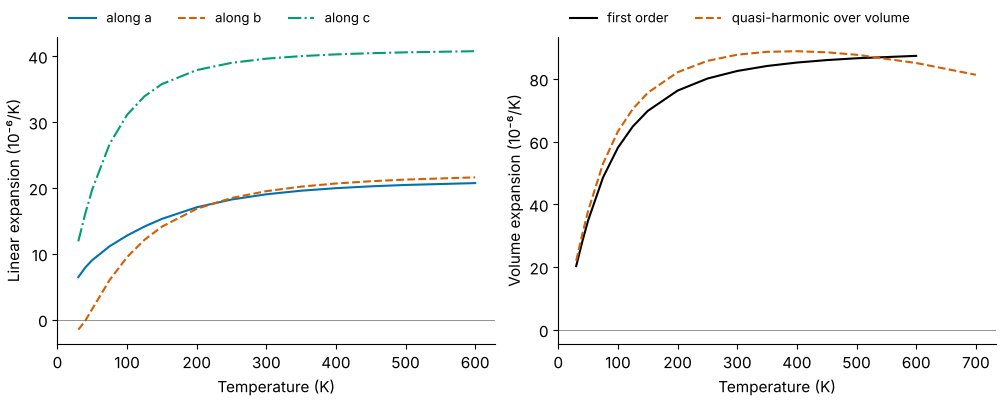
The coefficients of thermal expansion of ordering F1-7, along the conventional cell's axes to first order (left) and of its volume (right). The first-order curves end before the strain from warming passes 1.7% in the mean or 3% in one direction. The quasi-harmonic curve ends where its least free energy leaves the volumes in the fit, or at 1,000 K.

#### The quasi-harmonic approximation over volume

At each of these volumes the cell's shape and the atoms were relaxed in the static potential, and the phonons were calculated again. Energies are in meV per atom, the static one being measured from the static minimum.

| Change (%) | Volume (Å³/atom) | Static energy | Static pressure (GPa) | Lowest mode (THz) | Mean (THz) | Phonons' free energy at 0 K | 300 K | 600 K | 900 K | In the fit |
| --- | --- | --- | --- | --- | --- | --- | --- | --- | --- | --- |
| −3.5 | 14.933 | 2.20 | 1.358 | 0.29 | 6.992 | 43.37 | −0.48 | −116.29 | −271.00 | no |
| −2.0 | 15.165 | 0.69 | 0.734 | 0.28 | 6.896 | 42.78 | −1.89 | −118.92 | −274.90 | yes |
| −1.0 | 15.320 | 0.17 | 0.352 | 0.27 | 6.833 | 42.39 | −2.87 | −120.77 | −277.63 | yes |
| 0.0 | 15.474 | 0.00 | 0.000 | 0.26 | 6.775 | 42.03 | −3.81 | −122.54 | −280.26 | yes |
| 1.0 | 15.629 | 0.16 | −0.319 | 0.25 | 6.720 | 41.69 | −4.75 | −124.31 | −282.88 | yes |
| 2.0 | 15.784 | 0.61 | −0.601 | 0.22 | 6.670 | 41.38 | −5.69 | −126.11 | −285.56 | yes |
| 3.5 | 16.016 | 1.61 | −0.830 | 0.14 | 6.622 | 41.08 | −6.66 | −127.98 | −288.34 | yes |
| 5.0 | 16.248 | 3.02 | −1.110 | 0.17 | 6.560 | 40.69 | −7.70 | −129.96 | −291.29 | yes |
| 7.0 | 16.557 | 5.51 | −1.464 | 0.18 | 6.480 | 40.20 | −9.08 | −132.61 | −295.22 | yes |
| 9.5 | 16.944 | 9.52 | −1.836 | 0.14 | 6.392 | 39.65 | −10.85 | −136.00 | −300.27 | no |

Modes that are imaginary or under 0.1 THz are left out of the sums, and take their entropy with them. So the fit uses the longest run of volumes round the static one in which a real lowest mode keeps a third of its frequency, the share that is left out changes by under 0.05%, the cell relaxed, and the results lie on smooth curves.

The static energy is fitted by a third-order Birch–Murnaghan curve, which gives the calculated pressures within 0.08 GPa, and the phonons' free energy by a parabola, which misses it at 300 K by at most 0.133 meV per atom. Their sum F is least at the equilibrium volume. There B = V·∂²F/∂V², α = (∂s/∂V)/B with s the entropy, and Cp = Cv + T·V·B·α².

| T (K) | Volume (Å³/atom) | B (GPa) | α volume (10⁻⁶/K) | The same to first order | Cp (J/(K mol of atoms)) |
| --- | --- | --- | --- | --- | --- |
| 0 | 15.6463 | 29.4 | 0.0 | 0.0 | 0.000 |
| 50 | 15.6602 | 29.4 | 37.9 | 34.8 | 5.909 |
| 75 | 15.6780 | 29.2 | 52.9 | 48.5 | 9.863 |
| 100 | 15.7009 | 28.9 | 63.2 | 58.1 | 13.021 |
| 125 | 15.7274 | 28.6 | 70.4 | 64.8 | 15.481 |
| 150 | 15.7560 | 28.3 | 75.5 | 69.8 | 17.393 |
| 200 | 15.8186 | 27.7 | 82.1 | 76.2 | 20.051 |
| 250 | 15.8851 | 27.0 | 85.7 | 80.1 | 21.718 |
| 300 | 15.9544 | 26.4 | 87.7 | 82.5 | 22.811 |
| 350 | 16.0247 | 25.8 | 88.6 | 84.1 | 23.563 |
| 400 | 16.0961 | 25.3 | 88.8 | 85.2 | 24.102 |
| 450 | 16.1675 | 24.9 | 88.5 | 86.0 | 24.501 |
| 500 | 16.2389 | 24.5 | 87.7 | 86.6 | 24.804 |
| 600 | 16.3799 | 23.8 | 85.0 | 87.3 | 25.220 |
| 700 | 16.5171 | 23.4 | 81.3 | none | 25.472 |

By 800 K the least free energy has left the volumes in the fit, and no value is given.

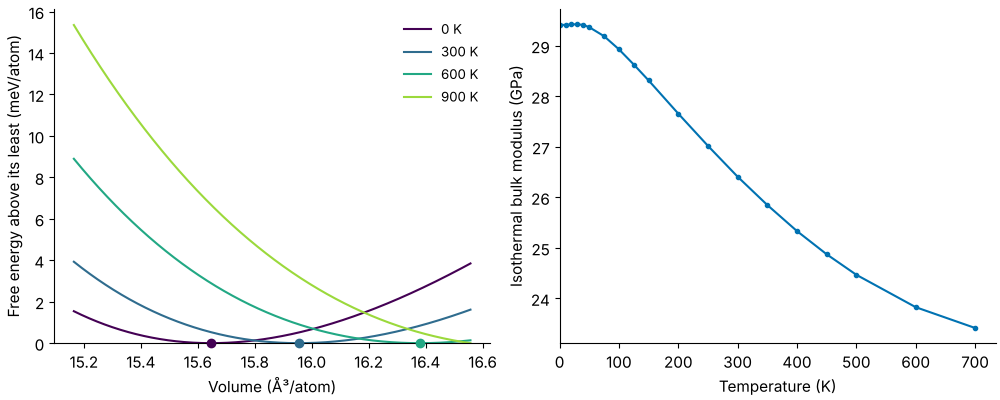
The fitted quasi-harmonic free energy of ordering F1-7 against volume, each curve measured from its own lowest value, with a dot on each minimum that lies inside the range (left). The bulk modulus is the curvature at the minimum (right).

#### Error bars

The first-order calculation was repeated with a supercell of 1260 atoms, a mesh of 6×6×4 and strains of ±1.0%. Its lowest mode is 0.09i THz. At 300 K the two runs give the following.

| Run | α along a (10⁻⁶/K) | along b | along c | α volume | γ = αBV/Cv | Static B (GPa) | Cp (J/(K mol of atoms)) | Entropy (J/(K mol of atoms)) |
| --- | --- | --- | --- | --- | --- | --- | --- | --- |
| Main | 19.02 | 19.49 | 39.61 | 82.50 | 1.17 | 33.61 | 22.80 | 29.28 |
| Repeated | 17.83 | 19.52 | 40.51 | 81.95 | 1.16 | 33.52 | 22.78 | 29.29 |

The fit over volume was repeated without an outer volume.

| Fit | B (GPa) | α volume (10⁻⁶/K) |
| --- | --- | --- |
| All volumes | 26.41 | 87.69 |
| Without the smallest | 26.12 | 88.53 |
| Without the largest | 26.20 | 86.22 |

| Value | Source | Arithmetic | Change |
| --- | --- | --- | --- |
| Volume expansion, first order (10⁻⁶/K) | supercell, mesh and strain | 81.95 − 82.50 | −0.55 |
| Volume expansion, first order (10⁻⁶/K) | the two theories | 87.69 − 82.50 | 5.19 |
| Volume expansion, quasi-harmonic over volume (10⁻⁶/K) | the two theories | 82.50 − 87.69 | −5.19 |
| Volume expansion, quasi-harmonic over volume (10⁻⁶/K) | the fit's range | 86.22 − 87.69 | −1.47 |
| Grüneisen parameter, αBV/Cv | supercell, mesh and strain | 1.16 − 1.17 | −0.01 |
| Grüneisen parameter, αBV/Cv | the two theories | 5.19 × 0.0141, which is BV/Cv in 10⁶ K | 0.07 |
| Cp (J/(K mol of atoms)) | supercell, mesh and strain | 22.78 − 22.80 | −0.02 |
| Cp (J/(K mol of atoms)) | the expansion's bar | 2 × 5.22/82.50 × 0.66, which is Cp − Cv | 0.08 |
| Vibrational entropy (J/(K mol of atoms)) | supercell, mesh and strain | 29.29 − 29.28 | 0.01 |
| Static bulk modulus (GPa) | supercell, mesh and strain | 33.52 − 33.61 | −0.09 |
| Bulk modulus, quasi-harmonic over volume (GPa) | the fit's range | 26.12 − 26.41 | −0.29 |

A value's bar is the root of the sum of the squares of its changes, and at least one in the last place that is printed.

### Ordering F1-1

The ordering (P1, 60 atoms) was taken from DFT and relaxed again in the learned potential, since phonons need a structure at rest in the forces that are used. Its volume went from 15.392 to 15.459 Å³ per atom, a change of 0.4%, and the furthest that an atom moved within the cell was 0.163 Å. The conventional cell is then a = 8.005, b = 8.061 and c = 14.933 Å, with α = 86.1°, β = 74.7° and γ = 89.0°.

The force constants come from moving each of the 60 atoms of the primitive cell by ±0.02 Å along three axes, in a supercell of 2940 atoms whose shortest repeat is 37.4 Å. On a mesh of 8×8×4 wave vectors, which avoids Γ, the frequencies reach 16.93 THz and average 6.79 THz. The lowest is 0.25 THz, so none is imaginary.

The mesh's modes are spread as follows, per atom of the crystal. Each mode is divided among the elements by their shares of its kinetic energy.

| Frequency (THz) | All | F | Mg | K | Zn | Sn |
| --- | --- | --- | --- | --- | --- | --- |
| 0.00 to 0.56 | 0.0034 | 0.0011 | 0.0001 | 0.0007 | 0.0003 | 0.0011 |
| 0.56 to 1.13 | 0.0543 | 0.0159 | 0.0006 | 0.0058 | 0.0013 | 0.0306 |
| 1.13 to 1.69 | 0.1029 | 0.0344 | 0.0011 | 0.0137 | 0.0022 | 0.0515 |
| 1.69 to 2.26 | 0.1135 | 0.0491 | 0.0017 | 0.0251 | 0.0059 | 0.0318 |
| 2.26 to 2.82 | 0.1530 | 0.0602 | 0.0026 | 0.0544 | 0.0089 | 0.0270 |
| 2.82 to 3.39 | 0.1794 | 0.0687 | 0.0031 | 0.0807 | 0.0089 | 0.0180 |
| 3.39 to 3.95 | 0.2268 | 0.0853 | 0.0033 | 0.1114 | 0.0122 | 0.0146 |
| 3.95 to 4.51 | 0.2358 | 0.0920 | 0.0037 | 0.1175 | 0.0122 | 0.0104 |
| 4.51 to 5.08 | 0.2173 | 0.1056 | 0.0032 | 0.0884 | 0.0107 | 0.0094 |
| 5.08 to 5.64 | 0.1927 | 0.1179 | 0.0034 | 0.0519 | 0.0124 | 0.0071 |
| 5.64 to 6.21 | 0.1508 | 0.1062 | 0.0034 | 0.0194 | 0.0171 | 0.0047 |
| 6.21 to 6.77 | 0.1477 | 0.1122 | 0.0030 | 0.0100 | 0.0185 | 0.0040 |
| 6.77 to 7.34 | 0.1279 | 0.1045 | 0.0046 | 0.0062 | 0.0069 | 0.0057 |
| 7.34 to 7.90 | 0.1141 | 0.0959 | 0.0048 | 0.0040 | 0.0044 | 0.0049 |
| 7.90 to 8.46 | 0.1111 | 0.0970 | 0.0056 | 0.0028 | 0.0025 | 0.0033 |
| 8.46 to 9.03 | 0.0681 | 0.0593 | 0.0046 | 0.0014 | 0.0014 | 0.0014 |
| 9.03 to 9.59 | 0.0630 | 0.0532 | 0.0060 | 0.0011 | 0.0016 | 0.0012 |
| 9.59 to 10.16 | 0.0733 | 0.0595 | 0.0103 | 0.0009 | 0.0015 | 0.0011 |
| 10.16 to 10.72 | 0.0797 | 0.0533 | 0.0194 | 0.0011 | 0.0044 | 0.0015 |
| 10.72 to 11.29 | 0.0837 | 0.0545 | 0.0195 | 0.0011 | 0.0071 | 0.0015 |
| 11.29 to 11.85 | 0.0648 | 0.0464 | 0.0124 | 0.0005 | 0.0033 | 0.0022 |
| 11.85 to 12.41 | 0.0538 | 0.0411 | 0.0084 | 0.0002 | 0.0024 | 0.0017 |
| 12.41 to 12.98 | 0.0751 | 0.0556 | 0.0148 | 0.0003 | 0.0010 | 0.0035 |
| 12.98 to 13.54 | 0.0543 | 0.0383 | 0.0132 | 0.0002 | 0.0006 | 0.0020 |
| 13.54 to 14.11 | 0.0448 | 0.0324 | 0.0099 | 0.0001 | 0.0003 | 0.0020 |
| 14.11 to 14.67 | 0.0405 | 0.0312 | 0.0064 | 0.0002 | 0.0004 | 0.0024 |
| 14.67 to 15.23 | 0.0604 | 0.0459 | 0.0111 | 0.0004 | 0.0008 | 0.0023 |
| 15.23 to 15.80 | 0.0492 | 0.0401 | 0.0063 | 0.0003 | 0.0004 | 0.0021 |
| 15.80 to 16.36 | 0.0335 | 0.0259 | 0.0065 | 0.0002 | 0.0003 | 0.0005 |
| 16.36 to 16.93 | 0.0251 | 0.0173 | 0.0071 | 0.0001 | 0.0001 | 0.0004 |

#### Heat capacity and entropy

With x = hν/kT, a mode adds k·x²eˣ/(eˣ − 1)² to the heat capacity, k[x/(eˣ − 1) − ln(1 − e⁻ˣ)] to the entropy, and hν/2 + kT ln(1 − e⁻ˣ) to the free energy. These are averaged over the mesh, and given per atom. The mean square frequency is 61.97 THz², which corresponds to a Debye temperature of (h/k)·√(5⟨ν²⟩/3) = 488 K.

| T (K) | Free energy (meV) | Energy (meV) | Entropy (k) | Cv (k) | Cv (J/(g K)) |
| --- | --- | --- | --- | --- | --- |
| 0 | 42.11 | 42.11 | 0.0000 | 0.0000 | 0.0000 |
| 30 | 42.01 | 42.35 | 0.1306 | 0.2894 | 0.0708 |
| 40 | 41.86 | 42.69 | 0.2403 | 0.4857 | 0.1188 |
| 50 | 41.59 | 43.19 | 0.3707 | 0.6910 | 0.1690 |
| 75 | 40.40 | 45.20 | 0.7427 | 1.1604 | 0.2838 |
| 100 | 38.38 | 48.12 | 1.1299 | 1.5342 | 0.3752 |
| 125 | 35.54 | 51.75 | 1.5048 | 1.8236 | 0.4460 |
| 150 | 31.92 | 55.93 | 1.8579 | 2.0470 | 0.5006 |
| 200 | 22.51 | 65.47 | 2.4924 | 2.3536 | 0.5755 |
| 250 | 10.57 | 76.05 | 3.0395 | 2.5415 | 0.6215 |
| 300 | −3.58 | 87.27 | 3.5142 | 2.6615 | 0.6508 |
| 350 | −19.63 | 98.92 | 3.9309 | 2.7413 | 0.6704 |
| 400 | −37.38 | 110.86 | 4.3007 | 2.7967 | 0.6839 |
| 450 | −56.64 | 123.00 | 4.6326 | 2.8363 | 0.6936 |
| 500 | −77.26 | 135.29 | 4.9330 | 2.8656 | 0.7008 |
| 600 | −122.10 | 160.17 | 5.4592 | 2.9050 | 0.7104 |
| 700 | −171.13 | 185.31 | 5.9090 | 2.9294 | 0.7164 |
| 800 | −223.77 | 210.63 | 6.3013 | 2.9456 | 0.7203 |
| 900 | −279.60 | 236.06 | 6.6489 | 2.9568 | 0.7230 |
| 1000 | −338.26 | 261.58 | 6.9609 | 2.9649 | 0.7250 |

#### Stiffness

The cell was strained by ±0.6% in each of the six Voigt directions, with shears as engineering strains, and its atoms were relaxed each time. x, y and z are the Cartesian axes in which the conventional cell's unit vectors are a = (1.000, 0.000, 0.000), b = (0.017, 1.000, 0.000), c = (0.264, 0.063, 0.963). Stresses are in GPa, and positive in tension.

| Strain | xx | yy | zz | yz | xz | xy | Energy (meV/atom) | Largest shift (Å) |
| --- | --- | --- | --- | --- | --- | --- | --- | --- |
| +xx | 0.434 | 0.141 | 0.107 | 0.024 | 0.016 | 0.015 | 0.130 | 0.047 |
| −xx | −0.481 | −0.149 | −0.124 | −0.017 | −0.017 | −0.009 | 0.139 | 0.036 |
| +yy | 0.140 | 0.465 | 0.127 | −0.001 | 0.009 | −0.002 | 0.138 | 0.027 |
| −yy | −0.149 | −0.493 | −0.135 | 0.003 | −0.009 | 0.002 | 0.143 | 0.027 |
| +zz | 0.113 | 0.127 | 0.265 | 0.015 | 0.021 | 0.003 | 0.080 | 0.036 |
| −zz | −0.121 | −0.135 | −0.284 | −0.011 | −0.020 | −0.001 | 0.083 | 0.035 |
| +yz | 0.017 | −0.004 | 0.010 | 0.066 | 0.011 | −0.007 | 0.021 | 0.045 |
| −yz | −0.023 | 0.000 | −0.017 | −0.054 | −0.009 | 0.012 | 0.018 | 0.058 |
| +xz | 0.016 | 0.008 | 0.019 | 0.010 | 0.095 | −0.003 | 0.030 | 0.035 |
| −xz | −0.018 | −0.010 | −0.022 | −0.009 | −0.095 | 0.004 | 0.029 | 0.033 |
| +xy | 0.009 | −0.003 | 0.001 | −0.008 | −0.003 | 0.148 | 0.045 | 0.017 |
| −xy | −0.014 | 0.000 | −0.003 | 0.011 | 0.004 | −0.147 | 0.044 | 0.020 |

Each column of the stiffness is the difference between two such stresses over 0.012. So C₁₁ = (0.434 − (−0.481))/0.012 = 76.2 GPa. Making the matrix symmetric and giving it the relaxed structure's symmetry changes no entry by more than 0.2 GPa.

| C (GPa) | xx | yy | zz | yz | xz | xy |
| --- | --- | --- | --- | --- | --- | --- |
| xx | 76.2 | 24.1 | 19.4 | 3.4 | 2.8 | 2.0 |
| yy | 24.1 | 79.8 | 21.8 | −0.3 | 1.5 | −0.3 |
| zz | 19.4 | 21.8 | 45.7 | 2.2 | 3.4 | 0.3 |
| yz | 3.4 | −0.3 | 2.2 | 10.0 | 1.7 | −1.6 |
| xz | 2.8 | 1.5 | 3.4 | 1.7 | 15.8 | −0.6 |
| xy | 2.0 | −0.3 | 0.3 | −1.6 | −0.6 | 24.6 |

Its least eigenvalue is 9.3 GPa, so it resists every strain. Its inverse is the compliance S, and one over the sum of S's upper left nine entries is the static bulk modulus under even pressure, 33.5 GPa.

#### Grüneisen parameters

The force constants were calculated again in each of the twelve strained cells. A mode with eigenvector e and angular frequency ω then has γᵢ = −⟨e|∂D/∂εᵢ|e⟩/(2ω²) = −∂ln ω/∂εᵢ, where D is the dynamical matrix, and its volume parameter is the mean of γ along x, y and z. The optical modes at Γ are these. Modes within 0.005 THz share their mean. No separate long-range electric term is added to the phonons, so the splitting of longitudinal from transverse optical modes is missing at Γ and rough near it.

| Mode | THz | Mostly | γ xx | γ yy | γ zz | γ volume |
| --- | --- | --- | --- | --- | --- | --- |
| 4 | 0.85 | Sn 48% | 9.16 | 5.04 | 1.09 | 5.10 |
| 5 | 1.06 | Sn 63% | 7.29 | 2.78 | 14.79 | 8.29 |
| 6 | 1.22 | Sn 60% | 6.74 | −0.80 | 4.20 | 3.38 |
| 7 | 1.24 | F 49% | 6.43 | 1.40 | 6.44 | 4.75 |
| 8 | 1.37 | Sn 53% | 0.19 | 0.63 | 2.95 | 1.26 |
| 9 | 1.47 | Sn 49% | 2.88 | 1.19 | 3.51 | 2.53 |
| 10 | 1.55 | Sn 47% | 0.17 | 0.73 | 2.59 | 1.16 |
| 11 | 1.67 | Sn 52% | 4.18 | 1.35 | 2.37 | 2.63 |
| 12 | 1.72 | F 57% | −1.30 | 0.80 | 2.44 | 0.65 |
| 13 | 1.87 | F 48% | −0.12 | −0.29 | 2.30 | 0.63 |
| 14 | 1.91 | F 54% | 1.00 | 1.64 | 1.71 | 1.45 |
| 15 | 1.97 | F 62% | 2.03 | 0.72 | 2.18 | 1.65 |
| 16 | 2.07 | Sn 50% | 1.57 | 1.06 | 1.49 | 1.37 |
| 17 | 2.07 | F 43% | 1.57 | 1.06 | 1.49 | 1.37 |
| 18 | 2.22 | F 46% | 0.33 | 1.35 | 2.68 | 1.45 |
| 19 | 2.36 | F 46% | 0.75 | 0.26 | 2.31 | 1.11 |
| 20 | 2.38 | F 42% | 2.73 | 1.36 | 1.57 | 1.89 |
| 21 | 2.38 | F 37% | 2.73 | 1.36 | 1.57 | 1.89 |
| 22 | 2.47 | K 46% | 0.84 | 1.50 | 1.09 | 1.15 |
| 23 | 2.57 | F 40% | 1.67 | 2.31 | 0.07 | 1.35 |
| 24 | 2.61 | K 44% | 1.54 | 0.61 | 2.52 | 1.56 |
| 25 | 2.69 | K 46% | 0.75 | 1.67 | 1.44 | 1.29 |
| 26 | 2.73 | K 41% | 1.08 | 1.62 | 1.56 | 1.42 |
| 27 | 2.82 | K 43% | 0.24 | 0.81 | 0.98 | 0.68 |
| 28 | 2.88 | K 40% | 1.13 | 1.56 | 0.51 | 1.06 |
| 29 | 2.98 | F 67% | −1.15 | −0.35 | 1.60 | 0.03 |
| 30 | 3.02 | F 35% | 1.02 | 1.01 | 1.55 | 1.19 |
| 31 | 3.05 | F 43% | 2.30 | 0.95 | 1.37 | 1.54 |
| 32 | 3.07 | K 46% | 0.66 | 0.54 | 1.71 | 0.97 |
| 33 | 3.13 | K 46% | 0.92 | 1.86 | 1.45 | 1.41 |
| 34 | 3.23 | K 45% | 0.63 | 0.92 | 0.98 | 0.84 |
| 35 | 3.25 | K 50% | 0.70 | 1.59 | 0.83 | 1.04 |
| 36 | 3.30 | K 56% | 0.40 | 1.35 | 1.37 | 1.04 |
| 37 | 3.32 | K 46% | 0.85 | 1.08 | 1.06 | 1.00 |
| 38 | 3.35 | K 68% | 0.10 | 1.13 | 1.43 | 0.89 |
| 39 | 3.40 | K 44% | 1.41 | 1.76 | 1.05 | 1.41 |
| 40 | 3.51 | K 57% | 1.53 | 2.06 | 2.23 | 1.94 |
| 41 | 3.53 | K 48% | 0.96 | 1.02 | 1.11 | 1.03 |
| 42 | 3.56 | K 46% | 1.02 | 2.20 | 0.88 | 1.37 |
| 43 | 3.58 | K 57% | 0.66 | 1.85 | 0.55 | 1.02 |
| 44 | 3.65 | K 59% | 1.00 | 1.80 | 0.94 | 1.25 |
| 45 | 3.71 | K 59% | 1.00 | 1.56 | 1.42 | 1.33 |
| 46 | 3.74 | K 47% | 1.27 | 1.44 | 1.27 | 1.32 |
| 47 | 3.79 | K 53% | 1.21 | 1.91 | 0.92 | 1.35 |
| 48 | 3.82 | F 46% | 1.62 | 1.34 | 1.46 | 1.47 |
| 49 | 3.88 | K 65% | 1.17 | 1.65 | 1.16 | 1.33 |
| 50 | 3.90 | K 59% | 1.21 | 1.34 | 1.09 | 1.21 |
| 51 | 3.93 | K 53% | 0.40 | 1.64 | 1.76 | 1.27 |
| 52 | 3.94 | K 59% | 1.92 | 1.81 | 1.44 | 1.72 |
| 53 | 4.03 | K 41% | 0.88 | 1.45 | 1.14 | 1.16 |
| 54 | 4.06 | K 49% | 1.79 | 1.62 | 1.50 | 1.63 |
| 55 | 4.11 | K 50% | 1.20 | 1.71 | 1.33 | 1.41 |
| 56 | 4.19 | K 57% | 0.43 | 1.69 | 0.94 | 1.02 |
| 57 | 4.22 | K 65% | 1.84 | 1.47 | 1.19 | 1.50 |
| 58 | 4.24 | K 50% | 0.49 | 1.58 | 1.02 | 1.03 |
| 59 | 4.31 | K 73% | 1.49 | 1.94 | 0.88 | 1.44 |
| 60 | 4.34 | K 51% | 1.48 | 1.33 | 1.54 | 1.45 |
| 61 | 4.40 | K 61% | 1.44 | 1.15 | 0.80 | 1.13 |
| 62 | 4.44 | K 51% | 0.85 | 0.83 | 1.23 | 0.97 |
| 63 | 4.46 | K 48% | 1.14 | 1.39 | 1.05 | 1.19 |
| 64 | 4.51 | K 64% | 1.06 | 1.65 | 0.82 | 1.18 |
| 65 | 4.53 | K 42% | 1.12 | 1.09 | 1.34 | 1.18 |
| 66 | 4.56 | K 50% | 1.38 | 1.97 | 0.86 | 1.41 |
| 67 | 4.63 | K 58% | 0.56 | 1.10 | 1.09 | 0.92 |
| 68 | 4.66 | K 49% | 1.26 | 1.17 | 1.60 | 1.35 |
| 69 | 4.71 | K 54% | 0.67 | 1.49 | 1.75 | 1.31 |
| 70 | 4.77 | F 45% | 1.32 | 1.00 | 1.41 | 1.24 |
| 71 | 4.80 | F 53% | 0.87 | 1.31 | 1.33 | 1.17 |
| 72 | 4.81 | F 46% | 0.71 | 1.75 | 1.15 | 1.20 |
| 73 | 4.94 | F 67% | 0.88 | 1.86 | 1.37 | 1.37 |
| 74 | 4.99 | K 48% | 1.12 | 1.36 | 1.41 | 1.30 |
| 75 | 5.06 | F 61% | 0.78 | 1.09 | 1.04 | 0.97 |
| 76 | 5.07 | F 80% | 1.22 | 0.93 | 1.07 | 1.07 |
| 77 | 5.12 | F 63% | 1.38 | 1.62 | 0.75 | 1.25 |
| 78 | 5.16 | F 77% | 1.20 | 1.23 | 0.79 | 1.07 |
| 79 | 5.19 | F 53% | 1.57 | 1.38 | 1.18 | 1.38 |
| 80 | 5.26 | F 56% | 0.94 | 1.35 | 0.98 | 1.09 |
| 81 | 5.32 | F 63% | 1.20 | 1.26 | 1.44 | 1.30 |
| 82 | 5.37 | F 66% | 0.92 | 1.52 | 0.55 | 1.00 |
| 83 | 5.43 | F 57% | 1.47 | 1.36 | 2.09 | 1.64 |
| 84 | 5.46 | F 62% | 0.54 | 1.35 | 0.72 | 0.87 |
| 85 | 5.48 | F 52% | 0.84 | 1.40 | 1.23 | 1.15 |
| 86 | 5.51 | F 70% | 1.20 | 1.44 | 0.65 | 1.10 |
| 87 | 5.57 | F 52% | 0.87 | 1.63 | 0.84 | 1.11 |
| 88 | 5.60 | F 66% | 1.10 | 1.46 | 0.61 | 1.06 |
| 89 | 5.69 | F 72% | 1.12 | 1.35 | 0.50 | 0.99 |
| 90 | 5.72 | F 61% | 0.93 | 1.43 | 0.78 | 1.05 |
| 91 | 5.79 | F 67% | 1.09 | 1.15 | 0.67 | 0.97 |
| 92 | 5.86 | F 87% | 0.65 | 0.80 | 0.55 | 0.67 |
| 93 | 5.88 | F 75% | 1.37 | 0.98 | 0.55 | 0.97 |
| 94 | 5.93 | F 84% | 0.82 | 1.31 | 0.30 | 0.81 |
| 95 | 6.00 | F 72% | 0.62 | 1.66 | 0.72 | 1.00 |
| 96 | 6.07 | F 82% | 0.45 | 1.02 | 0.65 | 0.71 |
| 97 | 6.10 | F 86% | 0.19 | 1.42 | 0.50 | 0.70 |
| 98 | 6.14 | F 79% | 0.56 | 1.50 | 0.38 | 0.81 |
| 99 | 6.22 | F 75% | 1.51 | 0.74 | 0.32 | 0.86 |
| 100 | 6.28 | F 83% | 0.12 | 1.02 | 1.03 | 0.72 |
| 101 | 6.29 | F 87% | 0.60 | 1.23 | 0.72 | 0.85 |
| 102 | 6.36 | F 87% | 0.68 | 1.02 | 0.51 | 0.74 |
| 103 | 6.43 | F 80% | 0.19 | 1.11 | 0.73 | 0.67 |
| 104 | 6.46 | F 78% | 0.84 | 1.35 | 1.00 | 1.06 |
| 105 | 6.52 | F 87% | 1.24 | 0.84 | 0.48 | 0.85 |
| 106 | 6.56 | F 78% | 0.45 | 1.55 | 0.30 | 0.77 |
| 107 | 6.57 | F 84% | 0.78 | 0.73 | 0.73 | 0.74 |
| 108 | 6.66 | F 84% | 1.12 | 0.65 | 0.56 | 0.78 |
| 109 | 6.69 | F 78% | 0.58 | 1.67 | 0.37 | 0.87 |
| 110 | 6.74 | F 70% | 1.34 | 0.31 | 0.68 | 0.78 |
| 111 | 6.83 | F 78% | 1.16 | 0.45 | 0.41 | 0.67 |
| 112 | 6.92 | F 76% | 0.94 | 0.63 | 0.67 | 0.75 |
| 113 | 7.04 | F 74% | 1.07 | 0.71 | 1.61 | 1.13 |
| 114 | 7.06 | F 81% | 0.73 | 0.55 | 0.82 | 0.70 |
| 115 | 7.18 | F 85% | 0.27 | 1.13 | 1.61 | 1.00 |
| 116 | 7.27 | F 82% | 0.77 | 1.00 | 0.84 | 0.87 |
| 117 | 7.45 | F 83% | 0.81 | 0.85 | 1.08 | 0.91 |
| 118 | 7.49 | F 87% | 0.57 | 0.86 | 1.25 | 0.89 |
| 119 | 7.58 | F 88% | 1.20 | 0.67 | 0.51 | 0.80 |
| 120 | 7.63 | F 76% | 0.74 | 0.60 | 0.68 | 0.67 |
| 121 | 7.69 | F 79% | 0.57 | 0.91 | 0.80 | 0.76 |
| 122 | 7.92 | F 90% | 0.71 | 1.05 | 1.05 | 0.93 |
| 123 | 8.05 | F 83% | 0.74 | 0.89 | 1.29 | 0.98 |
| 124 | 8.09 | F 91% | 0.35 | 0.97 | 0.82 | 0.71 |
| 125 | 8.18 | F 95% | 0.54 | 0.86 | 0.47 | 0.62 |
| 126 | 8.26 | F 94% | 0.84 | 0.56 | 0.47 | 0.62 |
| 127 | 8.36 | F 93% | 0.96 | 0.70 | 1.01 | 0.89 |
| 128 | 8.40 | F 87% | 0.38 | 0.88 | 1.06 | 0.77 |
| 129 | 8.49 | F 91% | 0.55 | 0.81 | 0.68 | 0.68 |
| 130 | 8.72 | F 98% | 0.75 | 0.78 | 0.32 | 0.62 |
| 131 | 8.76 | F 91% | 1.03 | 0.56 | 0.35 | 0.65 |
| 132 | 8.86 | F 92% | 0.52 | 0.70 | 1.06 | 0.76 |
| 133 | 9.03 | F 88% | 0.16 | 0.82 | 1.05 | 0.68 |
| 134 | 9.20 | F 78% | 0.84 | 0.39 | 0.87 | 0.70 |
| 135 | 9.37 | F 92% | −0.14 | 0.60 | 0.37 | 0.28 |
| 136 | 9.60 | F 98% | 2.67 | 3.34 | 0.64 | 2.22 |
| 137 | 9.66 | F 85% | −0.01 | 0.68 | 1.13 | 0.60 |
| 138 | 9.78 | F 87% | 1.37 | 2.12 | 0.67 | 1.39 |
| 139 | 9.95 | F 86% | 0.79 | 1.17 | 1.06 | 1.01 |
| 140 | 10.18 | F 68% | 0.84 | 0.45 | 0.53 | 0.61 |
| 141 | 10.21 | F 59% | 0.53 | 1.03 | 0.56 | 0.71 |
| 142 | 10.24 | F 61% | 0.32 | 1.84 | 0.53 | 0.90 |
| 143 | 10.53 | F 67% | 1.03 | 2.23 | 0.29 | 1.19 |
| 144 | 10.68 | F 56% | 0.91 | 0.57 | 0.17 | 0.55 |
| 145 | 10.75 | F 61% | 0.20 | 1.79 | 0.46 | 0.82 |
| 146 | 10.76 | F 70% | −0.24 | 0.43 | 0.72 | 0.31 |
| 147 | 10.79 | F 57% | −0.24 | 1.42 | 0.34 | 0.51 |
| 148 | 10.93 | Mg 44% | 1.84 | 0.38 | 0.08 | 0.76 |
| 149 | 11.13 | F 54% | 1.84 | 0.12 | 0.18 | 0.72 |
| 150 | 11.28 | F 76% | 0.12 | 0.31 | 0.54 | 0.32 |
| 151 | 11.52 | F 65% | 0.16 | 0.77 | 0.36 | 0.43 |
| 152 | 11.60 | F 65% | 0.08 | 0.90 | 0.49 | 0.49 |
| 153 | 11.83 | F 69% | 0.80 | 0.16 | 0.87 | 0.61 |
| 154 | 11.99 | F 71% | 0.56 | −0.19 | 1.02 | 0.46 |
| 155 | 12.22 | F 80% | 0.04 | 0.38 | 0.30 | 0.24 |
| 156 | 12.46 | F 76% | −0.15 | 0.63 | 0.01 | 0.16 |
| 157 | 12.60 | F 80% | −0.04 | 1.01 | −0.06 | 0.30 |
| 158 | 12.68 | F 79% | 0.49 | 5.78 | 0.25 | 2.17 |
| 159 | 12.79 | F 86% | −0.16 | 0.64 | 0.34 | 0.27 |
| 160 | 12.90 | F 69% | 0.65 | 2.48 | 0.46 | 1.20 |
| 161 | 12.99 | F 79% | −0.01 | 0.90 | 0.11 | 0.33 |
| 162 | 13.26 | F 74% | −0.10 | 0.18 | −0.05 | 0.01 |
| 163 | 13.52 | F 60% | 1.36 | 4.31 | 0.13 | 1.93 |
| 164 | 13.66 | F 67% | 4.03 | 0.78 | 0.31 | 1.71 |
| 165 | 13.70 | F 69% | 4.10 | 0.92 | 0.29 | 1.77 |
| 166 | 13.84 | F 66% | 4.11 | 0.88 | 0.23 | 1.74 |
| 167 | 13.87 | F 67% | 1.67 | 1.92 | 0.32 | 1.30 |
| 168 | 14.07 | F 77% | 0.08 | 0.74 | 0.08 | 0.30 |
| 169 | 14.19 | F 76% | −0.19 | 1.21 | 0.13 | 0.38 |
| 170 | 14.29 | F 72% | 0.06 | 1.42 | 0.08 | 0.52 |
| 171 | 14.49 | F 75% | 0.55 | 1.58 | 0.14 | 0.76 |
| 172 | 14.56 | F 84% | 2.58 | 0.48 | 0.28 | 1.11 |
| 173 | 14.69 | F 64% | 2.05 | 0.38 | 0.48 | 0.97 |
| 174 | 14.79 | F 58% | 3.44 | 0.19 | 0.32 | 1.31 |
| 175 | 14.96 | F 91% | 0.92 | 1.55 | 0.27 | 0.91 |
| 176 | 15.15 | F 87% | 1.37 | 0.04 | 0.51 | 0.64 |
| 177 | 15.28 | F 86% | −0.03 | 0.37 | 0.10 | 0.15 |
| 178 | 15.46 | F 87% | 1.29 | 1.14 | 0.45 | 0.96 |
| 179 | 15.80 | F 88% | 1.10 | 0.76 | 0.55 | 0.80 |
| 180 | 16.42 | F 76% | −0.56 | 0.01 | 1.23 | 0.23 |

Over the whole mesh, with the branches numbered by frequency at each wave vector:

| Branch | Range (THz) | Mean γ | Its standard deviation | Heat capacity at 300 K (k) | Mostly |
| --- | --- | --- | --- | --- | --- |
| 1 | 0.25 to 0.97 | 4.27 | 1.31 | 0.999 | Sn 52% |
| 2 | 0.29 to 1.07 | 4.11 | 1.69 | 0.998 | Sn 56% |
| 3 | 0.52 to 1.15 | 3.47 | 1.01 | 0.998 | Sn 56% |
| 4 | 0.89 to 1.21 | 3.25 | 1.12 | 0.997 | Sn 61% |
| 5 | 1.05 to 1.35 | 3.35 | 0.97 | 0.997 | Sn 53% |
| 6 | 1.12 to 1.46 | 2.91 | 0.72 | 0.996 | Sn 54% |
| 7 | 1.23 to 1.58 | 2.81 | 0.65 | 0.996 | Sn 48% |
| 8 | 1.31 to 1.62 | 2.36 | 0.49 | 0.995 | Sn 48% |
| 9 | 1.43 to 1.76 | 2.04 | 0.45 | 0.995 | Sn 43% |
| 10 | 1.56 to 1.82 | 2.05 | 0.48 | 0.994 | Sn 40% |
| 11 | 1.62 to 1.96 | 1.78 | 0.48 | 0.993 | F 40% |
| 12 | 1.71 to 2.03 | 1.37 | 0.41 | 0.992 | F 43% |
| 13 | 1.87 to 2.10 | 1.53 | 0.37 | 0.992 | F 46% |
| 14 | 1.92 to 2.17 | 1.65 | 0.45 | 0.991 | F 45% |
| 15 | 1.98 to 2.22 | 1.66 | 0.33 | 0.990 | F 44% |
| 16 | 2.04 to 2.32 | 1.47 | 0.34 | 0.990 | F 43% |
| 17 | 2.11 to 2.39 | 1.53 | 0.29 | 0.989 | F 41% |
| 18 | 2.21 to 2.44 | 1.26 | 0.33 | 0.989 | F 40% |
| 19 | 2.29 to 2.49 | 1.18 | 0.36 | 0.988 | F 41% |
| 20 | 2.35 to 2.56 | 1.31 | 0.33 | 0.987 | F 41% |
| 21 | 2.39 to 2.62 | 1.32 | 0.24 | 0.986 | F 40% |
| 22 | 2.47 to 2.69 | 1.23 | 0.22 | 0.986 | F 40% |
| 23 | 2.54 to 2.74 | 1.30 | 0.21 | 0.985 | F 41% |
| 24 | 2.60 to 2.78 | 1.27 | 0.22 | 0.985 | K 39% |
| 25 | 2.68 to 2.81 | 1.17 | 0.22 | 0.984 | K 42% |
| 26 | 2.73 to 2.91 | 1.18 | 0.23 | 0.983 | K 43% |
| 27 | 2.79 to 2.93 | 1.21 | 0.24 | 0.983 | K 42% |
| 28 | 2.88 to 2.99 | 1.21 | 0.21 | 0.982 | K 43% |
| 29 | 2.93 to 3.05 | 1.29 | 0.22 | 0.981 | K 45% |
| 30 | 3.00 to 3.10 | 1.29 | 0.28 | 0.980 | K 44% |
| 31 | 3.05 to 3.17 | 1.22 | 0.19 | 0.980 | K 43% |
| 32 | 3.07 to 3.21 | 1.12 | 0.19 | 0.979 | K 45% |
| 33 | 3.13 to 3.24 | 1.15 | 0.22 | 0.979 | K 43% |
| 34 | 3.19 to 3.31 | 1.17 | 0.20 | 0.978 | K 46% |
| 35 | 3.24 to 3.35 | 1.15 | 0.20 | 0.977 | K 48% |
| 36 | 3.28 to 3.40 | 1.17 | 0.20 | 0.976 | K 49% |
| 37 | 3.31 to 3.45 | 1.17 | 0.21 | 0.976 | K 47% |
| 38 | 3.36 to 3.53 | 1.21 | 0.15 | 0.975 | K 47% |
| 39 | 3.41 to 3.56 | 1.26 | 0.16 | 0.974 | K 47% |
| 40 | 3.46 to 3.61 | 1.29 | 0.19 | 0.974 | K 48% |
| 41 | 3.52 to 3.64 | 1.29 | 0.18 | 0.973 | K 49% |
| 42 | 3.56 to 3.70 | 1.25 | 0.17 | 0.973 | K 48% |
| 43 | 3.59 to 3.73 | 1.21 | 0.15 | 0.972 | K 47% |
| 44 | 3.64 to 3.76 | 1.26 | 0.14 | 0.971 | K 49% |
| 45 | 3.67 to 3.80 | 1.27 | 0.18 | 0.971 | K 50% |
| 46 | 3.72 to 3.83 | 1.26 | 0.13 | 0.970 | K 50% |
| 47 | 3.75 to 3.86 | 1.26 | 0.14 | 0.970 | K 51% |
| 48 | 3.80 to 3.91 | 1.27 | 0.14 | 0.969 | K 52% |
| 49 | 3.84 to 3.94 | 1.27 | 0.13 | 0.968 | K 51% |
| 50 | 3.87 to 3.98 | 1.28 | 0.13 | 0.968 | K 52% |
| 51 | 3.93 to 4.01 | 1.32 | 0.15 | 0.967 | K 50% |
| 52 | 3.97 to 4.06 | 1.33 | 0.12 | 0.966 | K 52% |
| 53 | 4.01 to 4.11 | 1.28 | 0.11 | 0.966 | K 48% |
| 54 | 4.05 to 4.14 | 1.27 | 0.13 | 0.965 | K 49% |
| 55 | 4.10 to 4.18 | 1.28 | 0.11 | 0.964 | K 48% |
| 56 | 4.14 to 4.23 | 1.25 | 0.11 | 0.963 | K 49% |
| 57 | 4.19 to 4.26 | 1.24 | 0.11 | 0.963 | K 50% |
| 58 | 4.22 to 4.29 | 1.28 | 0.10 | 0.962 | K 51% |
| 59 | 4.26 to 4.34 | 1.31 | 0.11 | 0.962 | K 52% |
| 60 | 4.31 to 4.38 | 1.28 | 0.10 | 0.961 | K 51% |
| 61 | 4.34 to 4.41 | 1.30 | 0.11 | 0.960 | K 51% |
| 62 | 4.38 to 4.45 | 1.27 | 0.13 | 0.959 | K 49% |
| 63 | 4.41 to 4.49 | 1.28 | 0.11 | 0.959 | K 48% |
| 64 | 4.45 to 4.53 | 1.28 | 0.12 | 0.958 | K 48% |
| 65 | 4.48 to 4.58 | 1.27 | 0.12 | 0.957 | K 47% |
| 66 | 4.51 to 4.62 | 1.27 | 0.12 | 0.957 | K 46% |
| 67 | 4.55 to 4.66 | 1.25 | 0.13 | 0.956 | K 45% |
| 68 | 4.59 to 4.69 | 1.28 | 0.11 | 0.955 | K 45% |
| 69 | 4.62 to 4.72 | 1.25 | 0.12 | 0.955 | F 45% |
| 70 | 4.65 to 4.79 | 1.23 | 0.11 | 0.954 | F 46% |
| 71 | 4.69 to 4.84 | 1.18 | 0.12 | 0.953 | F 51% |
| 72 | 4.73 to 4.87 | 1.22 | 0.11 | 0.952 | F 52% |
| 73 | 4.76 to 4.96 | 1.19 | 0.12 | 0.951 | F 52% |
| 74 | 4.79 to 5.00 | 1.24 | 0.14 | 0.950 | F 52% |
| 75 | 4.85 to 5.06 | 1.25 | 0.15 | 0.949 | F 53% |
| 76 | 4.89 to 5.12 | 1.24 | 0.13 | 0.948 | F 53% |
| 77 | 4.93 to 5.14 | 1.25 | 0.13 | 0.948 | F 54% |
| 78 | 4.96 to 5.20 | 1.20 | 0.13 | 0.947 | F 56% |
| 79 | 5.00 to 5.25 | 1.15 | 0.10 | 0.945 | F 57% |
| 80 | 5.07 to 5.29 | 1.12 | 0.11 | 0.944 | F 59% |
| 81 | 5.13 to 5.35 | 1.13 | 0.11 | 0.943 | F 59% |
| 82 | 5.19 to 5.39 | 1.12 | 0.12 | 0.942 | F 60% |
| 83 | 5.23 to 5.45 | 1.18 | 0.14 | 0.942 | F 61% |
| 84 | 5.27 to 5.47 | 1.18 | 0.13 | 0.941 | F 62% |
| 85 | 5.31 to 5.55 | 1.22 | 0.14 | 0.940 | F 61% |
| 86 | 5.38 to 5.58 | 1.20 | 0.13 | 0.939 | F 62% |
| 87 | 5.46 to 5.60 | 1.14 | 0.12 | 0.938 | F 64% |
| 88 | 5.49 to 5.66 | 1.08 | 0.12 | 0.937 | F 66% |
| 89 | 5.57 to 5.75 | 1.03 | 0.10 | 0.935 | F 66% |
| 90 | 5.62 to 5.78 | 0.99 | 0.09 | 0.934 | F 67% |
| 91 | 5.68 to 5.83 | 0.98 | 0.09 | 0.932 | F 69% |
| 92 | 5.73 to 5.90 | 0.95 | 0.10 | 0.931 | F 69% |
| 93 | 5.81 to 6.03 | 0.92 | 0.09 | 0.930 | F 70% |
| 94 | 5.85 to 6.07 | 0.91 | 0.11 | 0.928 | F 69% |
| 95 | 5.94 to 6.11 | 0.86 | 0.12 | 0.927 | F 73% |
| 96 | 5.98 to 6.15 | 0.82 | 0.14 | 0.925 | F 70% |
| 97 | 6.05 to 6.19 | 0.81 | 0.09 | 0.924 | F 74% |
| 98 | 6.12 to 6.25 | 0.87 | 0.09 | 0.922 | F 75% |
| 99 | 6.19 to 6.32 | 0.94 | 0.13 | 0.921 | F 76% |
| 100 | 6.24 to 6.38 | 0.87 | 0.10 | 0.919 | F 76% |
| 101 | 6.30 to 6.44 | 0.84 | 0.10 | 0.918 | F 76% |
| 102 | 6.34 to 6.54 | 0.82 | 0.09 | 0.916 | F 76% |
| 103 | 6.40 to 6.65 | 0.74 | 0.07 | 0.915 | F 78% |
| 104 | 6.45 to 6.68 | 0.75 | 0.08 | 0.913 | F 74% |
| 105 | 6.52 to 6.73 | 0.73 | 0.11 | 0.911 | F 74% |
| 106 | 6.57 to 6.79 | 0.73 | 0.08 | 0.910 | F 77% |
| 107 | 6.61 to 6.88 | 0.74 | 0.09 | 0.908 | F 80% |
| 108 | 6.66 to 6.93 | 0.81 | 0.11 | 0.906 | F 80% |
| 109 | 6.74 to 7.01 | 0.78 | 0.10 | 0.904 | F 81% |
| 110 | 6.81 to 7.08 | 0.84 | 0.09 | 0.902 | F 81% |
| 111 | 6.87 to 7.14 | 0.84 | 0.09 | 0.900 | F 81% |
| 112 | 6.91 to 7.22 | 0.83 | 0.09 | 0.899 | F 82% |
| 113 | 7.01 to 7.32 | 0.84 | 0.08 | 0.896 | F 82% |
| 114 | 7.10 to 7.39 | 0.84 | 0.08 | 0.895 | F 84% |
| 115 | 7.19 to 7.48 | 0.81 | 0.12 | 0.892 | F 84% |
| 116 | 7.28 to 7.55 | 0.80 | 0.11 | 0.890 | F 85% |
| 117 | 7.43 to 7.61 | 0.77 | 0.09 | 0.888 | F 84% |
| 118 | 7.50 to 7.69 | 0.78 | 0.08 | 0.885 | F 84% |
| 119 | 7.58 to 7.78 | 0.75 | 0.07 | 0.883 | F 83% |
| 120 | 7.63 to 7.83 | 0.83 | 0.08 | 0.881 | F 84% |
| 121 | 7.71 to 7.89 | 0.79 | 0.10 | 0.879 | F 85% |
| 122 | 7.87 to 8.00 | 0.76 | 0.07 | 0.876 | F 86% |
| 123 | 7.94 to 8.07 | 0.73 | 0.09 | 0.874 | F 86% |
| 124 | 8.01 to 8.16 | 0.76 | 0.07 | 0.871 | F 87% |
| 125 | 8.11 to 8.24 | 0.73 | 0.07 | 0.869 | F 88% |
| 126 | 8.19 to 8.36 | 0.72 | 0.08 | 0.866 | F 88% |
| 127 | 8.22 to 8.41 | 0.71 | 0.10 | 0.864 | F 88% |
| 128 | 8.34 to 8.53 | 0.75 | 0.09 | 0.861 | F 88% |
| 129 | 8.43 to 8.58 | 0.75 | 0.11 | 0.859 | F 87% |
| 130 | 8.49 to 8.86 | 0.72 | 0.11 | 0.854 | F 89% |
| 131 | 8.63 to 8.99 | 0.71 | 0.11 | 0.850 | F 86% |
| 132 | 8.84 to 9.07 | 0.82 | 0.14 | 0.846 | F 86% |
| 133 | 9.01 to 9.25 | 0.64 | 0.10 | 0.840 | F 83% |
| 134 | 9.21 to 9.41 | 0.52 | 0.08 | 0.834 | F 85% |
| 135 | 9.38 to 9.54 | 0.53 | 0.19 | 0.829 | F 84% |
| 136 | 9.50 to 9.65 | 0.71 | 0.33 | 0.825 | F 87% |
| 137 | 9.60 to 9.75 | 0.82 | 0.46 | 0.822 | F 81% |
| 138 | 9.73 to 9.94 | 0.86 | 0.25 | 0.818 | F 82% |
| 139 | 9.80 to 10.04 | 0.87 | 0.15 | 0.814 | F 84% |
| 140 | 9.90 to 10.20 | 0.75 | 0.12 | 0.809 | F 75% |
| 141 | 9.98 to 10.34 | 0.86 | 0.15 | 0.805 | F 67% |
| 142 | 10.23 to 10.46 | 0.95 | 0.15 | 0.800 | F 70% |
| 143 | 10.39 to 10.57 | 0.88 | 0.17 | 0.795 | F 68% |
| 144 | 10.49 to 10.70 | 0.84 | 0.22 | 0.791 | F 62% |
| 145 | 10.59 to 10.75 | 0.78 | 0.18 | 0.788 | F 66% |
| 146 | 10.69 to 10.84 | 0.71 | 0.20 | 0.786 | F 73% |
| 147 | 10.78 to 10.92 | 0.85 | 0.16 | 0.783 | F 67% |
| 148 | 10.88 to 11.09 | 0.94 | 0.24 | 0.779 | F 59% |
| 149 | 10.99 to 11.20 | 0.72 | 0.16 | 0.774 | F 62% |
| 150 | 11.12 to 11.39 | 0.68 | 0.38 | 0.769 | F 69% |
| 151 | 11.23 to 11.54 | 0.71 | 0.23 | 0.765 | F 67% |
| 152 | 11.33 to 11.71 | 0.59 | 0.33 | 0.760 | F 74% |
| 153 | 11.43 to 11.90 | 0.76 | 0.20 | 0.754 | F 69% |
| 154 | 11.59 to 12.07 | 0.87 | 0.50 | 0.748 | F 77% |
| 155 | 11.74 to 12.34 | 0.77 | 0.44 | 0.742 | F 77% |
| 156 | 11.99 to 12.55 | 0.61 | 0.35 | 0.735 | F 77% |
| 157 | 12.05 to 12.63 | 0.76 | 0.40 | 0.730 | F 77% |
| 158 | 12.10 to 12.71 | 0.92 | 0.61 | 0.726 | F 74% |
| 159 | 12.36 to 12.81 | 0.86 | 0.61 | 0.722 | F 74% |
| 160 | 12.44 to 12.90 | 0.58 | 0.41 | 0.718 | F 74% |
| 161 | 12.69 to 13.10 | 0.20 | 0.20 | 0.711 | F 75% |
| 162 | 12.82 to 13.37 | 0.73 | 0.44 | 0.706 | F 69% |
| 163 | 12.96 to 13.53 | 0.57 | 0.47 | 0.700 | F 73% |
| 164 | 13.02 to 13.60 | 1.25 | 0.40 | 0.693 | F 69% |
| 165 | 13.10 to 13.72 | 1.36 | 0.47 | 0.690 | F 69% |
| 166 | 13.36 to 13.89 | 1.49 | 0.46 | 0.683 | F 64% |
| 167 | 13.87 to 14.01 | 0.16 | 0.36 | 0.672 | F 80% |
| 168 | 14.00 to 14.20 | 0.47 | 0.15 | 0.665 | F 74% |
| 169 | 14.18 to 14.55 | 0.43 | 0.23 | 0.654 | F 81% |
| 170 | 14.30 to 14.85 | 0.75 | 0.24 | 0.647 | F 77% |
| 171 | 14.52 to 14.94 | 1.06 | 0.42 | 0.641 | F 70% |
| 172 | 14.61 to 15.06 | 0.71 | 0.36 | 0.635 | F 78% |
| 173 | 14.74 to 15.24 | 0.89 | 0.19 | 0.628 | F 78% |
| 174 | 14.86 to 15.43 | 0.87 | 0.17 | 0.622 | F 79% |
| 175 | 15.05 to 15.79 | 0.88 | 0.30 | 0.615 | F 81% |
| 176 | 15.17 to 15.89 | 0.74 | 0.30 | 0.611 | F 81% |
| 177 | 15.29 to 16.22 | 1.04 | 0.21 | 0.602 | F 78% |
| 178 | 15.48 to 16.37 | 1.12 | 0.12 | 0.595 | F 80% |
| 179 | 15.83 to 16.50 | 0.73 | 0.20 | 0.584 | F 75% |
| 180 | 16.42 to 16.93 | 0.78 | 0.37 | 0.572 | F 67% |

#### Expansion to first order

Warming at a fixed cell builds up a thermal pressure, positive in compression, whose slope with temperature is Σ c·γᵢ/V over the modes, where c is a mode's heat capacity. Letting the cell yield turns that into α = S·Σ c·γ/V. At 300 K, Cv = 2.6615 k per atom and V = 15.459 Å³ per atom, so Cv/V = 2.3770 MPa/K.

| Direction | γ, weighted by heat capacity | Thermal pressure's slope (MPa/K) | α (10⁻⁶/K) |
| --- | --- | --- | --- |
| xx | 1.139 | 2.707 | 20.50 |
| yy | 1.232 | 2.928 | 19.15 |
| zz | 1.107 | 2.631 | 41.18 |
| yz | −0.020 | −0.048 | −21.80 |
| xz | 0.057 | 0.135 | −4.00 |
| xy | −0.117 | −0.277 | −14.77 |

The first three add up to a volume coefficient of 80.8×10⁻⁶/K, and the shears are engineering strains. The tensor's principal values are 9.4, 25.7, 45.7×10⁻⁶/K. Zero-point motion alone swells the static cell by 1.09% in volume. The heat capacity at constant pressure adds T·V·α·C·α, which is 0.0754 k per atom at 300 K.

| T (K) | γ = αBV/Cv | α along a (10⁻⁶/K) | along b | along c | α volume | Volume over the static one (%) | Cp (J/(K mol of atoms)) |
| --- | --- | --- | --- | --- | --- | --- | --- |
| 30 | 2.478 | 6.53 | −1.33 | 10.59 | 19.14 | 1.108 | 2.413 |
| 40 | 2.049 | 8.21 | −0.05 | 14.47 | 26.56 | 1.131 | 4.052 |
| 50 | 1.808 | 9.59 | 1.64 | 17.86 | 33.34 | 1.161 | 5.768 |
| 75 | 1.515 | 12.19 | 5.75 | 24.38 | 46.91 | 1.262 | 9.705 |
| 100 | 1.378 | 14.07 | 9.04 | 28.65 | 56.39 | 1.392 | 12.861 |
| 125 | 1.298 | 15.55 | 11.57 | 31.43 | 63.15 | 1.542 | 15.324 |
| 150 | 1.247 | 16.75 | 13.52 | 33.26 | 68.09 | 1.706 | 17.244 |
| 200 | 1.188 | 18.54 | 16.20 | 35.38 | 74.57 | 2.065 | 19.925 |
| 250 | 1.156 | 19.72 | 17.85 | 36.47 | 78.42 | 2.448 | 21.624 |
| 300 | 1.138 | 20.51 | 18.89 | 37.09 | 80.84 | 2.846 | 22.756 |
| 350 | 1.127 | 21.04 | 19.59 | 37.47 | 82.43 | 3.255 | 23.553 |
| 400 | 1.119 | 21.43 | 20.07 | 37.73 | 83.53 | 3.670 | 24.146 |
| 450 | 1.114 | 21.70 | 20.41 | 37.90 | 84.31 | 4.090 | 24.606 |
| 500 | 1.110 | 21.91 | 20.67 | 38.03 | 84.89 | 4.513 | 24.979 |
| 600 | 1.105 | 22.19 | 21.01 | 38.20 | 85.66 | 5.366 | 25.563 |

Under 30 K the mesh is too coarse for the few modes that count. By 700 K the strain from warming has passed 1.7% in the mean or 3% in one direction, and a theory of first order gives no value.

#### The quasi-harmonic approximation over volume

At each of these volumes the cell's shape and the atoms were relaxed in the static potential, and the phonons were calculated again. Energies are in meV per atom, the static one being measured from the static minimum.

| Change (%) | Volume (Å³/atom) | Static energy | Static pressure (GPa) | Lowest mode (THz) | Mean (THz) | Phonons' free energy at 0 K | 300 K | 600 K | 900 K | In the fit |
| --- | --- | --- | --- | --- | --- | --- | --- | --- | --- | --- |
| −3.5 | 14.917 | 2.19 | 1.357 | 0.27 | 7.006 | 43.46 | −0.26 | −115.88 | −270.40 | yes |
| −2.0 | 15.149 | 0.69 | 0.733 | 0.27 | 6.910 | 42.87 | −1.67 | −118.51 | −274.29 | yes |
| −1.0 | 15.304 | 0.17 | 0.350 | 0.26 | 6.847 | 42.47 | −2.65 | −120.35 | −277.01 | yes |
| 0.0 | 15.459 | 0.00 | 0.000 | 0.26 | 6.789 | 42.11 | −3.58 | −122.10 | −279.60 | yes |
| 1.0 | 15.613 | 0.16 | −0.317 | 0.24 | 6.735 | 41.78 | −4.48 | −123.80 | −282.13 | yes |
| 2.0 | 15.768 | 0.60 | −0.603 | 0.23 | 6.686 | 41.48 | −5.30 | −125.35 | −284.42 | yes |
| 3.5 | 16.000 | 1.67 | −0.830 | 0.18 | 6.635 | 41.16 | −6.35 | −127.38 | −287.45 | yes |
| 5.0 | 16.231 | 3.07 | −1.106 | 0.19 | 6.573 | 40.78 | −7.46 | −129.51 | −290.61 | yes |
| 7.0 | 16.541 | 5.54 | −1.451 | 0.18 | 6.495 | 40.29 | −8.82 | −132.11 | −294.48 | yes |
| 9.5 | 16.927 | 9.51 | −1.832 | 0.15 | 6.404 | 39.73 | −10.52 | −135.36 | −299.31 | yes |

The static energy is fitted by a third-order Birch–Murnaghan curve, which gives the calculated pressures within 0.12 GPa, and the phonons' free energy by a parabola, which misses it at 300 K by at most 0.085 meV per atom. Their sum F is least at the equilibrium volume. There B = V·∂²F/∂V², α = (∂s/∂V)/B with s the entropy, and Cp = Cv + T·V·B·α².

| T (K) | Volume (Å³/atom) | B (GPa) | α volume (10⁻⁶/K) | The same to first order | Cp (J/(K mol of atoms)) |
| --- | --- | --- | --- | --- | --- |
| 0 | 15.6379 | 29.4 | 0.0 | 0.0 | 0.000 |
| 50 | 15.6500 | 29.2 | 35.0 | 33.3 | 5.877 |
| 75 | 15.6666 | 28.9 | 50.4 | 46.9 | 9.830 |
| 100 | 15.6887 | 28.6 | 61.3 | 56.4 | 12.987 |
| 125 | 15.7143 | 28.3 | 69.1 | 63.1 | 15.449 |
| 150 | 15.7429 | 27.9 | 74.9 | 68.1 | 17.365 |
| 200 | 15.8052 | 27.1 | 82.9 | 74.6 | 20.035 |
| 250 | 15.8731 | 26.3 | 88.1 | 78.4 | 21.720 |
| 300 | 15.9449 | 25.5 | 91.9 | 80.8 | 22.839 |
| 350 | 16.0193 | 24.8 | 94.7 | 82.4 | 23.624 |
| 400 | 16.0966 | 24.0 | 97.1 | 83.5 | 24.202 |
| 450 | 16.1755 | 23.3 | 99.0 | 84.3 | 24.648 |
| 500 | 16.2564 | 22.6 | 100.7 | 84.9 | 25.005 |
| 600 | 16.4232 | 21.2 | 103.3 | 85.7 | 25.548 |
| 700 | 16.5955 | 20.0 | 105.1 | none | 25.946 |
| 800 | 16.7719 | 19.0 | 106.0 | none | 26.247 |

By 900 K the least free energy has left the volumes in the fit, and no value is given.

#### Error bars

The first-order calculation was repeated with a supercell of 1200 atoms, a mesh of 6×6×4 and strains of ±1.0%. Its lowest mode is 0.30 THz. At 300 K the two runs give the following.

| Run | α along a (10⁻⁶/K) | along b | along c | α volume | γ = αBV/Cv | Static B (GPa) | Cp (J/(K mol of atoms)) | Entropy (J/(K mol of atoms)) |
| --- | --- | --- | --- | --- | --- | --- | --- | --- |
| Main | 20.51 | 18.89 | 37.09 | 80.84 | 1.14 | 33.47 | 22.76 | 29.22 |
| Repeated | 19.26 | 18.79 | 38.96 | 80.94 | 1.14 | 33.44 | 22.76 | 29.23 |

The fit over volume was repeated without an outer volume.

| Fit | B (GPa) | α volume (10⁻⁶/K) |
| --- | --- | --- |
| All volumes | 25.55 | 91.86 |
| Without the smallest | 25.09 | 93.46 |
| Without the largest | 25.07 | 92.68 |

| Value | Source | Arithmetic | Change |
| --- | --- | --- | --- |
| Volume expansion, first order (10⁻⁶/K) | supercell, mesh and strain | 80.94 − 80.84 | 0.10 |
| Volume expansion, first order (10⁻⁶/K) | the two theories | 91.86 − 80.84 | 11.02 |
| Volume expansion, quasi-harmonic over volume (10⁻⁶/K) | the two theories | 80.84 − 91.86 | −11.02 |
| Volume expansion, quasi-harmonic over volume (10⁻⁶/K) | the fit's range | 93.46 − 91.86 | 1.60 |
| Grüneisen parameter, αBV/Cv | supercell, mesh and strain | 1.14 − 1.14 | 0.00 |
| Grüneisen parameter, αBV/Cv | the two theories | 11.02 × 0.0141, which is BV/Cv in 10⁶ K | 0.16 |
| Cp (J/(K mol of atoms)) | supercell, mesh and strain | 22.76 − 22.76 | 0.00 |
| Cp (J/(K mol of atoms)) | the expansion's bar | 2 × 11.02/80.84 × 0.63, which is Cp − Cv | 0.17 |
| Vibrational entropy (J/(K mol of atoms)) | supercell, mesh and strain | 29.23 − 29.22 | 0.01 |
| Static bulk modulus (GPa) | supercell, mesh and strain | 33.44 − 33.47 | −0.03 |
| Bulk modulus, quasi-harmonic over volume (GPa) | the fit's range | 25.07 − 25.55 | −0.48 |

A value's bar is the root of the sum of the squares of its changes, and at least one in the last place that is printed.

### Ordering F1-2

The ordering (P1, 60 atoms) was taken from DFT and relaxed again in the learned potential, since phonons need a structure at rest in the forces that are used. Its volume went from 15.363 to 15.476 Å³ per atom, a change of 0.7%, and the furthest that an atom moved within the cell was 0.164 Å. The conventional cell is then a = 8.007, b = 8.055 and c = 14.947 Å, with α = 86.6°, β = 74.8° and γ = 89.1°.

The force constants come from moving each of the 60 atoms of the primitive cell by ±0.02 Å along three axes, in a supercell of 2940 atoms whose shortest repeat is 37.5 Å. On a mesh of 8×8×4 wave vectors, which avoids Γ, the frequencies reach 16.94 THz and average 6.78 THz. The lowest is 0.25 THz, so none is imaginary.

The mesh's modes are spread as follows, per atom of the crystal. Each mode is divided among the elements by their shares of its kinetic energy.

| Frequency (THz) | All | F | Mg | K | Zn | Sn |
| --- | --- | --- | --- | --- | --- | --- |
| 0.00 to 0.56 | 0.0035 | 0.0012 | 0.0001 | 0.0008 | 0.0003 | 0.0011 |
| 0.56 to 1.13 | 0.0630 | 0.0180 | 0.0006 | 0.0065 | 0.0013 | 0.0365 |
| 1.13 to 1.69 | 0.0958 | 0.0330 | 0.0011 | 0.0137 | 0.0024 | 0.0457 |
| 1.69 to 2.26 | 0.1181 | 0.0508 | 0.0016 | 0.0259 | 0.0065 | 0.0332 |
| 2.26 to 2.82 | 0.1462 | 0.0580 | 0.0027 | 0.0514 | 0.0085 | 0.0257 |
| 2.82 to 3.39 | 0.1794 | 0.0687 | 0.0030 | 0.0807 | 0.0088 | 0.0182 |
| 3.39 to 3.95 | 0.2319 | 0.0878 | 0.0035 | 0.1143 | 0.0113 | 0.0150 |
| 3.95 to 4.52 | 0.2365 | 0.0930 | 0.0039 | 0.1182 | 0.0110 | 0.0104 |
| 4.52 to 5.08 | 0.2169 | 0.1061 | 0.0034 | 0.0877 | 0.0108 | 0.0088 |
| 5.08 to 5.65 | 0.1900 | 0.1160 | 0.0037 | 0.0510 | 0.0121 | 0.0073 |
| 5.65 to 6.21 | 0.1487 | 0.1075 | 0.0032 | 0.0178 | 0.0157 | 0.0044 |
| 6.21 to 6.78 | 0.1426 | 0.1096 | 0.0030 | 0.0102 | 0.0155 | 0.0042 |
| 6.78 to 7.34 | 0.1288 | 0.1042 | 0.0043 | 0.0062 | 0.0089 | 0.0052 |
| 7.34 to 7.91 | 0.1198 | 0.0976 | 0.0056 | 0.0046 | 0.0070 | 0.0049 |
| 7.91 to 8.47 | 0.1174 | 0.0978 | 0.0081 | 0.0032 | 0.0052 | 0.0032 |
| 8.47 to 9.04 | 0.0734 | 0.0616 | 0.0058 | 0.0016 | 0.0030 | 0.0015 |
| 9.04 to 9.60 | 0.0560 | 0.0470 | 0.0051 | 0.0009 | 0.0021 | 0.0010 |
| 9.60 to 10.17 | 0.0781 | 0.0648 | 0.0090 | 0.0010 | 0.0019 | 0.0014 |
| 10.17 to 10.73 | 0.0695 | 0.0478 | 0.0160 | 0.0009 | 0.0033 | 0.0015 |
| 10.73 to 11.30 | 0.0777 | 0.0548 | 0.0151 | 0.0008 | 0.0052 | 0.0018 |
| 11.30 to 11.86 | 0.0732 | 0.0526 | 0.0142 | 0.0005 | 0.0036 | 0.0022 |
| 11.86 to 12.43 | 0.0437 | 0.0324 | 0.0088 | 0.0002 | 0.0010 | 0.0014 |
| 12.43 to 12.99 | 0.0658 | 0.0494 | 0.0117 | 0.0003 | 0.0009 | 0.0035 |
| 12.99 to 13.56 | 0.0751 | 0.0501 | 0.0216 | 0.0002 | 0.0010 | 0.0021 |
| 13.56 to 14.12 | 0.0382 | 0.0276 | 0.0081 | 0.0001 | 0.0002 | 0.0021 |
| 14.12 to 14.68 | 0.0464 | 0.0361 | 0.0070 | 0.0002 | 0.0005 | 0.0026 |
| 14.68 to 15.25 | 0.0596 | 0.0454 | 0.0107 | 0.0004 | 0.0007 | 0.0024 |
| 15.25 to 15.81 | 0.0479 | 0.0387 | 0.0060 | 0.0003 | 0.0008 | 0.0021 |
| 15.81 to 16.38 | 0.0306 | 0.0245 | 0.0052 | 0.0002 | 0.0004 | 0.0003 |
| 16.38 to 16.94 | 0.0260 | 0.0178 | 0.0076 | 0.0001 | 0.0001 | 0.0004 |

#### Heat capacity and entropy

With x = hν/kT, a mode adds k·x²eˣ/(eˣ − 1)² to the heat capacity, k[x/(eˣ − 1) − ln(1 − e⁻ˣ)] to the entropy, and hν/2 + kT ln(1 − e⁻ˣ) to the free energy. These are averaged over the mesh, and given per atom. The mean square frequency is 61.93 THz², which corresponds to a Debye temperature of (h/k)·√(5⟨ν²⟩/3) = 488 K.

| T (K) | Free energy (meV) | Energy (meV) | Entropy (k) | Cv (k) | Cv (J/(g K)) |
| --- | --- | --- | --- | --- | --- |
| 0 | 42.08 | 42.08 | 0.0000 | 0.0000 | 0.0000 |
| 30 | 41.98 | 42.33 | 0.1345 | 0.2918 | 0.0714 |
| 40 | 41.82 | 42.66 | 0.2448 | 0.4876 | 0.1192 |
| 50 | 41.55 | 43.17 | 0.3756 | 0.6925 | 0.1693 |
| 75 | 40.35 | 45.18 | 0.7481 | 1.1617 | 0.2841 |
| 100 | 38.32 | 48.10 | 1.1357 | 1.5354 | 0.3755 |
| 125 | 35.46 | 51.74 | 1.5108 | 1.8247 | 0.4462 |
| 150 | 31.82 | 55.92 | 1.8641 | 2.0479 | 0.5008 |
| 200 | 22.39 | 65.46 | 2.4989 | 2.3542 | 0.5757 |
| 250 | 10.42 | 76.04 | 3.0460 | 2.5419 | 0.6216 |
| 300 | −3.75 | 87.27 | 3.5208 | 2.6617 | 0.6509 |
| 350 | −19.84 | 98.92 | 3.9375 | 2.7415 | 0.6704 |
| 400 | −37.62 | 110.86 | 4.3074 | 2.7968 | 0.6839 |
| 450 | −56.91 | 123.00 | 4.6393 | 2.8364 | 0.6936 |
| 500 | −77.55 | 135.28 | 4.9397 | 2.8657 | 0.7008 |
| 600 | −122.45 | 160.16 | 5.4660 | 2.9050 | 0.7104 |
| 700 | −171.54 | 185.31 | 5.9157 | 2.9295 | 0.7164 |
| 800 | −224.24 | 210.63 | 6.3080 | 2.9456 | 0.7203 |
| 900 | −280.13 | 236.06 | 6.6557 | 2.9568 | 0.7231 |
| 1000 | −338.85 | 261.58 | 6.9676 | 2.9649 | 0.7250 |

#### Stiffness

The cell was strained by ±0.6% in each of the six Voigt directions, with shears as engineering strains, and its atoms were relaxed each time. x, y and z are the Cartesian axes in which the conventional cell's unit vectors are a = (1.000, 0.000, 0.000), b = (0.016, 1.000, −0.001), c = (0.263, 0.056, 0.963). Stresses are in GPa, and positive in tension.

| Strain | xx | yy | zz | yz | xz | xy | Energy (meV/atom) | Largest shift (Å) |
| --- | --- | --- | --- | --- | --- | --- | --- | --- |
| +xx | 0.438 | 0.145 | 0.114 | 0.026 | 0.013 | 0.017 | 0.131 | 0.049 |
| −xx | −0.484 | −0.151 | −0.128 | −0.023 | −0.017 | −0.012 | 0.140 | 0.037 |
| +yy | 0.145 | 0.466 | 0.129 | 0.004 | 0.011 | 0.000 | 0.138 | 0.027 |
| −yy | −0.152 | −0.494 | −0.136 | −0.002 | −0.013 | 0.000 | 0.144 | 0.028 |
| +zz | 0.121 | 0.128 | 0.256 | 0.022 | 0.019 | 0.003 | 0.077 | 0.029 |
| −zz | −0.125 | −0.137 | −0.279 | −0.016 | −0.019 | −0.001 | 0.082 | 0.031 |
| +yz | 0.024 | 0.002 | 0.015 | 0.051 | 0.011 | −0.012 | 0.017 | 0.060 |
| −yz | −0.024 | −0.004 | −0.023 | −0.048 | −0.012 | 0.014 | 0.016 | 0.058 |
| +xz | 0.016 | 0.011 | 0.018 | 0.012 | 0.094 | −0.004 | 0.029 | 0.028 |
| −xz | −0.016 | −0.012 | −0.021 | −0.011 | −0.095 | 0.004 | 0.030 | 0.027 |
| +xy | 0.012 | −0.002 | 0.002 | −0.012 | −0.004 | 0.146 | 0.044 | 0.021 |
| −xy | −0.016 | −0.001 | −0.003 | 0.014 | 0.004 | −0.145 | 0.044 | 0.022 |

Each column of the stiffness is the difference between two such stresses over 0.012. So C₁₁ = (0.438 − (−0.484))/0.012 = 76.9 GPa. Making the matrix symmetric and giving it the relaxed structure's symmetry changes no entry by more than 0.2 GPa.

| C (GPa) | xx | yy | zz | yz | xz | xy |
| --- | --- | --- | --- | --- | --- | --- |
| xx | 76.9 | 24.7 | 20.4 | 4.0 | 2.6 | 2.4 |
| yy | 24.7 | 79.9 | 22.1 | 0.5 | 2.0 | −0.1 |
| zz | 20.4 | 22.1 | 44.5 | 3.2 | 3.2 | 0.4 |
| yz | 4.0 | 0.5 | 3.2 | 8.3 | 1.9 | −2.2 |
| xz | 2.6 | 2.0 | 3.2 | 1.9 | 15.7 | −0.7 |
| xy | 2.4 | −0.1 | 0.4 | −2.2 | −0.7 | 24.3 |

Its least eigenvalue is 7.3 GPa, so it resists every strain. Its inverse is the compliance S, and one over the sum of S's upper left nine entries is the static bulk modulus under even pressure, 33.0 GPa.

#### Grüneisen parameters

The force constants were calculated again in each of the twelve strained cells. A mode with eigenvector e and angular frequency ω then has γᵢ = −⟨e|∂D/∂εᵢ|e⟩/(2ω²) = −∂ln ω/∂εᵢ, where D is the dynamical matrix, and its volume parameter is the mean of γ along x, y and z. The optical modes at Γ are these. Modes within 0.005 THz share their mean. No separate long-range electric term is added to the phonons, so the splitting of longitudinal from transverse optical modes is missing at Γ and rough near it.

| Mode | THz | Mostly | γ xx | γ yy | γ zz | γ volume |
| --- | --- | --- | --- | --- | --- | --- |
| 4 | 0.82 | Sn 50% | 1.28 | 0.18 | −0.80 | 0.22 |
| 5 | 0.98 | Sn 65% | 10.34 | 5.37 | 16.36 | 10.69 |
| 6 | 1.13 | Sn 46% | 9.07 | −1.07 | 5.86 | 4.62 |
| 7 | 1.20 | Sn 50% | 3.15 | 1.33 | 4.43 | 2.97 |
| 8 | 1.35 | Sn 52% | −0.66 | 0.30 | 2.63 | 0.76 |
| 9 | 1.45 | Sn 46% | 3.25 | 2.15 | 2.18 | 2.53 |
| 10 | 1.50 | Sn 47% | 0.05 | 0.75 | 3.23 | 1.34 |
| 11 | 1.65 | Sn 49% | 1.77 | 1.24 | 2.83 | 1.95 |
| 12 | 1.73 | F 55% | −0.72 | 0.93 | 2.07 | 0.76 |
| 13 | 1.86 | F 53% | −0.19 | −0.19 | 2.02 | 0.55 |
| 14 | 1.91 | F 49% | 0.46 | 1.64 | 2.34 | 1.48 |
| 15 | 1.99 | F 64% | 2.16 | 0.66 | 1.89 | 1.57 |
| 16 | 2.04 | Sn 43% | 1.65 | 0.74 | 1.73 | 1.37 |
| 17 | 2.05 | Sn 37% | 1.03 | 0.96 | 1.73 | 1.24 |
| 18 | 2.20 | F 41% | 0.09 | 1.23 | 2.49 | 1.27 |
| 19 | 2.29 | F 45% | 3.06 | 0.60 | 2.00 | 1.89 |
| 20 | 2.33 | F 45% | 1.58 | 1.20 | 3.24 | 2.01 |
| 21 | 2.39 | F 43% | 0.76 | 1.54 | 1.12 | 1.14 |
| 22 | 2.49 | K 39% | −0.54 | 0.53 | 2.67 | 0.89 |
| 23 | 2.62 | K 40% | 1.13 | 0.85 | 1.27 | 1.08 |
| 24 | 2.63 | K 40% | 0.87 | 1.82 | −0.06 | 0.88 |
| 25 | 2.70 | F 42% | 0.71 | 1.96 | 0.93 | 1.20 |
| 26 | 2.76 | K 46% | 0.97 | 1.58 | 1.39 | 1.31 |
| 27 | 2.81 | K 43% | 0.38 | 0.84 | 1.41 | 0.88 |
| 28 | 2.86 | K 41% | 0.67 | 1.62 | 0.76 | 1.01 |
| 29 | 2.98 | F 71% | −1.55 | −0.43 | 1.79 | −0.07 |
| 30 | 3.02 | K 40% | 1.35 | 1.06 | 1.82 | 1.41 |
| 31 | 3.03 | K 49% | 1.35 | 1.06 | 1.82 | 1.41 |
| 32 | 3.05 | F 43% | 1.00 | 1.29 | 1.16 | 1.15 |
| 33 | 3.14 | K 53% | 1.20 | 1.67 | 1.45 | 1.44 |
| 34 | 3.21 | K 50% | 0.61 | 1.11 | 1.27 | 1.00 |
| 35 | 3.27 | K 38% | 0.91 | 1.36 | 1.00 | 1.09 |
| 36 | 3.28 | K 58% | 0.89 | 1.73 | 1.51 | 1.37 |
| 37 | 3.34 | K 57% | 0.43 | 1.31 | 1.38 | 1.04 |
| 38 | 3.35 | K 55% | −0.45 | 1.09 | 1.31 | 0.65 |
| 39 | 3.40 | F 48% | 1.26 | 1.69 | 0.81 | 1.25 |
| 40 | 3.52 | F 44% | 1.14 | 2.09 | 1.58 | 1.60 |
| 41 | 3.53 | F 43% | 1.21 | 1.97 | 1.87 | 1.68 |
| 42 | 3.55 | K 55% | 0.84 | 1.30 | 1.07 | 1.07 |
| 43 | 3.56 | K 57% | 0.38 | 2.03 | 0.84 | 1.08 |
| 44 | 3.67 | K 69% | 1.02 | 1.78 | 1.00 | 1.27 |
| 45 | 3.68 | K 56% | 1.07 | 1.63 | 1.57 | 1.43 |
| 46 | 3.72 | K 57% | 1.12 | 1.76 | 1.91 | 1.60 |
| 47 | 3.76 | K 64% | 1.87 | 1.78 | 1.32 | 1.66 |
| 48 | 3.80 | F 40% | 0.89 | 1.36 | 0.81 | 1.02 |
| 49 | 3.85 | K 59% | 1.56 | 1.44 | 1.67 | 1.56 |
| 50 | 3.89 | K 56% | 0.86 | 1.82 | 1.33 | 1.34 |
| 51 | 3.92 | K 63% | 0.82 | 1.83 | 2.01 | 1.55 |
| 52 | 3.98 | K 58% | 1.18 | 1.27 | 1.60 | 1.35 |
| 53 | 4.00 | K 44% | 0.98 | 1.53 | 1.35 | 1.29 |
| 54 | 4.08 | K 50% | 1.26 | 1.62 | 1.01 | 1.30 |
| 55 | 4.13 | K 46% | 1.35 | 1.77 | 1.01 | 1.38 |
| 56 | 4.20 | K 59% | 1.12 | 1.60 | 1.34 | 1.35 |
| 57 | 4.24 | K 58% | 1.25 | 1.65 | 1.19 | 1.37 |
| 58 | 4.26 | K 45% | 0.24 | 1.45 | 1.42 | 1.04 |
| 59 | 4.30 | K 67% | 1.64 | 1.69 | 1.03 | 1.45 |
| 60 | 4.33 | K 51% | 1.20 | 1.68 | 1.26 | 1.38 |
| 61 | 4.39 | K 60% | 1.57 | 1.18 | 0.84 | 1.19 |
| 62 | 4.44 | F 44% | 1.75 | 0.84 | 1.80 | 1.46 |
| 63 | 4.45 | K 50% | 0.88 | 1.53 | 1.09 | 1.17 |
| 64 | 4.49 | K 60% | 1.36 | 1.78 | 0.84 | 1.33 |
| 65 | 4.53 | K 58% | 1.12 | 1.49 | 0.95 | 1.19 |
| 66 | 4.54 | K 58% | 1.38 | 1.89 | 0.84 | 1.37 |
| 67 | 4.61 | K 53% | 0.26 | 1.34 | 1.60 | 1.07 |
| 68 | 4.66 | K 57% | 0.73 | 1.68 | 1.22 | 1.21 |
| 69 | 4.69 | K 55% | 1.34 | 1.08 | 1.58 | 1.33 |
| 70 | 4.76 | K 48% | 1.28 | 0.94 | 1.11 | 1.11 |
| 71 | 4.82 | F 58% | 0.47 | 1.67 | 1.04 | 1.06 |
| 72 | 4.84 | K 46% | 1.09 | 1.45 | 1.44 | 1.33 |
| 73 | 4.95 | F 65% | 0.80 | 1.76 | 1.22 | 1.26 |
| 74 | 4.99 | F 50% | 0.97 | 1.29 | 1.46 | 1.24 |
| 75 | 5.05 | F 73% | 1.17 | 1.73 | 0.67 | 1.19 |
| 76 | 5.09 | F 83% | 1.23 | 0.74 | 0.86 | 0.95 |
| 77 | 5.13 | F 63% | 0.48 | 1.67 | 0.99 | 1.05 |
| 78 | 5.16 | F 72% | 1.19 | 1.47 | 0.97 | 1.21 |
| 79 | 5.19 | F 57% | 0.79 | 1.43 | 1.68 | 1.30 |
| 80 | 5.23 | K 52% | 1.61 | 1.21 | 1.18 | 1.33 |
| 81 | 5.30 | F 53% | 0.91 | 1.59 | 1.16 | 1.22 |
| 82 | 5.38 | F 64% | 0.90 | 1.71 | 0.87 | 1.16 |
| 83 | 5.42 | F 65% | 1.41 | 1.11 | 1.69 | 1.40 |
| 84 | 5.47 | F 65% | 1.12 | 1.44 | 1.18 | 1.24 |
| 85 | 5.49 | F 67% | 0.90 | 1.38 | 0.70 | 0.99 |
| 86 | 5.50 | F 55% | 1.10 | 1.33 | 1.01 | 1.15 |
| 87 | 5.57 | F 63% | 1.19 | 1.10 | 0.61 | 0.97 |
| 88 | 5.65 | F 64% | 0.54 | 1.16 | 0.85 | 0.85 |
| 89 | 5.71 | F 66% | 0.70 | 1.41 | 0.86 | 0.99 |
| 90 | 5.76 | F 75% | 1.19 | 1.09 | 0.45 | 0.91 |
| 91 | 5.80 | F 67% | 0.75 | 1.03 | 0.77 | 0.85 |
| 92 | 5.89 | F 82% | 0.73 | 0.78 | 0.72 | 0.75 |
| 93 | 5.90 | F 79% | 0.49 | 1.28 | 0.70 | 0.82 |
| 94 | 5.95 | F 85% | 1.08 | 1.29 | 0.54 | 0.97 |
| 95 | 5.99 | F 85% | 1.07 | 1.17 | 0.37 | 0.87 |
| 96 | 6.03 | F 82% | 0.09 | 1.98 | 0.74 | 0.94 |
| 97 | 6.17 | F 84% | 0.74 | 0.76 | 0.63 | 0.71 |
| 98 | 6.18 | F 82% | 0.76 | 1.03 | 0.62 | 0.80 |
| 99 | 6.22 | F 81% | 0.49 | 0.98 | 0.97 | 0.81 |
| 100 | 6.25 | F 77% | 0.76 | 1.07 | 1.19 | 1.01 |
| 101 | 6.33 | F 83% | 0.38 | 1.54 | 0.78 | 0.90 |
| 102 | 6.34 | F 79% | 0.59 | 1.36 | 0.78 | 0.91 |
| 103 | 6.35 | F 77% | 0.46 | 2.05 | 0.22 | 0.91 |
| 104 | 6.39 | F 82% | 1.19 | 0.85 | 0.69 | 0.91 |
| 105 | 6.44 | F 90% | 1.06 | 0.57 | 0.65 | 0.76 |
| 106 | 6.50 | F 82% | 0.78 | 1.00 | 0.64 | 0.81 |
| 107 | 6.54 | F 79% | 0.53 | 1.21 | 0.74 | 0.83 |
| 108 | 6.59 | F 77% | 0.53 | 1.71 | 0.20 | 0.81 |
| 109 | 6.64 | F 76% | 0.99 | 0.85 | 0.31 | 0.72 |
| 110 | 6.69 | F 71% | 0.72 | 0.67 | 1.28 | 0.89 |
| 111 | 6.86 | F 78% | 0.84 | 0.74 | 0.93 | 0.84 |
| 112 | 7.02 | F 81% | 0.91 | 0.57 | 0.71 | 0.73 |
| 113 | 7.05 | F 78% | 0.93 | 0.56 | 0.73 | 0.74 |
| 114 | 7.17 | F 85% | 1.30 | 0.74 | 0.56 | 0.87 |
| 115 | 7.21 | F 89% | 0.21 | 1.09 | 1.39 | 0.90 |
| 116 | 7.33 | F 77% | 0.91 | 0.94 | 1.02 | 0.96 |
| 117 | 7.44 | F 87% | 0.86 | 0.66 | 1.22 | 0.92 |
| 118 | 7.57 | F 86% | 0.52 | 1.29 | 1.01 | 0.94 |
| 119 | 7.63 | F 78% | 0.65 | 0.43 | 1.08 | 0.72 |
| 120 | 7.67 | F 77% | 0.67 | 0.93 | 1.03 | 0.88 |
| 121 | 7.90 | F 90% | 1.14 | 0.90 | 0.73 | 0.92 |
| 122 | 8.06 | F 80% | 0.90 | 0.70 | 1.44 | 1.01 |
| 123 | 8.10 | F 82% | 0.63 | 0.73 | 0.42 | 0.59 |
| 124 | 8.19 | F 82% | 0.44 | 0.16 | 0.79 | 0.47 |
| 125 | 8.20 | F 74% | 0.66 | 0.45 | 0.29 | 0.47 |
| 126 | 8.23 | F 86% | 1.18 | 0.52 | 0.28 | 0.66 |
| 127 | 8.26 | F 69% | 1.60 | 0.25 | 0.23 | 0.69 |
| 128 | 8.36 | F 88% | 0.85 | 0.73 | 1.44 | 1.01 |
| 129 | 8.48 | F 89% | 0.26 | 0.91 | 1.24 | 0.80 |
| 130 | 8.53 | F 87% | 0.73 | 0.55 | 0.61 | 0.63 |
| 131 | 8.69 | F 86% | 0.88 | 0.69 | 0.49 | 0.69 |
| 132 | 8.74 | F 97% | 0.79 | 0.76 | 0.33 | 0.63 |
| 133 | 8.89 | F 90% | 0.32 | 0.61 | 1.09 | 0.67 |
| 134 | 8.99 | F 64% | 1.91 | 0.29 | 0.13 | 0.77 |
| 135 | 9.15 | F 86% | 0.42 | 0.95 | 0.64 | 0.67 |
| 136 | 9.49 | F 92% | −0.04 | 0.68 | 0.72 | 0.45 |
| 137 | 9.53 | F 97% | 2.95 | 3.59 | 0.53 | 2.36 |
| 138 | 9.71 | F 93% | 0.44 | 0.86 | 0.77 | 0.69 |
| 139 | 9.86 | F 83% | 0.60 | 0.47 | 0.98 | 0.68 |
| 140 | 10.00 | F 76% | 0.35 | 1.67 | 0.56 | 0.86 |
| 141 | 10.02 | F 91% | 0.62 | 0.91 | 1.30 | 0.94 |
| 142 | 10.25 | F 43% | 0.72 | 2.00 | 0.12 | 0.95 |
| 143 | 10.29 | F 75% | 0.89 | 0.40 | 0.83 | 0.70 |
| 144 | 10.51 | F 63% | 0.57 | 1.68 | 0.29 | 0.85 |
| 145 | 10.69 | F 48% | 0.47 | 2.45 | −0.02 | 0.97 |
| 146 | 10.77 | F 67% | 0.49 | 0.62 | 0.40 | 0.50 |
| 147 | 10.90 | F 54% | 0.10 | 1.90 | 0.06 | 0.69 |
| 148 | 10.99 | F 81% | −0.02 | 0.29 | 0.80 | 0.36 |
| 149 | 11.23 | F 80% | 0.00 | 0.34 | 0.78 | 0.37 |
| 150 | 11.47 | F 62% | 1.21 | 0.30 | 0.47 | 0.66 |
| 151 | 11.52 | F 77% | 0.27 | 0.34 | 1.04 | 0.55 |
| 152 | 11.78 | F 63% | 0.44 | 0.57 | 0.46 | 0.49 |
| 153 | 11.84 | F 65% | 0.53 | 0.95 | 0.52 | 0.67 |
| 154 | 12.40 | F 81% | −0.58 | 0.20 | 0.15 | −0.08 |
| 155 | 12.49 | F 60% | 1.07 | 0.54 | −0.27 | 0.45 |
| 156 | 12.55 | F 67% | 0.59 | 0.61 | 0.23 | 0.48 |
| 157 | 12.70 | F 68% | 0.50 | 0.98 | 0.27 | 0.58 |
| 158 | 12.76 | F 74% | 0.60 | 4.89 | 0.07 | 1.85 |
| 159 | 12.79 | F 81% | 0.31 | 2.86 | −0.05 | 1.04 |
| 160 | 12.88 | F 64% | 0.72 | 0.89 | 0.34 | 0.65 |
| 161 | 13.13 | F 73% | 1.81 | 3.42 | −0.05 | 1.73 |
| 162 | 13.16 | F 75% | −0.07 | 2.03 | −0.22 | 0.58 |
| 163 | 13.37 | F 69% | 4.18 | 1.28 | 0.19 | 1.88 |
| 164 | 13.55 | F 86% | 5.85 | 0.70 | 0.13 | 2.23 |
| 165 | 13.60 | F 65% | −0.13 | 1.03 | 0.65 | 0.52 |
| 166 | 13.74 | F 70% | 2.89 | 1.26 | 0.34 | 1.50 |
| 167 | 13.88 | F 68% | 1.07 | 1.24 | 0.39 | 0.90 |
| 168 | 14.07 | F 80% | 0.18 | 0.72 | 0.20 | 0.37 |
| 169 | 14.13 | F 86% | 2.21 | 0.94 | 0.43 | 1.19 |
| 170 | 14.26 | F 78% | −0.07 | 1.00 | 0.04 | 0.32 |
| 171 | 14.34 | F 73% | 0.12 | 1.39 | 0.03 | 0.51 |
| 172 | 14.53 | F 68% | 0.24 | 1.76 | 0.16 | 0.72 |
| 173 | 14.71 | F 60% | 3.98 | 0.18 | 0.25 | 1.47 |
| 174 | 14.81 | F 68% | 2.09 | 0.22 | 0.26 | 0.86 |
| 175 | 14.97 | F 87% | 1.19 | 0.81 | 0.28 | 0.76 |
| 176 | 15.17 | F 87% | 0.20 | 0.63 | 0.33 | 0.39 |
| 177 | 15.28 | F 72% | 0.53 | 0.16 | 0.72 | 0.47 |
| 178 | 15.64 | F 90% | 1.59 | 1.07 | 0.33 | 1.00 |
| 179 | 15.84 | F 92% | 1.35 | 0.81 | 0.51 | 0.89 |
| 180 | 16.46 | F 74% | −0.67 | 0.04 | 1.35 | 0.24 |

Over the whole mesh, with the branches numbered by frequency at each wave vector:

| Branch | Range (THz) | Mean γ | Its standard deviation | Heat capacity at 300 K (k) | Mostly |
| --- | --- | --- | --- | --- | --- |
| 1 | 0.25 to 0.93 | 6.68 | 2.97 | 0.999 | Sn 54% |
| 2 | 0.28 to 1.01 | 4.35 | 2.02 | 0.998 | Sn 58% |
| 3 | 0.52 to 1.12 | 3.66 | 1.18 | 0.998 | Sn 57% |
| 4 | 0.86 to 1.17 | 3.08 | 1.39 | 0.997 | Sn 60% |
| 5 | 1.00 to 1.30 | 3.30 | 1.15 | 0.997 | Sn 53% |
| 6 | 1.07 to 1.44 | 2.89 | 0.74 | 0.996 | Sn 54% |
| 7 | 1.20 to 1.54 | 2.31 | 0.64 | 0.996 | Sn 48% |
| 8 | 1.27 to 1.60 | 1.95 | 0.51 | 0.995 | Sn 46% |
| 9 | 1.39 to 1.74 | 1.71 | 0.47 | 0.995 | Sn 40% |
| 10 | 1.52 to 1.79 | 1.79 | 0.43 | 0.994 | Sn 40% |
| 11 | 1.62 to 1.95 | 1.62 | 0.43 | 0.993 | F 40% |
| 12 | 1.71 to 2.03 | 1.26 | 0.40 | 0.993 | F 43% |
| 13 | 1.87 to 2.10 | 1.36 | 0.37 | 0.992 | F 46% |
| 14 | 1.91 to 2.16 | 1.51 | 0.37 | 0.991 | F 43% |
| 15 | 1.96 to 2.22 | 1.63 | 0.32 | 0.991 | F 44% |
| 16 | 2.03 to 2.29 | 1.56 | 0.33 | 0.990 | F 44% |
| 17 | 2.09 to 2.37 | 1.56 | 0.24 | 0.989 | F 43% |
| 18 | 2.20 to 2.44 | 1.20 | 0.33 | 0.989 | F 43% |
| 19 | 2.25 to 2.50 | 1.27 | 0.36 | 0.988 | F 43% |
| 20 | 2.30 to 2.55 | 1.27 | 0.31 | 0.987 | F 41% |
| 21 | 2.40 to 2.62 | 1.21 | 0.25 | 0.986 | F 40% |
| 22 | 2.47 to 2.68 | 1.17 | 0.21 | 0.986 | F 38% |
| 23 | 2.57 to 2.74 | 1.17 | 0.18 | 0.985 | F 40% |
| 24 | 2.63 to 2.78 | 1.15 | 0.21 | 0.984 | K 39% |
| 25 | 2.69 to 2.83 | 1.17 | 0.19 | 0.984 | K 41% |
| 26 | 2.74 to 2.88 | 1.15 | 0.17 | 0.983 | K 42% |
| 27 | 2.80 to 2.94 | 1.18 | 0.22 | 0.983 | K 41% |
| 28 | 2.87 to 3.01 | 1.16 | 0.20 | 0.982 | K 42% |
| 29 | 2.93 to 3.06 | 1.31 | 0.19 | 0.981 | K 44% |
| 30 | 3.00 to 3.10 | 1.30 | 0.22 | 0.980 | K 44% |
| 31 | 3.03 to 3.18 | 1.23 | 0.21 | 0.980 | K 44% |
| 32 | 3.06 to 3.21 | 1.15 | 0.20 | 0.979 | K 47% |
| 33 | 3.13 to 3.24 | 1.16 | 0.22 | 0.979 | K 44% |
| 34 | 3.18 to 3.31 | 1.22 | 0.21 | 0.978 | K 46% |
| 35 | 3.23 to 3.35 | 1.22 | 0.20 | 0.977 | K 48% |
| 36 | 3.26 to 3.42 | 1.20 | 0.16 | 0.976 | K 49% |
| 37 | 3.33 to 3.46 | 1.18 | 0.17 | 0.976 | K 48% |
| 38 | 3.37 to 3.53 | 1.20 | 0.17 | 0.975 | K 46% |
| 39 | 3.42 to 3.57 | 1.30 | 0.14 | 0.974 | K 46% |
| 40 | 3.47 to 3.60 | 1.28 | 0.16 | 0.974 | K 47% |
| 41 | 3.52 to 3.64 | 1.34 | 0.18 | 0.973 | K 48% |
| 42 | 3.56 to 3.70 | 1.29 | 0.19 | 0.973 | K 48% |
| 43 | 3.60 to 3.72 | 1.29 | 0.14 | 0.972 | K 48% |
| 44 | 3.64 to 3.76 | 1.27 | 0.15 | 0.971 | K 50% |
| 45 | 3.66 to 3.79 | 1.28 | 0.16 | 0.971 | K 51% |
| 46 | 3.73 to 3.84 | 1.29 | 0.16 | 0.970 | K 51% |
| 47 | 3.75 to 3.86 | 1.34 | 0.16 | 0.970 | K 51% |
| 48 | 3.79 to 3.90 | 1.33 | 0.15 | 0.969 | K 52% |
| 49 | 3.85 to 3.93 | 1.35 | 0.13 | 0.968 | K 52% |
| 50 | 3.88 to 3.98 | 1.31 | 0.15 | 0.968 | K 52% |
| 51 | 3.92 to 4.02 | 1.35 | 0.13 | 0.967 | K 53% |
| 52 | 3.96 to 4.06 | 1.33 | 0.13 | 0.966 | K 52% |
| 53 | 4.00 to 4.11 | 1.31 | 0.10 | 0.966 | K 51% |
| 54 | 4.06 to 4.16 | 1.30 | 0.14 | 0.965 | K 51% |
| 55 | 4.11 to 4.18 | 1.28 | 0.13 | 0.964 | K 50% |
| 56 | 4.15 to 4.22 | 1.27 | 0.13 | 0.964 | K 51% |
| 57 | 4.18 to 4.27 | 1.29 | 0.11 | 0.963 | K 49% |
| 58 | 4.22 to 4.30 | 1.29 | 0.12 | 0.962 | K 50% |
| 59 | 4.25 to 4.35 | 1.29 | 0.10 | 0.961 | K 51% |
| 60 | 4.30 to 4.38 | 1.27 | 0.13 | 0.961 | K 51% |
| 61 | 4.32 to 4.41 | 1.29 | 0.09 | 0.960 | K 51% |
| 62 | 4.36 to 4.46 | 1.30 | 0.11 | 0.959 | K 48% |
| 63 | 4.40 to 4.48 | 1.31 | 0.10 | 0.959 | K 48% |
| 64 | 4.45 to 4.52 | 1.30 | 0.10 | 0.958 | K 48% |
| 65 | 4.47 to 4.56 | 1.29 | 0.14 | 0.958 | K 46% |
| 66 | 4.52 to 4.60 | 1.26 | 0.11 | 0.957 | K 47% |
| 67 | 4.55 to 4.65 | 1.25 | 0.11 | 0.956 | K 46% |
| 68 | 4.59 to 4.68 | 1.25 | 0.10 | 0.955 | K 46% |
| 69 | 4.62 to 4.73 | 1.22 | 0.10 | 0.955 | F 46% |
| 70 | 4.66 to 4.78 | 1.20 | 0.10 | 0.954 | F 47% |
| 71 | 4.69 to 4.84 | 1.21 | 0.09 | 0.953 | F 49% |
| 72 | 4.73 to 4.88 | 1.23 | 0.11 | 0.952 | F 50% |
| 73 | 4.78 to 4.95 | 1.23 | 0.13 | 0.951 | F 53% |
| 74 | 4.80 to 5.00 | 1.21 | 0.13 | 0.950 | F 53% |
| 75 | 4.86 to 5.05 | 1.25 | 0.13 | 0.949 | F 53% |
| 76 | 4.89 to 5.11 | 1.26 | 0.13 | 0.949 | F 54% |
| 77 | 4.92 to 5.15 | 1.27 | 0.14 | 0.948 | F 56% |
| 78 | 4.97 to 5.20 | 1.24 | 0.17 | 0.947 | F 55% |
| 79 | 5.03 to 5.22 | 1.18 | 0.12 | 0.946 | F 55% |
| 80 | 5.08 to 5.27 | 1.15 | 0.11 | 0.945 | F 58% |
| 81 | 5.11 to 5.33 | 1.14 | 0.12 | 0.944 | F 58% |
| 82 | 5.18 to 5.39 | 1.19 | 0.12 | 0.943 | F 60% |
| 83 | 5.21 to 5.44 | 1.21 | 0.11 | 0.942 | F 60% |
| 84 | 5.27 to 5.47 | 1.22 | 0.13 | 0.941 | F 62% |
| 85 | 5.31 to 5.52 | 1.20 | 0.17 | 0.940 | F 62% |
| 86 | 5.35 to 5.56 | 1.19 | 0.16 | 0.939 | F 64% |
| 87 | 5.44 to 5.61 | 1.15 | 0.12 | 0.938 | F 63% |
| 88 | 5.49 to 5.70 | 1.11 | 0.14 | 0.936 | F 65% |
| 89 | 5.56 to 5.75 | 1.02 | 0.09 | 0.935 | F 65% |
| 90 | 5.63 to 5.78 | 0.99 | 0.08 | 0.934 | F 67% |
| 91 | 5.66 to 5.85 | 0.96 | 0.09 | 0.933 | F 70% |
| 92 | 5.74 to 5.88 | 0.94 | 0.06 | 0.931 | F 71% |
| 93 | 5.78 to 5.95 | 0.90 | 0.08 | 0.930 | F 71% |
| 94 | 5.84 to 6.02 | 0.90 | 0.12 | 0.928 | F 73% |
| 95 | 5.93 to 6.09 | 0.90 | 0.11 | 0.927 | F 74% |
| 96 | 6.00 to 6.18 | 0.85 | 0.11 | 0.925 | F 74% |
| 97 | 6.05 to 6.23 | 0.88 | 0.10 | 0.924 | F 75% |
| 98 | 6.13 to 6.27 | 0.95 | 0.14 | 0.922 | F 78% |
| 99 | 6.19 to 6.33 | 0.88 | 0.10 | 0.921 | F 78% |
| 100 | 6.25 to 6.38 | 0.88 | 0.11 | 0.919 | F 77% |
| 101 | 6.29 to 6.44 | 0.81 | 0.09 | 0.918 | F 78% |
| 102 | 6.35 to 6.53 | 0.80 | 0.10 | 0.916 | F 76% |
| 103 | 6.39 to 6.60 | 0.76 | 0.09 | 0.915 | F 77% |
| 104 | 6.42 to 6.67 | 0.74 | 0.11 | 0.913 | F 74% |
| 105 | 6.50 to 6.75 | 0.75 | 0.07 | 0.912 | F 76% |
| 106 | 6.52 to 6.83 | 0.83 | 0.08 | 0.909 | F 78% |
| 107 | 6.55 to 6.89 | 0.82 | 0.10 | 0.907 | F 79% |
| 108 | 6.64 to 6.95 | 0.80 | 0.08 | 0.906 | F 79% |
| 109 | 6.69 to 7.03 | 0.77 | 0.07 | 0.904 | F 81% |
| 110 | 6.77 to 7.12 | 0.77 | 0.10 | 0.902 | F 81% |
| 111 | 6.88 to 7.16 | 0.79 | 0.08 | 0.900 | F 81% |
| 112 | 6.99 to 7.26 | 0.79 | 0.09 | 0.898 | F 81% |
| 113 | 7.05 to 7.33 | 0.80 | 0.10 | 0.896 | F 83% |
| 114 | 7.18 to 7.39 | 0.79 | 0.08 | 0.894 | F 83% |
| 115 | 7.23 to 7.45 | 0.82 | 0.11 | 0.892 | F 80% |
| 116 | 7.31 to 7.54 | 0.79 | 0.09 | 0.890 | F 81% |
| 117 | 7.44 to 7.60 | 0.76 | 0.10 | 0.888 | F 81% |
| 118 | 7.53 to 7.68 | 0.82 | 0.11 | 0.885 | F 82% |
| 119 | 7.61 to 7.74 | 0.78 | 0.07 | 0.883 | F 81% |
| 120 | 7.69 to 7.90 | 0.83 | 0.07 | 0.881 | F 82% |
| 121 | 7.76 to 8.00 | 0.81 | 0.10 | 0.878 | F 83% |
| 122 | 7.83 to 8.07 | 0.75 | 0.08 | 0.876 | F 83% |
| 123 | 7.88 to 8.15 | 0.71 | 0.08 | 0.874 | F 82% |
| 124 | 7.96 to 8.20 | 0.74 | 0.09 | 0.871 | F 81% |
| 125 | 8.02 to 8.26 | 0.75 | 0.09 | 0.869 | F 83% |
| 126 | 8.09 to 8.33 | 0.74 | 0.09 | 0.867 | F 83% |
| 127 | 8.21 to 8.41 | 0.79 | 0.09 | 0.864 | F 84% |
| 128 | 8.31 to 8.50 | 0.77 | 0.08 | 0.862 | F 86% |
| 129 | 8.40 to 8.57 | 0.70 | 0.10 | 0.859 | F 84% |
| 130 | 8.49 to 8.70 | 0.78 | 0.11 | 0.856 | F 88% |
| 131 | 8.60 to 8.81 | 0.73 | 0.09 | 0.853 | F 86% |
| 132 | 8.71 to 8.93 | 0.65 | 0.06 | 0.849 | F 81% |
| 133 | 8.87 to 9.20 | 0.55 | 0.05 | 0.843 | F 82% |
| 134 | 8.99 to 9.26 | 0.57 | 0.07 | 0.839 | F 79% |
| 135 | 9.16 to 9.50 | 0.53 | 0.07 | 0.832 | F 85% |
| 136 | 9.48 to 9.62 | 0.67 | 0.14 | 0.827 | F 87% |
| 137 | 9.56 to 9.72 | 0.74 | 0.50 | 0.823 | F 85% |
| 138 | 9.62 to 9.79 | 0.53 | 0.29 | 0.820 | F 84% |
| 139 | 9.71 to 10.02 | 0.73 | 0.27 | 0.816 | F 83% |
| 140 | 9.87 to 10.15 | 0.94 | 0.23 | 0.812 | F 81% |
| 141 | 9.96 to 10.32 | 0.96 | 0.18 | 0.808 | F 80% |
| 142 | 10.18 to 10.44 | 0.87 | 0.13 | 0.803 | F 71% |
| 143 | 10.31 to 10.55 | 0.97 | 0.18 | 0.798 | F 70% |
| 144 | 10.41 to 10.66 | 0.87 | 0.16 | 0.794 | F 67% |
| 145 | 10.55 to 10.84 | 0.98 | 0.21 | 0.789 | F 61% |
| 146 | 10.67 to 10.95 | 0.88 | 0.29 | 0.785 | F 71% |
| 147 | 10.80 to 11.03 | 0.80 | 0.19 | 0.781 | F 67% |
| 148 | 10.90 to 11.12 | 0.77 | 0.27 | 0.777 | F 73% |
| 149 | 11.03 to 11.32 | 0.55 | 0.20 | 0.771 | F 73% |
| 150 | 11.13 to 11.50 | 0.73 | 0.17 | 0.767 | F 71% |
| 151 | 11.23 to 11.60 | 0.80 | 0.30 | 0.764 | F 73% |
| 152 | 11.30 to 11.77 | 0.78 | 0.26 | 0.759 | F 72% |
| 153 | 11.44 to 11.84 | 0.77 | 0.15 | 0.756 | F 72% |
| 154 | 11.55 to 12.40 | 1.04 | 0.40 | 0.747 | F 71% |
| 155 | 11.70 to 12.52 | 0.94 | 0.43 | 0.742 | F 75% |
| 156 | 11.78 to 12.64 | 1.02 | 0.30 | 0.736 | F 73% |
| 157 | 11.99 to 12.73 | 0.75 | 0.37 | 0.730 | F 70% |
| 158 | 12.07 to 12.77 | 0.97 | 0.73 | 0.724 | F 75% |
| 159 | 12.40 to 12.87 | 0.91 | 0.83 | 0.719 | F 78% |
| 160 | 12.48 to 12.91 | 0.58 | 0.63 | 0.715 | F 77% |
| 161 | 12.69 to 13.14 | 0.74 | 0.63 | 0.708 | F 71% |
| 162 | 12.92 to 13.32 | 0.73 | 0.47 | 0.702 | F 72% |
| 163 | 13.01 to 13.42 | 0.97 | 0.55 | 0.698 | F 69% |
| 164 | 13.12 to 13.54 | 1.08 | 0.64 | 0.694 | F 68% |
| 165 | 13.37 to 13.66 | 0.86 | 0.44 | 0.689 | F 60% |
| 166 | 13.49 to 13.84 | 0.84 | 0.40 | 0.683 | F 64% |
| 167 | 13.90 to 14.02 | 0.19 | 0.30 | 0.671 | F 78% |
| 168 | 14.03 to 14.24 | 0.48 | 0.18 | 0.664 | F 74% |
| 169 | 14.17 to 14.50 | 0.48 | 0.34 | 0.654 | F 82% |
| 170 | 14.26 to 14.87 | 0.82 | 0.30 | 0.647 | F 79% |
| 171 | 14.36 to 14.98 | 1.05 | 0.39 | 0.642 | F 71% |
| 172 | 14.57 to 15.07 | 0.93 | 0.37 | 0.637 | F 74% |
| 173 | 14.69 to 15.26 | 0.96 | 0.22 | 0.628 | F 79% |
| 174 | 14.92 to 15.48 | 0.94 | 0.22 | 0.624 | F 78% |
| 175 | 14.97 to 15.68 | 0.80 | 0.34 | 0.617 | F 79% |
| 176 | 15.18 to 15.80 | 0.63 | 0.28 | 0.611 | F 81% |
| 177 | 15.32 to 16.11 | 1.08 | 0.16 | 0.602 | F 83% |
| 178 | 15.66 to 16.29 | 1.06 | 0.06 | 0.595 | F 81% |
| 179 | 15.86 to 16.54 | 0.76 | 0.20 | 0.583 | F 74% |
| 180 | 16.46 to 16.94 | 0.73 | 0.35 | 0.571 | F 67% |

#### Expansion to first order

Warming at a fixed cell builds up a thermal pressure, positive in compression, whose slope with temperature is Σ c·γᵢ/V over the modes, where c is a mode's heat capacity. Letting the cell yield turns that into α = S·Σ c·γ/V. At 300 K, Cv = 2.6617 k per atom and V = 15.476 Å³ per atom, so Cv/V = 2.3747 MPa/K.

| Direction | γ, weighted by heat capacity | Thermal pressure's slope (MPa/K) | α (10⁻⁶/K) |
| --- | --- | --- | --- |
| xx | 1.099 | 2.609 | 16.25 |
| yy | 1.260 | 2.991 | 20.06 |
| zz | 1.154 | 2.741 | 44.54 |
| yz | 0.079 | 0.189 | −6.15 |
| xz | 0.105 | 0.250 | 1.91 |
| xy | −0.069 | −0.163 | −9.49 |

The first three add up to a volume coefficient of 80.9×10⁻⁶/K, and the shears are engineering strains. The tensor's principal values are 13.0, 22.8, 45.0×10⁻⁶/K. Zero-point motion alone swells the static cell by 1.07% in volume. The heat capacity at constant pressure adds T·V·α·C·α, which is 0.0758 k per atom at 300 K.

| T (K) | γ = αBV/Cv | α along a (10⁻⁶/K) | along b | along c | α volume | Volume over the static one (%) | Cp (J/(K mol of atoms)) |
| --- | --- | --- | --- | --- | --- | --- | --- |
| 30 | 2.597 | 5.38 | −0.88 | 14.15 | 20.49 | 1.099 | 2.433 |
| 40 | 2.097 | 6.33 | 0.59 | 18.60 | 27.64 | 1.123 | 4.066 |
| 50 | 1.827 | 7.12 | 2.40 | 22.40 | 34.21 | 1.154 | 5.778 |
| 75 | 1.511 | 8.82 | 6.66 | 29.50 | 47.46 | 1.257 | 9.714 |
| 100 | 1.367 | 10.27 | 9.98 | 34.01 | 56.76 | 1.388 | 12.870 |
| 125 | 1.285 | 11.54 | 12.53 | 36.88 | 63.39 | 1.538 | 15.333 |
| 150 | 1.233 | 12.64 | 14.50 | 38.74 | 68.26 | 1.703 | 17.251 |
| 200 | 1.173 | 14.33 | 17.20 | 40.85 | 74.66 | 2.062 | 19.931 |
| 250 | 1.142 | 15.48 | 18.86 | 41.92 | 78.46 | 2.446 | 21.629 |
| 300 | 1.124 | 16.25 | 19.92 | 42.52 | 80.85 | 2.844 | 22.761 |
| 350 | 1.112 | 16.79 | 20.62 | 42.89 | 82.43 | 3.253 | 23.559 |
| 400 | 1.105 | 17.16 | 21.11 | 43.14 | 83.52 | 3.668 | 24.151 |
| 450 | 1.099 | 17.44 | 21.46 | 43.31 | 84.30 | 4.087 | 24.612 |
| 500 | 1.095 | 17.64 | 21.71 | 43.43 | 84.87 | 4.510 | 24.985 |
| 600 | 1.090 | 17.92 | 22.06 | 43.59 | 85.64 | 5.363 | 25.570 |

Under 30 K the mesh is too coarse for the few modes that count. By 700 K the strain from warming has passed 1.7% in the mean or 3% in one direction, and a theory of first order gives no value.

#### The quasi-harmonic approximation over volume

At each of these volumes the cell's shape and the atoms were relaxed in the static potential, and the phonons were calculated again. Energies are in meV per atom, the static one being measured from the static minimum.

| Change (%) | Volume (Å³/atom) | Static energy | Static pressure (GPa) | Lowest mode (THz) | Mean (THz) | Phonons' free energy at 0 K | 300 K | 600 K | 900 K | In the fit |
| --- | --- | --- | --- | --- | --- | --- | --- | --- | --- | --- |
| −3.5 | 14.934 | 2.18 | 1.351 | 0.27 | 6.997 | 43.41 | −0.47 | −116.30 | −271.02 | yes |
| −2.0 | 15.166 | 0.68 | 0.726 | 0.27 | 6.902 | 42.82 | −1.88 | −118.92 | −274.89 | yes |
| −1.0 | 15.321 | 0.17 | 0.346 | 0.25 | 6.840 | 42.43 | −2.85 | −120.74 | −277.59 | yes |
| 0.0 | 15.476 | 0.00 | 0.000 | 0.24 | 6.783 | 42.08 | −3.76 | −122.45 | −280.13 | yes |
| 1.0 | 15.630 | 0.15 | −0.311 | 0.22 | 6.730 | 41.75 | −4.69 | −124.21 | −282.74 | yes |
| 2.0 | 15.785 | 0.58 | −0.551 | 0.21 | 6.687 | 41.48 | −5.45 | −125.66 | −284.89 | yes |
| 3.5 | 16.017 | 1.59 | −0.849 | 0.19 | 6.625 | 41.10 | −6.51 | −127.69 | −287.91 | yes |
| 5.0 | 16.249 | 3.02 | −1.122 | 0.20 | 6.564 | 40.72 | −7.63 | −129.84 | −291.11 | yes |
| 7.0 | 16.559 | 5.53 | −1.470 | 0.20 | 6.485 | 40.23 | −9.00 | −132.44 | −294.97 | yes |
| 9.5 | 16.946 | 9.55 | −1.846 | 0.17 | 6.396 | 39.68 | −10.73 | −135.77 | −299.92 | yes |

The static energy is fitted by a third-order Birch–Murnaghan curve, which gives the calculated pressures within 0.09 GPa, and the phonons' free energy by a parabola, which misses it at 300 K by at most 0.116 meV per atom. Their sum F is least at the equilibrium volume. There B = V·∂²F/∂V², α = (∂s/∂V)/B with s the entropy, and Cp = Cv + T·V·B·α².

| T (K) | Volume (Å³/atom) | B (GPa) | α volume (10⁻⁶/K) | The same to first order | Cp (J/(K mol of atoms)) |
| --- | --- | --- | --- | --- | --- |
| 0 | 15.6612 | 29.1 | 0.0 | 0.0 | 0.000 |
| 50 | 15.6732 | 28.9 | 34.7 | 34.2 | 5.899 |
| 75 | 15.6898 | 28.7 | 50.3 | 47.5 | 9.850 |
| 100 | 15.7120 | 28.4 | 61.2 | 56.8 | 13.004 |
| 125 | 15.7376 | 28.1 | 69.0 | 63.4 | 15.462 |
| 150 | 15.7658 | 27.7 | 74.7 | 68.3 | 17.373 |
| 200 | 15.8281 | 27.0 | 82.6 | 74.7 | 20.039 |
| 250 | 15.8960 | 26.3 | 87.6 | 78.5 | 21.720 |
| 300 | 15.9675 | 25.6 | 91.2 | 80.9 | 22.836 |
| 350 | 16.0414 | 24.9 | 93.9 | 82.4 | 23.618 |
| 400 | 16.1178 | 24.2 | 96.1 | 83.5 | 24.194 |
| 450 | 16.1963 | 23.6 | 97.8 | 84.3 | 24.638 |
| 500 | 16.2763 | 22.9 | 99.3 | 84.9 | 24.993 |
| 600 | 16.4402 | 21.8 | 101.4 | 85.6 | 25.533 |
| 700 | 16.6092 | 20.7 | 102.8 | none | 25.929 |
| 800 | 16.7817 | 19.7 | 103.4 | none | 26.231 |

By 900 K the least free energy has left the volumes in the fit, and no value is given.

#### Error bars

The first-order calculation was repeated with a supercell of 1260 atoms, a mesh of 6×6×4 and strains of ±1.0%. Its lowest mode is 0.11i THz. At 300 K the two runs give the following.

| Run | α along a (10⁻⁶/K) | along b | along c | α volume | γ = αBV/Cv | Static B (GPa) | Cp (J/(K mol of atoms)) | Entropy (J/(K mol of atoms)) |
| --- | --- | --- | --- | --- | --- | --- | --- | --- |
| Main | 16.25 | 19.92 | 42.52 | 80.85 | 1.12 | 33.00 | 22.76 | 29.27 |
| Repeated | 16.31 | 19.10 | 43.34 | 81.43 | 1.13 | 32.83 | 22.76 | 29.28 |

The fit over volume was repeated without an outer volume.

| Fit | B (GPa) | α volume (10⁻⁶/K) |
| --- | --- | --- |
| All volumes | 25.60 | 91.23 |
| Without the smallest | 25.08 | 92.90 |
| Without the largest | 25.45 | 90.39 |

| Value | Source | Arithmetic | Change |
| --- | --- | --- | --- |
| Volume expansion, first order (10⁻⁶/K) | supercell, mesh and strain | 81.43 − 80.85 | 0.58 |
| Volume expansion, first order (10⁻⁶/K) | the two theories | 91.23 − 80.85 | 10.38 |
| Volume expansion, quasi-harmonic over volume (10⁻⁶/K) | the two theories | 80.85 − 91.23 | −10.38 |
| Volume expansion, quasi-harmonic over volume (10⁻⁶/K) | the fit's range | 92.90 − 91.23 | 1.67 |
| Grüneisen parameter, αBV/Cv | supercell, mesh and strain | 1.13 − 1.12 | 0.01 |
| Grüneisen parameter, αBV/Cv | the two theories | 10.38 × 0.0139, which is BV/Cv in 10⁶ K | 0.14 |
| Cp (J/(K mol of atoms)) | supercell, mesh and strain | 22.76 − 22.76 | 0.00 |
| Cp (J/(K mol of atoms)) | the expansion's bar | 2 × 10.40/80.85 × 0.63, which is Cp − Cv | 0.16 |
| Vibrational entropy (J/(K mol of atoms)) | supercell, mesh and strain | 29.28 − 29.27 | 0.01 |
| Static bulk modulus (GPa) | supercell, mesh and strain | 32.83 − 33.00 | −0.17 |
| Bulk modulus, quasi-harmonic over volume (GPa) | the fit's range | 25.08 − 25.60 | −0.52 |

A value's bar is the root of the sum of the squares of its changes, and at least one in the last place that is printed.

### Ordering F1-10

The ordering (P1, 60 atoms) was taken from DFT and relaxed again in the learned potential, since phonons need a structure at rest in the forces that are used. Its volume went from 15.345 to 15.474 Å³ per atom, a change of 0.8%, and the furthest that an atom moved within the cell was 0.201 Å. The conventional cell is then a = 8.004, b = 8.073 and c = 14.915 Å, with α = 86.3°, β = 74.9° and γ = 89.1°.

The force constants come from moving each of the 60 atoms of the primitive cell by ±0.02 Å along three axes, in a supercell of 2940 atoms whose shortest repeat is 37.5 Å. On a mesh of 8×8×4 wave vectors, which avoids Γ, the frequencies reach 16.84 THz and average 6.77 THz. The lowest is 0.25 THz, so none is imaginary.

The mesh's modes are spread as follows, per atom of the crystal. Each mode is divided among the elements by their shares of its kinetic energy.

| Frequency (THz) | All | F | Mg | K | Zn | Sn |
| --- | --- | --- | --- | --- | --- | --- |
| 0.00 to 0.56 | 0.0034 | 0.0011 | 0.0001 | 0.0007 | 0.0003 | 0.0011 |
| 0.56 to 1.12 | 0.0546 | 0.0157 | 0.0006 | 0.0061 | 0.0013 | 0.0309 |
| 1.12 to 1.68 | 0.1044 | 0.0355 | 0.0010 | 0.0146 | 0.0030 | 0.0503 |
| 1.68 to 2.25 | 0.1172 | 0.0489 | 0.0015 | 0.0261 | 0.0072 | 0.0335 |
| 2.25 to 2.81 | 0.1466 | 0.0582 | 0.0023 | 0.0508 | 0.0094 | 0.0259 |
| 2.81 to 3.37 | 0.1796 | 0.0685 | 0.0031 | 0.0804 | 0.0090 | 0.0186 |
| 3.37 to 3.93 | 0.2266 | 0.0860 | 0.0033 | 0.1105 | 0.0120 | 0.0148 |
| 3.93 to 4.49 | 0.2225 | 0.0883 | 0.0037 | 0.1102 | 0.0112 | 0.0091 |
| 4.49 to 5.05 | 0.2238 | 0.1087 | 0.0036 | 0.0919 | 0.0108 | 0.0089 |
| 5.05 to 5.61 | 0.1941 | 0.1158 | 0.0035 | 0.0563 | 0.0108 | 0.0077 |
| 5.61 to 6.18 | 0.1418 | 0.1031 | 0.0031 | 0.0196 | 0.0114 | 0.0047 |
| 6.18 to 6.74 | 0.1473 | 0.1149 | 0.0036 | 0.0108 | 0.0142 | 0.0038 |
| 6.74 to 7.30 | 0.1337 | 0.1071 | 0.0043 | 0.0068 | 0.0097 | 0.0058 |
| 7.30 to 7.86 | 0.1138 | 0.0904 | 0.0062 | 0.0042 | 0.0081 | 0.0048 |
| 7.86 to 8.42 | 0.1082 | 0.0873 | 0.0101 | 0.0031 | 0.0044 | 0.0034 |
| 8.42 to 8.98 | 0.0832 | 0.0685 | 0.0077 | 0.0017 | 0.0033 | 0.0020 |
| 8.98 to 9.54 | 0.0599 | 0.0493 | 0.0058 | 0.0009 | 0.0023 | 0.0017 |
| 9.54 to 10.11 | 0.0839 | 0.0716 | 0.0076 | 0.0010 | 0.0018 | 0.0018 |
| 10.11 to 10.67 | 0.0695 | 0.0552 | 0.0097 | 0.0008 | 0.0024 | 0.0014 |
| 10.67 to 11.23 | 0.0701 | 0.0514 | 0.0116 | 0.0007 | 0.0048 | 0.0015 |
| 11.23 to 11.79 | 0.0621 | 0.0397 | 0.0165 | 0.0005 | 0.0037 | 0.0016 |
| 11.79 to 12.35 | 0.0603 | 0.0385 | 0.0175 | 0.0004 | 0.0024 | 0.0015 |
| 12.35 to 12.91 | 0.0755 | 0.0548 | 0.0156 | 0.0003 | 0.0015 | 0.0032 |
| 12.91 to 13.47 | 0.0673 | 0.0470 | 0.0166 | 0.0003 | 0.0011 | 0.0023 |
| 13.47 to 14.04 | 0.0410 | 0.0300 | 0.0085 | 0.0001 | 0.0007 | 0.0017 |
| 14.04 to 14.60 | 0.0565 | 0.0426 | 0.0103 | 0.0002 | 0.0009 | 0.0025 |
| 14.60 to 15.16 | 0.0563 | 0.0444 | 0.0082 | 0.0004 | 0.0009 | 0.0023 |
| 15.16 to 15.72 | 0.0408 | 0.0334 | 0.0046 | 0.0002 | 0.0006 | 0.0019 |
| 15.72 to 16.28 | 0.0223 | 0.0176 | 0.0034 | 0.0001 | 0.0003 | 0.0008 |
| 16.28 to 16.84 | 0.0339 | 0.0263 | 0.0065 | 0.0002 | 0.0004 | 0.0004 |

#### Heat capacity and entropy

With x = hν/kT, a mode adds k·x²eˣ/(eˣ − 1)² to the heat capacity, k[x/(eˣ − 1) − ln(1 − e⁻ˣ)] to the entropy, and hν/2 + kT ln(1 − e⁻ˣ) to the free energy. These are averaged over the mesh, and given per atom. The mean square frequency is 61.67 THz², which corresponds to a Debye temperature of (h/k)·√(5⟨ν²⟩/3) = 487 K.

| T (K) | Free energy (meV) | Energy (meV) | Entropy (k) | Cv (k) | Cv (J/(g K)) |
| --- | --- | --- | --- | --- | --- |
| 0 | 42.03 | 42.03 | 0.0000 | 0.0000 | 0.0000 |
| 30 | 41.92 | 42.27 | 0.1340 | 0.2932 | 0.0717 |
| 40 | 41.76 | 42.61 | 0.2448 | 0.4893 | 0.1196 |
| 50 | 41.50 | 43.12 | 0.3759 | 0.6939 | 0.1697 |
| 75 | 40.29 | 45.13 | 0.7488 | 1.1621 | 0.2842 |
| 100 | 38.26 | 48.05 | 1.1364 | 1.5355 | 0.3755 |
| 125 | 35.40 | 51.69 | 1.5116 | 1.8251 | 0.4463 |
| 150 | 31.76 | 55.87 | 1.8650 | 2.0486 | 0.5010 |
| 200 | 22.33 | 65.41 | 2.5000 | 2.3552 | 0.5759 |
| 250 | 10.35 | 76.00 | 3.0474 | 2.5430 | 0.6219 |
| 300 | −3.83 | 87.23 | 3.5224 | 2.6627 | 0.6511 |
| 350 | −19.92 | 98.88 | 3.9392 | 2.7423 | 0.6706 |
| 400 | −37.71 | 110.83 | 4.3092 | 2.7975 | 0.6841 |
| 450 | −57.00 | 122.97 | 4.6411 | 2.8370 | 0.6938 |
| 500 | −77.66 | 135.26 | 4.9416 | 2.8662 | 0.7009 |
| 600 | −122.57 | 160.14 | 5.4679 | 2.9054 | 0.7105 |
| 700 | −171.68 | 185.29 | 5.9178 | 2.9297 | 0.7164 |
| 800 | −224.40 | 210.61 | 6.3101 | 2.9458 | 0.7204 |
| 900 | −280.30 | 236.05 | 6.6578 | 2.9570 | 0.7231 |
| 1000 | −339.04 | 261.56 | 6.9697 | 2.9650 | 0.7251 |

#### Stiffness

The cell was strained by ±0.6% in each of the six Voigt directions, with shears as engineering strains, and its atoms were relaxed each time. x, y and z are the Cartesian axes in which the conventional cell's unit vectors are a = (1.000, 0.000, 0.000), b = (0.017, 1.000, −0.001), c = (0.261, 0.060, 0.963). Stresses are in GPa, and positive in tension.

| Strain | xx | yy | zz | yz | xz | xy | Energy (meV/atom) | Largest shift (Å) |
| --- | --- | --- | --- | --- | --- | --- | --- | --- |
| +xx | 0.433 | 0.149 | 0.118 | 0.021 | 0.012 | 0.015 | 0.130 | 0.042 |
| −xx | −0.479 | −0.154 | −0.130 | −0.015 | −0.014 | −0.010 | 0.139 | 0.032 |
| +yy | 0.148 | 0.450 | 0.128 | 0.003 | 0.009 | 0.000 | 0.134 | 0.025 |
| −yy | −0.155 | −0.477 | −0.135 | −0.001 | −0.010 | 0.000 | 0.139 | 0.026 |
| +zz | 0.124 | 0.127 | 0.264 | 0.021 | 0.024 | 0.002 | 0.078 | 0.029 |
| −zz | −0.127 | −0.135 | −0.287 | −0.014 | −0.024 | 0.000 | 0.084 | 0.030 |
| +yz | 0.016 | 0.001 | 0.013 | 0.053 | 0.010 | −0.011 | 0.017 | 0.058 |
| −yz | −0.019 | −0.003 | −0.021 | −0.046 | −0.010 | 0.014 | 0.015 | 0.062 |
| +xz | 0.013 | 0.009 | 0.022 | 0.010 | 0.097 | −0.004 | 0.030 | 0.032 |
| −xz | −0.014 | −0.010 | −0.025 | −0.009 | −0.097 | 0.004 | 0.030 | 0.031 |
| +xy | 0.010 | −0.001 | 0.000 | −0.012 | −0.004 | 0.145 | 0.044 | 0.021 |
| −xy | −0.013 | −0.001 | −0.002 | 0.014 | 0.004 | −0.144 | 0.044 | 0.023 |

Each column of the stiffness is the difference between two such stresses over 0.012. So C₁₁ = (0.433 − (−0.479))/0.012 = 76.0 GPa. Making the matrix symmetric and giving it the relaxed structure's symmetry changes no entry by more than 0.2 GPa.

| C (GPa) | xx | yy | zz | yz | xz | xy |
| --- | --- | --- | --- | --- | --- | --- |
| xx | 76.0 | 25.2 | 20.8 | 2.9 | 2.2 | 2.0 |
| yy | 25.2 | 77.3 | 21.9 | 0.3 | 1.6 | 0.0 |
| zz | 20.8 | 21.9 | 46.0 | 2.8 | 4.0 | 0.2 |
| yz | 2.9 | 0.3 | 2.8 | 8.2 | 1.6 | −2.1 |
| xz | 2.2 | 1.6 | 4.0 | 1.6 | 16.2 | −0.7 |
| xy | 2.0 | 0.0 | 0.2 | −2.1 | −0.7 | 24.1 |

Its least eigenvalue is 7.5 GPa, so it resists every strain. Its inverse is the compliance S, and one over the sum of S's upper left nine entries is the static bulk modulus under even pressure, 33.6 GPa.

#### Grüneisen parameters

The force constants were calculated again in each of the twelve strained cells. A mode with eigenvector e and angular frequency ω then has γᵢ = −⟨e|∂D/∂εᵢ|e⟩/(2ω²) = −∂ln ω/∂εᵢ, where D is the dynamical matrix, and its volume parameter is the mean of γ along x, y and z. The optical modes at Γ are these. Modes within 0.005 THz share their mean. No separate long-range electric term is added to the phonons, so the splitting of longitudinal from transverse optical modes is missing at Γ and rough near it.

| Mode | THz | Mostly | γ xx | γ yy | γ zz | γ volume |
| --- | --- | --- | --- | --- | --- | --- |
| 4 | 0.83 | Sn 49% | 4.58 | 3.00 | 0.10 | 2.56 |
| 5 | 1.01 | Sn 63% | 12.91 | 2.41 | 13.72 | 9.68 |
| 6 | 1.21 | F 50% | 7.82 | −0.44 | 4.93 | 4.10 |
| 7 | 1.24 | Sn 64% | 6.72 | 0.13 | 4.20 | 3.68 |
| 8 | 1.35 | Sn 52% | −0.25 | 0.35 | 2.74 | 0.95 |
| 9 | 1.47 | Sn 48% | 2.56 | 1.72 | 3.30 | 2.53 |
| 10 | 1.52 | Sn 46% | 0.17 | 0.75 | 2.91 | 1.28 |
| 11 | 1.67 | Sn 48% | 2.57 | 1.10 | 2.83 | 2.17 |
| 12 | 1.72 | F 55% | 1.53 | 1.36 | 1.50 | 1.46 |
| 13 | 1.85 | F 61% | −0.30 | 0.70 | 2.05 | 0.82 |
| 14 | 1.91 | F 43% | 0.17 | 0.35 | 2.37 | 0.96 |
| 15 | 1.97 | F 59% | 1.09 | −0.51 | 2.02 | 0.87 |
| 16 | 2.03 | Sn 49% | 0.07 | 0.49 | 2.47 | 1.01 |
| 17 | 2.05 | F 46% | 2.60 | 1.35 | 0.57 | 1.51 |
| 18 | 2.14 | F 42% | 0.85 | 0.98 | 3.00 | 1.61 |
| 19 | 2.32 | F 38% | 0.49 | −0.73 | 2.39 | 0.72 |
| 20 | 2.35 | F 55% | 3.26 | 2.00 | 2.07 | 2.44 |
| 21 | 2.39 | F 33% | 1.27 | 1.06 | 1.71 | 1.34 |
| 22 | 2.43 | F 38% | 0.95 | 1.13 | 2.91 | 1.67 |
| 23 | 2.57 | K 48% | 1.10 | 1.83 | −0.01 | 0.97 |
| 24 | 2.59 | K 37% | 1.68 | 0.84 | 1.50 | 1.34 |
| 25 | 2.65 | F 40% | 1.22 | 1.96 | 1.63 | 1.61 |
| 26 | 2.72 | K 39% | 1.70 | 1.42 | 1.42 | 1.51 |
| 27 | 2.79 | F 37% | 0.47 | 0.81 | 1.55 | 0.94 |
| 28 | 2.89 | K 49% | 0.84 | 1.76 | 0.55 | 1.05 |
| 29 | 2.96 | F 54% | −0.03 | 0.06 | 1.75 | 0.60 |
| 30 | 3.01 | F 45% | 0.88 | 0.29 | 2.06 | 1.07 |
| 31 | 3.04 | F 39% | 0.59 | 0.94 | 1.42 | 0.98 |
| 32 | 3.05 | K 48% | 1.77 | 1.92 | 0.91 | 1.53 |
| 33 | 3.14 | K 50% | 0.90 | 1.80 | 1.39 | 1.37 |
| 34 | 3.18 | F 41% | 1.18 | 1.21 | 1.19 | 1.19 |
| 35 | 3.24 | K 61% | 0.99 | 1.24 | 1.74 | 1.33 |
| 36 | 3.27 | K 42% | 0.83 | 1.47 | 0.96 | 1.08 |
| 37 | 3.30 | K 56% | 0.13 | 1.68 | 1.68 | 1.16 |
| 38 | 3.36 | F 49% | −0.30 | 1.18 | 1.54 | 0.81 |
| 39 | 3.39 | K 49% | 1.12 | 1.59 | 0.96 | 1.22 |
| 40 | 3.42 | K 49% | 1.19 | 1.39 | 2.16 | 1.58 |
| 41 | 3.51 | K 45% | 0.93 | 1.83 | 1.62 | 1.46 |
| 42 | 3.56 | K 56% | 0.72 | 1.86 | 0.84 | 1.14 |
| 43 | 3.60 | F 46% | 1.10 | 1.67 | 1.08 | 1.28 |
| 44 | 3.63 | K 66% | 1.32 | 1.91 | 0.99 | 1.41 |
| 45 | 3.65 | K 61% | 0.78 | 1.65 | 1.48 | 1.30 |
| 46 | 3.67 | K 60% | 0.92 | 1.79 | 1.39 | 1.37 |
| 47 | 3.72 | K 54% | 1.41 | 1.15 | 1.12 | 1.23 |
| 48 | 3.76 | K 47% | 1.38 | 1.24 | 1.29 | 1.30 |
| 49 | 3.85 | K 51% | 0.84 | 1.81 | 1.46 | 1.37 |
| 50 | 3.88 | K 53% | 1.78 | 1.64 | 1.26 | 1.56 |
| 51 | 3.89 | K 54% | 0.51 | 1.80 | 1.88 | 1.40 |
| 52 | 3.95 | K 53% | 1.48 | 1.64 | 2.36 | 1.83 |
| 53 | 4.01 | K 50% | 0.99 | 1.60 | 1.01 | 1.20 |
| 54 | 4.06 | K 55% | 1.44 | 1.88 | 1.09 | 1.47 |
| 55 | 4.12 | K 52% | 1.01 | 1.72 | 1.42 | 1.38 |
| 56 | 4.15 | K 60% | 1.48 | 1.86 | 1.32 | 1.55 |
| 57 | 4.25 | K 55% | 0.83 | 1.40 | 1.16 | 1.13 |
| 58 | 4.27 | K 62% | 1.60 | 1.66 | 1.17 | 1.48 |
| 59 | 4.30 | K 58% | 1.12 | 1.60 | 0.80 | 1.17 |
| 60 | 4.32 | K 55% | 1.04 | 1.55 | 1.28 | 1.29 |
| 61 | 4.43 | K 62% | 1.16 | 1.54 | 0.83 | 1.17 |
| 62 | 4.45 | K 47% | 1.69 | 0.75 | 1.62 | 1.35 |
| 63 | 4.46 | K 63% | 1.28 | 1.73 | 1.01 | 1.34 |
| 64 | 4.49 | K 53% | 1.30 | 1.58 | 1.02 | 1.30 |
| 65 | 4.53 | K 54% | 1.22 | 2.09 | 0.78 | 1.37 |
| 66 | 4.56 | K 47% | 0.73 | 1.40 | 0.91 | 1.01 |
| 67 | 4.62 | F 45% | 1.13 | 1.41 | 1.80 | 1.44 |
| 68 | 4.68 | K 46% | 0.42 | 1.27 | 1.43 | 1.04 |
| 69 | 4.74 | F 48% | 0.95 | 1.34 | 1.22 | 1.17 |
| 70 | 4.80 | F 46% | 1.35 | 1.31 | 1.09 | 1.25 |
| 71 | 4.84 | K 49% | 1.10 | 1.22 | 1.26 | 1.19 |
| 72 | 4.86 | F 50% | 0.89 | 1.92 | 1.01 | 1.27 |
| 73 | 4.95 | F 45% | 1.25 | 1.15 | 1.16 | 1.19 |
| 74 | 5.01 | K 46% | 1.42 | 1.89 | 2.50 | 1.94 |
| 75 | 5.03 | F 73% | 0.84 | 2.10 | 0.76 | 1.23 |
| 76 | 5.12 | F 58% | 0.94 | 1.36 | 1.18 | 1.16 |
| 77 | 5.15 | F 52% | 1.38 | 1.51 | 1.24 | 1.38 |
| 78 | 5.20 | F 77% | 1.26 | 1.08 | 0.98 | 1.11 |
| 79 | 5.25 | F 64% | 0.93 | 1.41 | 0.83 | 1.06 |
| 80 | 5.27 | F 60% | 0.65 | 1.41 | 1.11 | 1.06 |
| 81 | 5.33 | F 67% | 1.07 | 1.37 | 1.04 | 1.16 |
| 82 | 5.37 | F 64% | 1.72 | 1.43 | 0.78 | 1.31 |
| 83 | 5.42 | K 50% | 1.35 | 1.35 | 1.48 | 1.39 |
| 84 | 5.44 | F 61% | 1.39 | 1.06 | 1.53 | 1.33 |
| 85 | 5.51 | F 66% | 0.72 | 1.59 | 0.60 | 0.97 |
| 86 | 5.53 | F 65% | 0.67 | 1.20 | 1.01 | 0.96 |
| 87 | 5.58 | F 63% | 0.95 | 1.14 | 1.00 | 1.03 |
| 88 | 5.67 | F 59% | 1.19 | 1.37 | 0.72 | 1.10 |
| 89 | 5.74 | F 78% | 0.37 | 1.75 | 0.94 | 1.02 |
| 90 | 5.76 | F 70% | 0.75 | 1.29 | 0.66 | 0.90 |
| 91 | 5.79 | F 73% | 0.75 | 1.22 | 1.01 | 1.00 |
| 92 | 5.84 | F 81% | 0.30 | 1.57 | 0.77 | 0.88 |
| 93 | 5.89 | F 81% | 0.96 | 1.24 | 0.65 | 0.95 |
| 94 | 5.95 | F 79% | 0.45 | 0.64 | 1.10 | 0.73 |
| 95 | 6.03 | F 88% | 0.40 | 1.13 | 0.47 | 0.67 |
| 96 | 6.06 | F 73% | −0.18 | 1.26 | 0.97 | 0.68 |
| 97 | 6.13 | F 87% | 0.63 | 1.10 | 0.45 | 0.73 |
| 98 | 6.17 | F 80% | 0.76 | 1.47 | 0.70 | 0.97 |
| 99 | 6.21 | F 80% | 0.57 | 1.60 | 0.52 | 0.90 |
| 100 | 6.24 | F 83% | 0.65 | 1.51 | 0.32 | 0.82 |
| 101 | 6.27 | F 86% | 0.85 | 0.90 | 0.73 | 0.83 |
| 102 | 6.33 | F 86% | 1.19 | 1.07 | 0.52 | 0.93 |
| 103 | 6.35 | F 79% | 0.78 | 0.93 | 1.20 | 0.97 |
| 104 | 6.38 | F 80% | 1.32 | 0.83 | 0.51 | 0.89 |
| 105 | 6.40 | F 82% | 0.76 | 1.64 | 0.62 | 1.01 |
| 106 | 6.47 | F 90% | 1.09 | 0.65 | 0.79 | 0.84 |
| 107 | 6.49 | F 87% | 1.38 | 0.74 | 0.76 | 0.96 |
| 108 | 6.55 | F 81% | 0.99 | 1.17 | 1.13 | 1.10 |
| 109 | 6.72 | F 77% | 0.59 | 0.56 | 0.76 | 0.64 |
| 110 | 6.89 | F 79% | 1.11 | 0.50 | 1.11 | 0.91 |
| 111 | 6.94 | F 81% | 0.76 | 1.04 | 0.70 | 0.83 |
| 112 | 7.08 | F 81% | 0.67 | 1.33 | 1.49 | 1.16 |
| 113 | 7.15 | F 83% | 0.34 | 1.07 | 0.86 | 0.76 |
| 114 | 7.19 | F 81% | 0.52 | 0.66 | 0.75 | 0.64 |
| 115 | 7.31 | F 81% | 0.94 | 0.34 | 0.66 | 0.65 |
| 116 | 7.36 | F 69% | 2.23 | 0.35 | 0.02 | 0.87 |
| 117 | 7.55 | F 83% | 1.00 | 0.90 | 1.71 | 1.21 |
| 118 | 7.63 | F 78% | 0.74 | 0.71 | 0.77 | 0.74 |
| 119 | 7.68 | F 73% | 1.16 | 0.49 | 0.53 | 0.73 |
| 120 | 7.85 | F 72% | 0.91 | 0.43 | 0.94 | 0.76 |
| 121 | 7.87 | F 78% | 0.78 | 0.87 | 0.81 | 0.82 |
| 122 | 7.96 | F 75% | 0.74 | 0.85 | 0.51 | 0.70 |
| 123 | 8.04 | F 82% | 0.21 | 0.92 | 0.89 | 0.67 |
| 124 | 8.12 | F 75% | 0.73 | 0.62 | 0.76 | 0.70 |
| 125 | 8.16 | F 67% | 0.33 | 1.08 | 0.42 | 0.61 |
| 126 | 8.22 | F 71% | 0.49 | 1.35 | 0.41 | 0.75 |
| 127 | 8.27 | F 85% | 0.32 | 0.87 | 0.85 | 0.68 |
| 128 | 8.43 | F 87% | 0.96 | 0.76 | 0.93 | 0.88 |
| 129 | 8.49 | F 92% | 0.90 | 0.82 | 0.84 | 0.85 |
| 130 | 8.61 | F 72% | 0.03 | 1.56 | 0.89 | 0.82 |
| 131 | 8.75 | F 86% | 0.74 | 0.47 | 0.77 | 0.66 |
| 132 | 8.78 | F 93% | 0.66 | 0.85 | 0.35 | 0.62 |
| 133 | 8.81 | F 92% | 0.36 | 0.61 | 0.49 | 0.48 |
| 134 | 9.15 | F 86% | 0.32 | 0.33 | 0.46 | 0.37 |
| 135 | 9.30 | F 87% | 0.68 | 0.85 | 0.66 | 0.73 |
| 136 | 9.37 | F 87% | 1.08 | 1.02 | 0.75 | 0.95 |
| 137 | 9.53 | F 77% | 2.49 | 1.27 | 0.13 | 1.30 |
| 138 | 9.62 | F 88% | 1.51 | 1.81 | 0.50 | 1.27 |
| 139 | 9.65 | F 94% | 2.17 | 2.29 | 0.47 | 1.64 |
| 140 | 9.85 | F 91% | 0.52 | 1.00 | 1.09 | 0.87 |
| 141 | 9.96 | F 79% | 0.58 | 1.12 | 0.70 | 0.80 |
| 142 | 10.19 | F 81% | 0.73 | 0.71 | 0.64 | 0.69 |
| 143 | 10.21 | F 88% | 0.16 | 1.10 | 0.84 | 0.70 |
| 144 | 10.52 | F 74% | 1.24 | 1.25 | 0.52 | 1.00 |
| 145 | 10.66 | Mg 44% | 3.17 | −0.02 | 0.00 | 1.05 |
| 146 | 10.78 | F 80% | −0.04 | −0.45 | 0.45 | −0.01 |
| 147 | 10.91 | F 86% | 0.05 | 0.10 | 0.69 | 0.28 |
| 148 | 11.10 | F 66% | 0.57 | 1.77 | 0.24 | 0.86 |
| 149 | 11.42 | F 67% | 0.25 | 0.61 | 0.28 | 0.38 |
| 150 | 11.54 | F 56% | 1.70 | 0.14 | 0.21 | 0.68 |
| 151 | 11.62 | F 74% | 0.26 | 0.35 | 0.68 | 0.43 |
| 152 | 11.93 | F 55% | −0.58 | −0.23 | 1.02 | 0.07 |
| 153 | 12.07 | F 59% | 1.42 | 0.58 | 0.28 | 0.76 |
| 154 | 12.17 | Mg 56% | 0.27 | 4.30 | −0.22 | 1.45 |
| 155 | 12.28 | F 72% | 0.29 | 0.18 | −0.12 | 0.12 |
| 156 | 12.54 | F 62% | 0.30 | 3.06 | 0.62 | 1.33 |
| 157 | 12.63 | F 63% | 1.04 | 0.24 | −0.11 | 0.39 |
| 158 | 12.71 | F 84% | −0.41 | 0.34 | 0.26 | 0.06 |
| 159 | 12.74 | F 68% | 0.29 | 2.95 | 0.49 | 1.24 |
| 160 | 12.88 | F 80% | 0.41 | 4.83 | 0.33 | 1.86 |
| 161 | 12.92 | F 75% | 0.28 | 0.65 | 0.23 | 0.39 |
| 162 | 13.08 | F 79% | 1.41 | 0.44 | 0.10 | 0.65 |
| 163 | 13.25 | F 77% | 0.21 | 1.19 | 0.72 | 0.71 |
| 164 | 13.38 | F 81% | 3.26 | 0.54 | 0.40 | 1.40 |
| 165 | 13.49 | F 82% | 3.50 | 0.74 | 0.35 | 1.53 |
| 166 | 13.77 | F 71% | 3.46 | 0.42 | 0.35 | 1.41 |
| 167 | 13.84 | F 76% | 2.18 | 0.63 | 0.42 | 1.08 |
| 168 | 13.89 | F 66% | 1.10 | 2.59 | 0.16 | 1.28 |
| 169 | 14.17 | F 68% | 2.87 | 0.59 | 0.19 | 1.22 |
| 170 | 14.19 | F 67% | 1.56 | 0.53 | 0.23 | 0.77 |
| 171 | 14.25 | F 55% | 0.89 | 3.01 | 0.23 | 1.38 |
| 172 | 14.33 | F 80% | −0.17 | 0.37 | −0.10 | 0.04 |
| 173 | 14.52 | F 81% | 2.03 | 0.70 | 0.30 | 1.01 |
| 174 | 14.63 | F 73% | 0.57 | 0.11 | 0.56 | 0.42 |
| 175 | 14.84 | F 80% | 0.98 | 0.96 | 0.62 | 0.86 |
| 176 | 15.12 | F 82% | 0.64 | 0.51 | 0.59 | 0.58 |
| 177 | 15.22 | F 89% | 0.60 | 1.09 | 0.28 | 0.66 |
| 178 | 15.28 | F 86% | 0.30 | 0.71 | 0.33 | 0.44 |
| 179 | 16.21 | F 91% | 1.42 | 0.70 | 0.47 | 0.86 |
| 180 | 16.39 | F 85% | 0.14 | 0.51 | 1.19 | 0.61 |

Over the whole mesh, with the branches numbered by frequency at each wave vector:

| Branch | Range (THz) | Mean γ | Its standard deviation | Heat capacity at 300 K (k) | Mostly |
| --- | --- | --- | --- | --- | --- |
| 1 | 0.25 to 0.95 | 5.84 | 2.24 | 0.999 | Sn 54% |
| 2 | 0.29 to 1.03 | 4.37 | 1.81 | 0.998 | Sn 57% |
| 3 | 0.52 to 1.16 | 3.13 | 1.19 | 0.998 | Sn 55% |
| 4 | 0.87 to 1.20 | 3.16 | 1.24 | 0.997 | Sn 60% |
| 5 | 1.02 to 1.33 | 3.24 | 1.15 | 0.997 | Sn 52% |
| 6 | 1.08 to 1.45 | 2.75 | 0.70 | 0.996 | Sn 52% |
| 7 | 1.21 to 1.52 | 2.56 | 0.61 | 0.996 | Sn 47% |
| 8 | 1.30 to 1.61 | 2.15 | 0.59 | 0.995 | Sn 46% |
| 9 | 1.41 to 1.73 | 1.76 | 0.43 | 0.995 | Sn 41% |
| 10 | 1.54 to 1.79 | 1.88 | 0.41 | 0.994 | Sn 41% |
| 11 | 1.60 to 1.89 | 1.65 | 0.49 | 0.993 | F 40% |
| 12 | 1.70 to 2.00 | 1.50 | 0.38 | 0.993 | F 41% |
| 13 | 1.83 to 2.07 | 1.50 | 0.38 | 0.992 | F 44% |
| 14 | 1.91 to 2.17 | 1.64 | 0.43 | 0.991 | F 43% |
| 15 | 1.96 to 2.21 | 1.62 | 0.33 | 0.991 | F 42% |
| 16 | 2.01 to 2.27 | 1.51 | 0.43 | 0.990 | F 43% |
| 17 | 2.09 to 2.35 | 1.52 | 0.37 | 0.989 | F 42% |
| 18 | 2.15 to 2.42 | 1.22 | 0.34 | 0.989 | F 41% |
| 19 | 2.25 to 2.48 | 1.31 | 0.33 | 0.988 | F 41% |
| 20 | 2.30 to 2.55 | 1.34 | 0.33 | 0.987 | F 41% |
| 21 | 2.37 to 2.60 | 1.30 | 0.22 | 0.987 | F 41% |
| 22 | 2.44 to 2.68 | 1.30 | 0.21 | 0.986 | F 39% |
| 23 | 2.54 to 2.74 | 1.23 | 0.20 | 0.985 | F 41% |
| 24 | 2.59 to 2.77 | 1.25 | 0.19 | 0.985 | K 38% |
| 25 | 2.65 to 2.82 | 1.23 | 0.17 | 0.984 | K 39% |
| 26 | 2.70 to 2.88 | 1.24 | 0.16 | 0.983 | K 41% |
| 27 | 2.78 to 2.95 | 1.20 | 0.18 | 0.983 | K 41% |
| 28 | 2.86 to 2.98 | 1.20 | 0.19 | 0.982 | K 43% |
| 29 | 2.92 to 3.04 | 1.31 | 0.17 | 0.981 | K 45% |
| 30 | 2.98 to 3.08 | 1.33 | 0.23 | 0.981 | K 45% |
| 31 | 3.03 to 3.16 | 1.28 | 0.18 | 0.980 | K 44% |
| 32 | 3.05 to 3.18 | 1.23 | 0.18 | 0.979 | K 46% |
| 33 | 3.12 to 3.24 | 1.26 | 0.17 | 0.979 | K 43% |
| 34 | 3.18 to 3.32 | 1.24 | 0.16 | 0.978 | K 44% |
| 35 | 3.22 to 3.34 | 1.23 | 0.15 | 0.977 | K 47% |
| 36 | 3.25 to 3.39 | 1.26 | 0.17 | 0.977 | K 48% |
| 37 | 3.29 to 3.43 | 1.24 | 0.14 | 0.976 | K 48% |
| 38 | 3.34 to 3.48 | 1.25 | 0.17 | 0.975 | K 47% |
| 39 | 3.39 to 3.51 | 1.27 | 0.17 | 0.975 | K 46% |
| 40 | 3.43 to 3.57 | 1.28 | 0.15 | 0.974 | K 47% |
| 41 | 3.49 to 3.62 | 1.35 | 0.18 | 0.974 | K 46% |
| 42 | 3.54 to 3.67 | 1.36 | 0.15 | 0.973 | K 49% |
| 43 | 3.58 to 3.71 | 1.31 | 0.16 | 0.972 | K 48% |
| 44 | 3.62 to 3.74 | 1.32 | 0.14 | 0.972 | K 51% |
| 45 | 3.64 to 3.78 | 1.30 | 0.14 | 0.971 | K 50% |
| 46 | 3.68 to 3.83 | 1.33 | 0.13 | 0.970 | K 51% |
| 47 | 3.73 to 3.86 | 1.32 | 0.13 | 0.970 | K 50% |
| 48 | 3.76 to 3.91 | 1.35 | 0.15 | 0.969 | K 50% |
| 49 | 3.81 to 3.95 | 1.31 | 0.14 | 0.969 | K 51% |
| 50 | 3.86 to 3.97 | 1.32 | 0.14 | 0.968 | K 51% |
| 51 | 3.90 to 4.03 | 1.35 | 0.14 | 0.967 | K 50% |
| 52 | 3.94 to 4.06 | 1.39 | 0.15 | 0.967 | K 53% |
| 53 | 3.97 to 4.11 | 1.34 | 0.10 | 0.966 | K 51% |
| 54 | 4.04 to 4.14 | 1.34 | 0.11 | 0.965 | K 50% |
| 55 | 4.08 to 4.16 | 1.34 | 0.10 | 0.964 | K 50% |
| 56 | 4.13 to 4.22 | 1.33 | 0.10 | 0.964 | K 49% |
| 57 | 4.17 to 4.26 | 1.27 | 0.10 | 0.963 | K 49% |
| 58 | 4.20 to 4.30 | 1.28 | 0.11 | 0.962 | K 50% |
| 59 | 4.27 to 4.34 | 1.29 | 0.11 | 0.961 | K 49% |
| 60 | 4.30 to 4.38 | 1.28 | 0.11 | 0.961 | K 49% |
| 61 | 4.34 to 4.43 | 1.25 | 0.09 | 0.960 | K 47% |
| 62 | 4.37 to 4.48 | 1.26 | 0.10 | 0.959 | K 49% |
| 63 | 4.40 to 4.52 | 1.29 | 0.11 | 0.959 | K 48% |
| 64 | 4.45 to 4.55 | 1.26 | 0.12 | 0.958 | K 46% |
| 65 | 4.48 to 4.59 | 1.29 | 0.12 | 0.957 | K 47% |
| 66 | 4.51 to 4.62 | 1.26 | 0.10 | 0.957 | K 47% |
| 67 | 4.56 to 4.67 | 1.24 | 0.11 | 0.956 | F 45% |
| 68 | 4.59 to 4.71 | 1.31 | 0.11 | 0.955 | F 46% |
| 69 | 4.64 to 4.81 | 1.29 | 0.10 | 0.954 | F 46% |
| 70 | 4.68 to 4.83 | 1.25 | 0.08 | 0.953 | F 48% |
| 71 | 4.71 to 4.87 | 1.27 | 0.09 | 0.953 | F 51% |
| 72 | 4.73 to 4.93 | 1.27 | 0.10 | 0.952 | F 51% |
| 73 | 4.78 to 4.96 | 1.26 | 0.10 | 0.951 | F 51% |
| 74 | 4.82 to 5.03 | 1.24 | 0.13 | 0.950 | F 53% |
| 75 | 4.86 to 5.07 | 1.26 | 0.12 | 0.949 | F 54% |
| 76 | 4.89 to 5.11 | 1.30 | 0.15 | 0.948 | F 55% |
| 77 | 4.93 to 5.15 | 1.31 | 0.11 | 0.948 | F 54% |
| 78 | 4.96 to 5.24 | 1.26 | 0.11 | 0.947 | F 55% |
| 79 | 5.01 to 5.26 | 1.27 | 0.15 | 0.946 | F 56% |
| 80 | 5.06 to 5.29 | 1.24 | 0.16 | 0.945 | F 57% |
| 81 | 5.10 to 5.32 | 1.26 | 0.15 | 0.944 | F 56% |
| 82 | 5.13 to 5.39 | 1.27 | 0.14 | 0.943 | F 58% |
| 83 | 5.19 to 5.42 | 1.23 | 0.12 | 0.942 | F 58% |
| 84 | 5.24 to 5.47 | 1.19 | 0.12 | 0.941 | F 60% |
| 85 | 5.28 to 5.52 | 1.21 | 0.14 | 0.940 | F 61% |
| 86 | 5.35 to 5.58 | 1.19 | 0.14 | 0.939 | F 64% |
| 87 | 5.40 to 5.65 | 1.18 | 0.14 | 0.938 | F 65% |
| 88 | 5.48 to 5.71 | 1.14 | 0.12 | 0.937 | F 66% |
| 89 | 5.54 to 5.74 | 1.11 | 0.10 | 0.935 | F 65% |
| 90 | 5.60 to 5.78 | 1.07 | 0.09 | 0.934 | F 66% |
| 91 | 5.65 to 5.84 | 1.06 | 0.07 | 0.933 | F 68% |
| 92 | 5.73 to 5.86 | 1.00 | 0.09 | 0.931 | F 69% |
| 93 | 5.81 to 6.02 | 0.88 | 0.08 | 0.929 | F 75% |
| 94 | 5.86 to 6.05 | 0.90 | 0.09 | 0.928 | F 75% |
| 95 | 5.94 to 6.12 | 0.90 | 0.09 | 0.926 | F 75% |
| 96 | 6.03 to 6.17 | 0.86 | 0.09 | 0.924 | F 78% |
| 97 | 6.08 to 6.27 | 0.90 | 0.10 | 0.923 | F 79% |
| 98 | 6.13 to 6.30 | 0.93 | 0.11 | 0.922 | F 79% |
| 99 | 6.17 to 6.35 | 0.86 | 0.09 | 0.920 | F 78% |
| 100 | 6.23 to 6.44 | 0.83 | 0.08 | 0.919 | F 78% |
| 101 | 6.27 to 6.49 | 0.84 | 0.10 | 0.917 | F 77% |
| 102 | 6.32 to 6.56 | 0.84 | 0.09 | 0.916 | F 77% |
| 103 | 6.37 to 6.62 | 0.80 | 0.09 | 0.914 | F 78% |
| 104 | 6.42 to 6.71 | 0.82 | 0.09 | 0.913 | F 78% |
| 105 | 6.46 to 6.75 | 0.79 | 0.09 | 0.911 | F 77% |
| 106 | 6.50 to 6.84 | 0.78 | 0.10 | 0.909 | F 81% |
| 107 | 6.53 to 6.90 | 0.80 | 0.09 | 0.907 | F 81% |
| 108 | 6.60 to 6.95 | 0.85 | 0.08 | 0.906 | F 80% |
| 109 | 6.74 to 7.01 | 0.87 | 0.10 | 0.904 | F 79% |
| 110 | 6.87 to 7.10 | 0.87 | 0.11 | 0.902 | F 80% |
| 111 | 6.96 to 7.14 | 0.87 | 0.10 | 0.900 | F 81% |
| 112 | 7.04 to 7.22 | 0.85 | 0.13 | 0.898 | F 81% |
| 113 | 7.09 to 7.29 | 0.76 | 0.09 | 0.896 | F 80% |
| 114 | 7.18 to 7.34 | 0.77 | 0.08 | 0.894 | F 79% |
| 115 | 7.26 to 7.43 | 0.77 | 0.09 | 0.892 | F 79% |
| 116 | 7.38 to 7.53 | 0.76 | 0.10 | 0.890 | F 79% |
| 117 | 7.46 to 7.60 | 0.77 | 0.13 | 0.887 | F 78% |
| 118 | 7.55 to 7.72 | 0.78 | 0.08 | 0.885 | F 79% |
| 119 | 7.63 to 7.83 | 0.84 | 0.08 | 0.882 | F 80% |
| 120 | 7.69 to 7.91 | 0.85 | 0.09 | 0.880 | F 80% |
| 121 | 7.78 to 7.94 | 0.85 | 0.10 | 0.878 | F 80% |
| 122 | 7.84 to 8.02 | 0.77 | 0.09 | 0.876 | F 79% |
| 123 | 7.92 to 8.13 | 0.73 | 0.06 | 0.873 | F 81% |
| 124 | 8.02 to 8.19 | 0.74 | 0.07 | 0.871 | F 81% |
| 125 | 8.12 to 8.26 | 0.73 | 0.08 | 0.868 | F 81% |
| 126 | 8.17 to 8.34 | 0.76 | 0.11 | 0.866 | F 81% |
| 127 | 8.25 to 8.48 | 0.78 | 0.09 | 0.863 | F 80% |
| 128 | 8.32 to 8.57 | 0.83 | 0.10 | 0.860 | F 82% |
| 129 | 8.47 to 8.65 | 0.80 | 0.12 | 0.858 | F 83% |
| 130 | 8.56 to 8.81 | 0.74 | 0.12 | 0.854 | F 83% |
| 131 | 8.71 to 8.94 | 0.70 | 0.07 | 0.850 | F 83% |
| 132 | 8.76 to 9.05 | 0.71 | 0.09 | 0.847 | F 81% |
| 133 | 8.82 to 9.18 | 0.65 | 0.09 | 0.842 | F 78% |
| 134 | 9.08 to 9.43 | 0.56 | 0.12 | 0.836 | F 84% |
| 135 | 9.29 to 9.52 | 0.65 | 0.11 | 0.831 | F 84% |
| 136 | 9.38 to 9.62 | 0.57 | 0.19 | 0.827 | F 84% |
| 137 | 9.52 to 9.73 | 0.63 | 0.27 | 0.824 | F 85% |
| 138 | 9.62 to 9.84 | 0.85 | 0.25 | 0.820 | F 85% |
| 139 | 9.68 to 9.95 | 1.03 | 0.39 | 0.816 | F 87% |
| 140 | 9.84 to 10.05 | 0.92 | 0.25 | 0.813 | F 86% |
| 141 | 9.97 to 10.15 | 0.88 | 0.18 | 0.809 | F 85% |
| 142 | 10.11 to 10.28 | 0.90 | 0.15 | 0.806 | F 85% |
| 143 | 10.21 to 10.51 | 0.93 | 0.13 | 0.800 | F 80% |
| 144 | 10.40 to 10.63 | 0.89 | 0.19 | 0.795 | F 77% |
| 145 | 10.52 to 10.77 | 0.79 | 0.25 | 0.790 | F 71% |
| 146 | 10.60 to 10.92 | 0.60 | 0.27 | 0.786 | F 76% |
| 147 | 10.76 to 11.01 | 0.59 | 0.26 | 0.782 | F 74% |
| 148 | 10.84 to 11.16 | 0.76 | 0.15 | 0.778 | F 71% |
| 149 | 10.93 to 11.43 | 0.63 | 0.13 | 0.773 | F 72% |
| 150 | 11.03 to 11.56 | 0.63 | 0.11 | 0.767 | F 64% |
| 151 | 11.30 to 11.67 | 0.85 | 0.40 | 0.761 | F 62% |
| 152 | 11.42 to 11.92 | 0.77 | 0.52 | 0.755 | F 63% |
| 153 | 11.55 to 12.11 | 0.57 | 0.33 | 0.751 | F 64% |
| 154 | 11.70 to 12.21 | 0.84 | 0.36 | 0.745 | F 62% |
| 155 | 11.77 to 12.38 | 0.79 | 0.42 | 0.741 | F 70% |
| 156 | 11.88 to 12.53 | 1.05 | 0.39 | 0.735 | F 62% |
| 157 | 12.01 to 12.64 | 0.83 | 0.34 | 0.730 | F 70% |
| 158 | 12.11 to 12.71 | 0.86 | 0.59 | 0.724 | F 71% |
| 159 | 12.45 to 12.77 | 0.55 | 0.23 | 0.720 | F 72% |
| 160 | 12.50 to 12.89 | 0.85 | 0.56 | 0.716 | F 72% |
| 161 | 12.63 to 13.02 | 0.98 | 0.55 | 0.711 | F 73% |
| 162 | 12.75 to 13.23 | 0.76 | 0.51 | 0.706 | F 76% |
| 163 | 12.97 to 13.37 | 0.66 | 0.35 | 0.700 | F 70% |
| 164 | 13.10 to 13.46 | 0.77 | 0.39 | 0.696 | F 71% |
| 165 | 13.22 to 13.59 | 0.76 | 0.33 | 0.691 | F 69% |
| 166 | 13.35 to 13.83 | 1.02 | 0.39 | 0.685 | F 66% |
| 167 | 13.67 to 13.94 | 0.78 | 0.53 | 0.676 | F 76% |
| 168 | 13.92 to 14.22 | 0.74 | 0.35 | 0.667 | F 73% |
| 169 | 14.04 to 14.41 | 1.24 | 0.35 | 0.661 | F 70% |
| 170 | 14.18 to 14.52 | 0.71 | 0.30 | 0.655 | F 79% |
| 171 | 14.29 to 14.76 | 0.73 | 0.35 | 0.650 | F 82% |
| 172 | 14.43 to 14.91 | 0.59 | 0.28 | 0.642 | F 79% |
| 173 | 14.55 to 15.06 | 0.77 | 0.27 | 0.637 | F 76% |
| 174 | 14.65 to 15.22 | 0.77 | 0.22 | 0.631 | F 78% |
| 175 | 14.86 to 15.67 | 0.83 | 0.22 | 0.621 | F 81% |
| 176 | 15.11 to 15.81 | 0.90 | 0.28 | 0.615 | F 84% |
| 177 | 15.24 to 15.88 | 0.74 | 0.36 | 0.608 | F 80% |
| 178 | 15.33 to 16.45 | 1.00 | 0.15 | 0.591 | F 74% |
| 179 | 16.09 to 16.63 | 0.94 | 0.10 | 0.580 | F 84% |
| 180 | 16.41 to 16.84 | 0.82 | 0.14 | 0.570 | F 77% |

#### Expansion to first order

Warming at a fixed cell builds up a thermal pressure, positive in compression, whose slope with temperature is Σ c·γᵢ/V over the modes, where c is a mode's heat capacity. Letting the cell yield turns that into α = S·Σ c·γ/V. At 300 K, Cv = 2.6627 k per atom and V = 15.474 Å³ per atom, so Cv/V = 2.3757 MPa/K.

| Direction | γ, weighted by heat capacity | Thermal pressure's slope (MPa/K) | α (10⁻⁶/K) |
| --- | --- | --- | --- |
| xx | 1.189 | 2.824 | 20.17 |
| yy | 1.211 | 2.876 | 18.57 |
| zz | 1.158 | 2.751 | 42.68 |
| yz | 0.036 | 0.085 | −16.08 |
| xz | 0.116 | 0.276 | 3.08 |
| xy | −0.086 | −0.204 | −11.82 |

The first three add up to a volume coefficient of 81.4×10⁻⁶/K, and the shears are engineering strains. The tensor's principal values are 12.5, 23.4, 45.5×10⁻⁶/K. Zero-point motion alone swells the static cell by 1.09% in volume. The heat capacity at constant pressure adds T·V·α·C·α, which is 0.0772 k per atom at 300 K.

| T (K) | γ = αBV/Cv | α along a (10⁻⁶/K) | along b | along c | α volume | Volume over the static one (%) | Cp (J/(K mol of atoms)) |
| --- | --- | --- | --- | --- | --- | --- | --- |
| 30 | 2.530 | 6.62 | −1.90 | 12.56 | 19.69 | 1.113 | 2.445 |
| 40 | 2.082 | 8.10 | −0.65 | 16.90 | 27.04 | 1.136 | 4.081 |
| 50 | 1.835 | 9.27 | 1.06 | 20.65 | 33.79 | 1.166 | 5.791 |
| 75 | 1.536 | 11.57 | 5.29 | 27.67 | 47.37 | 1.269 | 9.719 |
| 100 | 1.395 | 13.40 | 8.63 | 32.14 | 56.89 | 1.400 | 12.874 |
| 125 | 1.314 | 14.92 | 11.17 | 34.99 | 63.66 | 1.551 | 15.340 |
| 150 | 1.262 | 16.20 | 13.11 | 36.84 | 68.62 | 1.717 | 17.262 |
| 200 | 1.202 | 18.10 | 15.75 | 38.98 | 75.13 | 2.078 | 19.947 |
| 250 | 1.170 | 19.34 | 17.36 | 40.08 | 79.00 | 2.464 | 21.647 |
| 300 | 1.152 | 20.17 | 18.39 | 40.72 | 81.42 | 2.865 | 22.781 |
| 350 | 1.140 | 20.74 | 19.07 | 41.11 | 83.02 | 3.277 | 23.580 |
| 400 | 1.133 | 21.13 | 19.54 | 41.37 | 84.12 | 3.695 | 24.174 |
| 450 | 1.127 | 21.42 | 19.87 | 41.56 | 84.90 | 4.117 | 24.636 |
| 500 | 1.123 | 21.63 | 20.12 | 41.69 | 85.48 | 4.543 | 25.012 |
| 600 | 1.118 | 21.92 | 20.46 | 41.86 | 86.26 | 5.402 | 25.600 |

Under 30 K the mesh is too coarse for the few modes that count. By 700 K the strain from warming has passed 1.7% in the mean or 3% in one direction, and a theory of first order gives no value.

#### The quasi-harmonic approximation over volume

At each of these volumes the cell's shape and the atoms were relaxed in the static potential, and the phonons were calculated again. Energies are in meV per atom, the static one being measured from the static minimum.

| Change (%) | Volume (Å³/atom) | Static energy | Static pressure (GPa) | Lowest mode (THz) | Mean (THz) | Phonons' free energy at 0 K | 300 K | 600 K | 900 K | In the fit |
| --- | --- | --- | --- | --- | --- | --- | --- | --- | --- | --- |
| −3.5 | 14.933 | 2.20 | 1.363 | 0.28 | 6.994 | 43.38 | −0.47 | −116.27 | −270.97 | yes |
| −2.0 | 15.165 | 0.69 | 0.733 | 0.27 | 6.894 | 42.77 | −1.98 | −119.09 | −275.15 | yes |
| −1.0 | 15.320 | 0.17 | 0.352 | 0.27 | 6.833 | 42.39 | −2.89 | −120.80 | −277.67 | yes |
| 0.0 | 15.474 | 0.00 | 0.000 | 0.26 | 6.774 | 42.02 | −3.83 | −122.58 | −280.31 | yes |
| 1.0 | 15.629 | 0.16 | −0.318 | 0.24 | 6.720 | 41.69 | −4.76 | −124.34 | −282.92 | yes |
| 2.0 | 15.784 | 0.59 | −0.563 | 0.15 | 6.674 | 41.40 | −5.62 | −125.98 | −285.36 | yes |
| 3.5 | 16.016 | 1.61 | −0.846 | 0.18 | 6.618 | 41.05 | −6.63 | −127.91 | −288.23 | yes |
| 5.0 | 16.248 | 3.03 | −1.120 | 0.17 | 6.558 | 40.69 | −7.66 | −129.87 | −291.15 | yes |
| 7.0 | 16.558 | 5.55 | −1.475 | 0.20 | 6.479 | 40.19 | −9.05 | −132.52 | −295.09 | yes |
| 9.5 | 16.945 | 9.58 | −1.841 | 0.14 | 6.391 | 39.65 | −10.87 | −136.04 | −300.32 | yes |

The static energy is fitted by a third-order Birch–Murnaghan curve, which gives the calculated pressures within 0.08 GPa, and the phonons' free energy by a parabola, which misses it at 300 K by at most 0.139 meV per atom. Their sum F is least at the equilibrium volume. There B = V·∂²F/∂V², α = (∂s/∂V)/B with s the entropy, and Cp = Cv + T·V·B·α².

| T (K) | Volume (Å³/atom) | B (GPa) | α volume (10⁻⁶/K) | The same to first order | Cp (J/(K mol of atoms)) |
| --- | --- | --- | --- | --- | --- |
| 0 | 15.6601 | 29.4 | 0.0 | 0.0 | 0.000 |
| 50 | 15.6721 | 29.2 | 34.8 | 33.8 | 5.912 |
| 75 | 15.6887 | 28.9 | 50.4 | 47.4 | 9.854 |
| 100 | 15.7109 | 28.6 | 61.3 | 56.9 | 13.007 |
| 125 | 15.7365 | 28.3 | 69.1 | 63.7 | 15.468 |
| 150 | 15.7652 | 28.0 | 74.9 | 68.6 | 17.383 |
| 200 | 15.8275 | 27.2 | 82.7 | 75.1 | 20.052 |
| 250 | 15.8954 | 26.5 | 87.7 | 79.0 | 21.733 |
| 300 | 15.9663 | 25.8 | 91.2 | 81.4 | 22.848 |
| 350 | 16.0408 | 25.1 | 93.8 | 83.0 | 23.628 |
| 400 | 16.1167 | 24.4 | 95.8 | 84.1 | 24.203 |
| 450 | 16.1952 | 23.8 | 97.5 | 84.9 | 24.644 |
| 500 | 16.2746 | 23.2 | 98.8 | 85.5 | 24.996 |
| 600 | 16.4381 | 22.0 | 100.7 | 86.3 | 25.528 |
| 700 | 16.6051 | 20.9 | 101.7 | none | 25.915 |
| 800 | 16.7750 | 20.0 | 101.8 | none | 26.205 |

By 900 K the least free energy has left the volumes in the fit, and no value is given.

#### Error bars

The first-order calculation was repeated with a supercell of 1260 atoms, a mesh of 6×6×4 and strains of ±1.0%. Its lowest mode is 0.12i THz. At 300 K the two runs give the following.

| Run | α along a (10⁻⁶/K) | along b | along c | α volume | γ = αBV/Cv | Static B (GPa) | Cp (J/(K mol of atoms)) | Entropy (J/(K mol of atoms)) |
| --- | --- | --- | --- | --- | --- | --- | --- | --- |
| Main | 20.17 | 18.39 | 40.72 | 81.42 | 1.15 | 33.61 | 22.78 | 29.29 |
| Repeated | 18.60 | 19.56 | 39.17 | 79.54 | 1.12 | 33.40 | 22.75 | 29.29 |

The fit over volume was repeated without an outer volume.

| Fit | B (GPa) | α volume (10⁻⁶/K) |
| --- | --- | --- |
| All volumes | 25.82 | 91.19 |
| Without the smallest | 25.08 | 93.34 |
| Without the largest | 26.25 | 87.22 |

| Value | Source | Arithmetic | Change |
| --- | --- | --- | --- |
| Volume expansion, first order (10⁻⁶/K) | supercell, mesh and strain | 79.54 − 81.42 | −1.88 |
| Volume expansion, first order (10⁻⁶/K) | the two theories | 91.19 − 81.42 | 9.77 |
| Volume expansion, quasi-harmonic over volume (10⁻⁶/K) | the two theories | 81.42 − 91.19 | −9.77 |
| Volume expansion, quasi-harmonic over volume (10⁻⁶/K) | the fit's range | 87.22 − 91.19 | −3.97 |
| Grüneisen parameter, αBV/Cv | supercell, mesh and strain | 1.12 − 1.15 | −0.03 |
| Grüneisen parameter, αBV/Cv | the two theories | 9.77 × 0.0141, which is BV/Cv in 10⁶ K | 0.14 |
| Cp (J/(K mol of atoms)) | supercell, mesh and strain | 22.75 − 22.78 | −0.03 |
| Cp (J/(K mol of atoms)) | the expansion's bar | 2 × 9.95/81.42 × 0.64, which is Cp − Cv | 0.16 |
| Vibrational entropy (J/(K mol of atoms)) | supercell, mesh and strain | 29.29 − 29.29 | 0.00 |
| Static bulk modulus (GPa) | supercell, mesh and strain | 33.40 − 33.61 | −0.21 |
| Bulk modulus, quasi-harmonic over volume (GPa) | the fit's range | 25.08 − 25.82 | −0.74 |

A value's bar is the root of the sum of the squares of its changes, and at least one in the last place that is printed.

### The polymorph's values

| At 300 K | Value | Error bar | The bar covers | Spread among orderings |
| --- | --- | --- | --- | --- |
| Volume expansion, first order (10⁻⁶/K) | 81.8 | ±7.6 | supercell, mesh and strain; the two theories | 0.8 |
| Volume expansion, quasi-harmonic over volume (10⁻⁶/K) | 89.4 | ±7.8 | the two theories; the fit's range | 1.9 |
| Grüneisen parameter, αBV/Cv | 1.15 | ±0.11 | supercell, mesh and strain; the two theories | 0.02 |
| Cp (J/(K mol of atoms)) | 22.78 | ±0.12 | supercell, mesh and strain; the expansion's bar | 0.02 |
| Vibrational entropy (J/(K mol of atoms)) | 29.27 | ±0.01 | supercell, mesh and strain | 0.03 |
| Static bulk modulus (GPa) | 33.5 | ±0.1 | supercell, mesh and strain | 0.2 |
| Bulk modulus, quasi-harmonic over volume (GPa) | 26.1 | ±0.4 | the fit's range | 0.4 |
| Cp (J/(g K)) | 0.670 | ±0.003 | supercell, mesh and strain; the expansion's bar | 0.001 |
| Debye temperature of the hot limit, from the mean square frequency (K) | 487 | not calculated | nothing | 0 |

The linear expansion of ordering F1-7 at 300 K, to first order and in 10⁻⁶/K, is:

| Run | Along a | Along b | Along c | Least principal value | Middle | Greatest |
| --- | --- | --- | --- | --- | --- | --- |
| Main | 19.0 | 19.5 | 39.6 | 8.1 | 24.2 | 50.3 |
| Repeated with other settings | 17.8 | 19.5 | 40.5 | 9.4 | 24.4 | 48.1 |

As a test, six supercells were drawn from the harmonic phonons' own distribution of displacements, with zero-point motion. This is the rms force that the harmonic constants miss in them, as a share of the whole, at the first of 100, 300 and 600 K where it passes 40%. The test's supercell is smaller than the phonons', and has harmonic constants of its own. A large share need not shift an element's mean frequency much.

| T (K) | All atoms of ordering F1-7 | F | Mg | K | Zn | Sn |
| --- | --- | --- | --- | --- | --- | --- |
| 300 | 44% | 43% | 30% | 56% | 43% | 46% |

| T (K) | All atoms of ordering F1-1 | F | Mg | K | Zn | Sn |
| --- | --- | --- | --- | --- | --- | --- |
| 300 | 38% | 36% | 27% | 46% | 34% | 44% |
| 600 | 67% | 66% | 38% | 67% | 43% | 78% |

| T (K) | All atoms of ordering F1-2 | F | Mg | K | Zn | Sn |
| --- | --- | --- | --- | --- | --- | --- |
| 300 | 42% | 41% | 27% | 49% | 31% | 51% |

| T (K) | All atoms of ordering F1-10 | F | Mg | K | Zn | Sn |
| --- | --- | --- | --- | --- | --- | --- |
| 300 | 45% | 45% | 29% | 46% | 36% | 54% |

Each error bar is the weighted mean of the orderings' own. No bar covers anharmonicity beyond the quasi-harmonic level or the functional's error. In ordering F1-7 44% of the rms force at 300 K isn't harmonic, so its values at that temperature and above are rough. In ordering F1-1 67% of the rms force at 600 K isn't harmonic, so its values at that temperature and above are rough. For K in ordering F1-1 46% of the rms force isn't harmonic at 300 K, so that element's motion is rough from there. In ordering F1-2 42% of the rms force at 300 K isn't harmonic, so its values at that temperature and above are rough. In ordering F1-10 45% of the rms force at 300 K isn't harmonic, so its values at that temperature and above are rough. No separate long-range electric term is added to the phonons, so the splitting of longitudinal from transverse optical modes is missing at Γ and rough near it. Values above room temperature assume that the phase survives.

## Thermal conductivity of the lattice of polymorph F1

The phonons here are calculated in the learned interatomic potential that was used for the structure search.

Phonons carry heat in two ways. Each mode travels as a particle until it is scattered, which gives κ = Σ c·v·v·τ/V from its heat capacity c, group velocity v and lifetime τ. Where branches lie closer together than their widths, heat also passes between them like a wave. That second part, the coherence, comes from the terms of the Green–Kubo formula that join two different branches at one wave vector, each weighted by a Lorentzian of their difference in frequency with the sum of their widths. It is negligible in simple crystals, but its share grows with temperature, and it can dominate in large or soft cells. Both need the modes' widths, and so the cubic part of the energy.

Polymorph F1 is an ensemble of orderings. The values are for ordering F1-7 (P1, 60 atoms), ordering F1-1 (P1, 60 atoms), ordering F1-2 (P1, 60 atoms) and ordering F1-10 (P1, 60 atoms), which stand for 52%, 19%, 14% and 7% of its weight at 300 K, each for itself and for any uncalculated orderings that are assigned to it. Its values are their averages with those weights, scaled to add up to one, at every temperature, and a spread is their weighted standard deviation. Each is a periodic ordering, so disorder within a crystal isn't included.

### Ordering F1-7

The structure (60 atoms in the primitive cell) is at rest in the potential, and its harmonic constants come from a supercell of 2940 atoms.

#### How anharmonic it is

Six supercells were drawn at each temperature from the harmonic phonons' own distribution of displacements, with zero-point motion and without modes under 0.3 THz. The measure is the rms of the force that the harmonic constants miss, over the rms of the whole force. The test's supercell is smaller than the phonons', and has harmonic constants of its own. Perturbation theory is taken here to be rough where that passes 0.4.

| T (K) | All atoms | F | Mg | K | Zn | Sn |
| --- | --- | --- | --- | --- | --- | --- |
| 100 | 0.242 | 0.230 | 0.225 | 0.276 | 0.271 | 0.268 |
| 300 | 0.438 | 0.429 | 0.296 | 0.560 | 0.425 | 0.460 |
| 600 | 0.727 | 0.713 | 0.440 | 0.644 | 0.400 | 0.863 |

#### Third-order force constants

Each atom of the primitive cell was moved by ±0.03 Å along each axis, together with each atom within 5.26 Å of it, in a supercell of 240 atoms. That took 91,656 supercells. From the force F on a third atom, Φ = −[F(+,+) − F(+,−) − F(−,+) + F(−,−)]/(4h²), where h is the step. The constants were kept for the 53,634 ordered sets of three atoms, the first in the primitive cell, that all lie within that range of one another. They should not depend on the order of the three, and averaging over the orders changed them by 0.74%. They should also sum to zero over any one atom, since moving the whole crystal costs nothing. The cut-off breaks that rule slightly, and restoring it changed them by 0.92%.

#### Widths

A mode decays into two others, or merges with one, at a rate given by the golden rule, and its width is that rate over 2π. The sum runs over a mesh of 60 wave vectors, of which 31 are distinct, with tetrahedra for the conservation of energy. Natural isotopes add a width that doesn't depend on temperature. Widths here are full widths in THz, and a lifetime is τ = 1/(2π × width). These are the optical modes at Γ. The rule fails for a mode that is wider than its frequency, and overstates the isotopes' width in a flat branch. No separate long-range electric term is added to the phonons, so the splitting of longitudinal from transverse optical modes is missing at Γ and rough near it.

| Mode | THz | Width at 100 K | 300 K | 600 K | From isotopes | Lifetime at 300 K (ps) |
| --- | --- | --- | --- | --- | --- | --- |
| 4 | 0.86 | 0.0846 | 0.2773 | 0.5603 | 0.0001 | 0.574 |
| 5 | 1.02 | 0.0854 | 0.2940 | 0.5980 | 0.0003 | 0.541 |
| 6 | 1.23 | 0.0524 | 0.1761 | 0.3569 | 0.0002 | 0.903 |
| 7 | 1.26 | 0.1281 | 0.4267 | 0.8646 | 0.0004 | 0.373 |
| 8 | 1.37 | 0.0336 | 0.1126 | 0.2282 | 0.0003 | 1.41 |
| 9 | 1.48 | 0.0417 | 0.1450 | 0.2952 | 0.0003 | 1.10 |
| 10 | 1.56 | 0.0557 | 0.1920 | 0.3907 | 0.0005 | 0.827 |
| 11 | 1.67 | 0.0834 | 0.2735 | 0.5531 | 0.0009 | 0.580 |
| 12 | 1.77 | 0.0614 | 0.2148 | 0.4375 | 0.0002 | 0.740 |
| 13 | 1.90 | 0.0654 | 0.2248 | 0.4571 | 0.0001 | 0.708 |
| 14 | 1.93 | 0.0980 | 0.3418 | 0.6964 | 0.0001 | 0.465 |
| 15 | 2.01 | 0.0495 | 0.1828 | 0.3744 | 0.0003 | 0.869 |
| 16 | 2.03 | 0.1025 | 0.3469 | 0.7049 | 0.0003 | 0.458 |
| 17 | 2.09 | 0.0770 | 0.2738 | 0.5585 | 0.0005 | 0.580 |
| 18 | 2.19 | 0.0969 | 0.3306 | 0.6717 | 0.0003 | 0.481 |
| 19 | 2.30 | 0.0924 | 0.3128 | 0.6354 | 0.0007 | 0.508 |
| 20 | 2.37 | 0.1012 | 0.3350 | 0.6780 | 0.0003 | 0.475 |
| 21 | 2.38 | 0.0791 | 0.2604 | 0.5275 | 0.0003 | 0.610 |
| 22 | 2.41 | 0.0915 | 0.3134 | 0.6369 | 0.0003 | 0.507 |
| 23 | 2.55 | 0.1558 | 0.5043 | 1.0187 | 0.0008 | 0.315 |
| 24 | 2.58 | 0.0911 | 0.2956 | 0.5976 | 0.0005 | 0.537 |
| 25 | 2.65 | 0.0851 | 0.2926 | 0.5953 | 0.0002 | 0.543 |
| 26 | 2.71 | 0.0916 | 0.3109 | 0.6316 | 0.0007 | 0.511 |
| 27 | 2.75 | 0.1143 | 0.3741 | 0.7570 | 0.0006 | 0.425 |
| 28 | 2.81 | 0.0628 | 0.2378 | 0.4883 | 0.0002 | 0.669 |
| 29 | 2.90 | 0.0966 | 0.3199 | 0.6483 | 0.0011 | 0.496 |
| 30 | 3.00 | 0.0835 | 0.2855 | 0.5810 | 0.0007 | 0.556 |
| 31 | 3.03 | 0.0684 | 0.2360 | 0.4806 | 0.0013 | 0.671 |
| 32 | 3.06 | 0.1161 | 0.3755 | 0.7589 | 0.0004 | 0.423 |
| 33 | 3.10 | 0.0873 | 0.2990 | 0.6089 | 0.0007 | 0.531 |
| 34 | 3.18 | 0.0818 | 0.2814 | 0.5731 | 0.0007 | 0.564 |
| 35 | 3.22 | 0.0678 | 0.2426 | 0.4965 | 0.0006 | 0.655 |
| 36 | 3.27 | 0.0685 | 0.2386 | 0.4864 | 0.0007 | 0.665 |
| 37 | 3.29 | 0.0680 | 0.2368 | 0.4830 | 0.0007 | 0.670 |
| 38 | 3.35 | 0.0908 | 0.3029 | 0.6146 | 0.0013 | 0.523 |
| 39 | 3.37 | 0.0617 | 0.2212 | 0.4526 | 0.0006 | 0.717 |
| 40 | 3.47 | 0.0901 | 0.3044 | 0.6194 | 0.0012 | 0.521 |
| 41 | 3.52 | 0.0900 | 0.3060 | 0.6234 | 0.0008 | 0.519 |
| 42 | 3.54 | 0.0857 | 0.2916 | 0.5933 | 0.0007 | 0.544 |
| 43 | 3.58 | 0.0689 | 0.2396 | 0.4890 | 0.0010 | 0.661 |
| 44 | 3.64 | 0.0707 | 0.2471 | 0.5049 | 0.0007 | 0.642 |
| 45 | 3.65 | 0.0732 | 0.2505 | 0.5100 | 0.0011 | 0.632 |
| 46 | 3.69 | 0.0619 | 0.2195 | 0.4491 | 0.0009 | 0.722 |
| 47 | 3.71 | 0.0631 | 0.2255 | 0.4619 | 0.0019 | 0.700 |
| 48 | 3.81 | 0.0691 | 0.2387 | 0.4867 | 0.0018 | 0.662 |
| 49 | 3.86 | 0.1104 | 0.3827 | 0.7816 | 0.0013 | 0.415 |
| 50 | 3.89 | 0.0709 | 0.2428 | 0.4956 | 0.0015 | 0.652 |
| 51 | 3.93 | 0.0946 | 0.3121 | 0.6334 | 0.0008 | 0.509 |
| 52 | 3.96 | 0.0654 | 0.2268 | 0.4640 | 0.0023 | 0.695 |
| 53 | 3.99 | 0.0777 | 0.2630 | 0.5358 | 0.0013 | 0.602 |
| 54 | 4.01 | 0.0732 | 0.2412 | 0.4893 | 0.0009 | 0.657 |
| 55 | 4.09 | 0.0613 | 0.2126 | 0.4348 | 0.0014 | 0.744 |
| 56 | 4.17 | 0.0876 | 0.2926 | 0.5955 | 0.0020 | 0.540 |
| 57 | 4.23 | 0.0801 | 0.2670 | 0.5429 | 0.0017 | 0.592 |
| 58 | 4.26 | 0.0849 | 0.2774 | 0.5625 | 0.0011 | 0.571 |
| 59 | 4.28 | 0.0653 | 0.2265 | 0.4636 | 0.0033 | 0.693 |
| 60 | 4.36 | 0.1090 | 0.3511 | 0.7111 | 0.0013 | 0.452 |
| 61 | 4.40 | 0.0788 | 0.2660 | 0.5419 | 0.0020 | 0.594 |
| 62 | 4.44 | 0.1312 | 0.4162 | 0.8413 | 0.0018 | 0.381 |
| 63 | 4.47 | 0.0915 | 0.3029 | 0.6157 | 0.0012 | 0.523 |
| 64 | 4.50 | 0.0812 | 0.2698 | 0.5485 | 0.0033 | 0.583 |
| 65 | 4.54 | 0.0885 | 0.2941 | 0.5985 | 0.0031 | 0.536 |
| 66 | 4.56 | 0.0987 | 0.3187 | 0.6455 | 0.0009 | 0.498 |
| 67 | 4.58 | 0.0993 | 0.3267 | 0.6635 | 0.0008 | 0.486 |
| 68 | 4.65 | 0.0940 | 0.3050 | 0.6183 | 0.0020 | 0.518 |
| 69 | 4.70 | 0.1186 | 0.3816 | 0.7723 | 0.0017 | 0.415 |
| 70 | 4.76 | 0.1024 | 0.3364 | 0.6824 | 0.0006 | 0.472 |
| 71 | 4.83 | 0.0910 | 0.2922 | 0.5919 | 0.0013 | 0.542 |
| 72 | 4.88 | 0.1370 | 0.4328 | 0.8749 | 0.0009 | 0.367 |
| 73 | 4.92 | 0.1290 | 0.4101 | 0.8300 | 0.0011 | 0.387 |
| 74 | 4.97 | 0.0999 | 0.3138 | 0.6336 | 0.0010 | 0.506 |
| 75 | 5.00 | 0.1157 | 0.3724 | 0.7548 | 0.0009 | 0.426 |
| 76 | 5.02 | 0.0996 | 0.3167 | 0.6413 | 0.0013 | 0.501 |
| 77 | 5.13 | 0.0963 | 0.3032 | 0.6128 | 0.0004 | 0.524 |
| 78 | 5.19 | 0.1049 | 0.3270 | 0.6598 | 0.0008 | 0.485 |
| 79 | 5.24 | 0.1022 | 0.3238 | 0.6554 | 0.0006 | 0.491 |
| 80 | 5.27 | 0.1210 | 0.3723 | 0.7504 | 0.0009 | 0.427 |
| 81 | 5.30 | 0.1216 | 0.3716 | 0.7482 | 0.0005 | 0.428 |
| 82 | 5.37 | 0.1245 | 0.3808 | 0.7669 | 0.0006 | 0.417 |
| 83 | 5.43 | 0.1182 | 0.3803 | 0.7712 | 0.0010 | 0.417 |
| 84 | 5.45 | 0.1354 | 0.4183 | 0.8441 | 0.0018 | 0.379 |
| 85 | 5.49 | 0.1256 | 0.3829 | 0.7716 | 0.0012 | 0.414 |
| 86 | 5.54 | 0.1297 | 0.4000 | 0.8072 | 0.0005 | 0.397 |
| 87 | 5.56 | 0.1074 | 0.3370 | 0.6824 | 0.0008 | 0.471 |
| 88 | 5.58 | 0.1142 | 0.3463 | 0.6970 | 0.0006 | 0.459 |
| 89 | 5.65 | 0.1103 | 0.3414 | 0.6890 | 0.0008 | 0.465 |
| 90 | 5.69 | 0.1101 | 0.3408 | 0.6882 | 0.0003 | 0.467 |
| 91 | 5.73 | 0.1450 | 0.4494 | 0.9084 | 0.0010 | 0.353 |
| 92 | 5.82 | 0.1241 | 0.3753 | 0.7560 | 0.0005 | 0.424 |
| 93 | 5.88 | 0.0970 | 0.3004 | 0.6079 | 0.0008 | 0.528 |
| 94 | 5.95 | 0.1469 | 0.4479 | 0.9028 | 0.0010 | 0.355 |
| 95 | 5.98 | 0.1104 | 0.3350 | 0.6758 | 0.0010 | 0.474 |
| 96 | 6.04 | 0.1254 | 0.3746 | 0.7533 | 0.0002 | 0.425 |
| 97 | 6.08 | 0.1073 | 0.3243 | 0.6533 | 0.0007 | 0.490 |
| 98 | 6.17 | 0.1248 | 0.3782 | 0.7624 | 0.0008 | 0.420 |
| 99 | 6.19 | 0.1334 | 0.3993 | 0.8037 | 0.0006 | 0.398 |
| 100 | 6.24 | 0.1576 | 0.4704 | 0.9459 | 0.0004 | 0.338 |
| 101 | 6.26 | 0.1085 | 0.3247 | 0.6538 | 0.0007 | 0.489 |
| 102 | 6.33 | 0.1547 | 0.4544 | 0.9111 | 0.0004 | 0.350 |
| 103 | 6.37 | 0.1500 | 0.4440 | 0.8917 | 0.0002 | 0.358 |
| 104 | 6.40 | 0.1414 | 0.4293 | 0.8651 | 0.0010 | 0.370 |
| 105 | 6.46 | 0.1452 | 0.4305 | 0.8658 | 0.0004 | 0.369 |
| 106 | 6.52 | 0.1108 | 0.3282 | 0.6599 | 0.0020 | 0.482 |
| 107 | 6.57 | 0.1427 | 0.4200 | 0.8438 | 0.0012 | 0.378 |
| 108 | 6.64 | 0.1555 | 0.4658 | 0.9381 | 0.0008 | 0.341 |
| 109 | 6.65 | 0.1637 | 0.4828 | 0.9698 | 0.0007 | 0.329 |
| 110 | 6.78 | 0.1354 | 0.4035 | 0.8128 | 0.0005 | 0.394 |
| 111 | 6.89 | 0.1728 | 0.5005 | 1.0040 | 0.0005 | 0.318 |
| 112 | 6.94 | 0.1662 | 0.4955 | 0.9972 | 0.0005 | 0.321 |
| 113 | 7.09 | 0.2105 | 0.6198 | 1.2457 | 0.0004 | 0.257 |
| 114 | 7.16 | 0.1852 | 0.5245 | 1.0484 | 0.0008 | 0.303 |
| 115 | 7.22 | 0.1317 | 0.3753 | 0.7511 | 0.0004 | 0.424 |
| 116 | 7.41 | 0.2091 | 0.6085 | 1.2196 | 0.0001 | 0.262 |
| 117 | 7.51 | 0.1610 | 0.4571 | 0.9145 | 0.0005 | 0.348 |
| 118 | 7.63 | 0.1969 | 0.5557 | 1.1101 | 0.0010 | 0.286 |
| 119 | 7.67 | 0.1783 | 0.5101 | 1.0204 | 0.0004 | 0.312 |
| 120 | 7.77 | 0.1348 | 0.4140 | 0.8368 | 0.0024 | 0.382 |
| 121 | 7.85 | 0.1537 | 0.4334 | 0.8667 | 0.0023 | 0.365 |
| 122 | 7.96 | 0.1366 | 0.3898 | 0.7812 | 0.0040 | 0.404 |
| 123 | 8.03 | 0.1921 | 0.5189 | 1.0308 | 0.0009 | 0.306 |
| 124 | 8.11 | 0.1507 | 0.4213 | 0.8413 | 0.0030 | 0.375 |
| 125 | 8.13 | 0.1947 | 0.5493 | 1.0992 | 0.0011 | 0.289 |
| 126 | 8.34 | 0.1811 | 0.5010 | 0.9992 | 0.0006 | 0.317 |
| 127 | 8.39 | 0.1706 | 0.4487 | 0.8880 | 0.0002 | 0.355 |
| 128 | 8.41 | 0.2229 | 0.6202 | 1.2366 | 0.0021 | 0.256 |
| 129 | 8.49 | 0.1644 | 0.4432 | 0.8808 | 0.0006 | 0.359 |
| 130 | 8.59 | 0.1617 | 0.4332 | 0.8602 | 0.0009 | 0.367 |
| 131 | 8.70 | 0.1557 | 0.4073 | 0.8066 | 0.0009 | 0.390 |
| 132 | 8.72 | 0.1782 | 0.4670 | 0.9245 | 0.0020 | 0.339 |
| 133 | 8.88 | 0.1686 | 0.4553 | 0.9057 | 0.0009 | 0.349 |
| 134 | 8.95 | 0.1658 | 0.4594 | 0.9176 | 0.0010 | 0.346 |
| 135 | 8.99 | 0.2037 | 0.5667 | 1.1314 | 0.0005 | 0.281 |
| 136 | 9.41 | 0.1863 | 0.5276 | 1.0566 | 0.0017 | 0.301 |
| 137 | 9.48 | 0.2301 | 0.7454 | 1.5249 | 0.0000 | 0.214 |
| 138 | 9.54 | 0.2081 | 0.6900 | 1.4154 | 0.0003 | 0.231 |
| 139 | 9.71 | 0.1924 | 0.5978 | 1.2151 | 0.0004 | 0.266 |
| 140 | 9.73 | 0.1929 | 0.6047 | 1.2301 | 0.0005 | 0.263 |
| 141 | 9.95 | 0.2809 | 0.7660 | 1.5240 | 0.0002 | 0.208 |
| 142 | 10.25 | 0.1702 | 0.4759 | 0.9529 | 0.0006 | 0.334 |
| 143 | 10.38 | 0.3438 | 0.8885 | 1.7555 | 0.0012 | 0.179 |
| 144 | 10.60 | 0.1126 | 0.3227 | 0.6492 | 0.0134 | 0.474 |
| 145 | 10.76 | 0.1228 | 0.3238 | 0.6431 | 0.0046 | 0.485 |
| 146 | 10.83 | 0.1239 | 0.3356 | 0.6688 | 0.0147 | 0.454 |
| 147 | 10.88 | 0.1082 | 0.2981 | 0.5965 | 0.0272 | 0.489 |
| 148 | 11.08 | 0.1731 | 0.4742 | 0.9454 | 0.0043 | 0.333 |
| 149 | 11.19 | 0.2692 | 0.7373 | 1.4658 | 0.0020 | 0.215 |
| 150 | 11.41 | 0.1211 | 0.3213 | 0.6381 | 0.0181 | 0.469 |
| 151 | 11.49 | 0.1701 | 0.4505 | 0.8926 | 0.0131 | 0.343 |
| 152 | 11.90 | 0.2297 | 0.6446 | 1.2885 | 0.0089 | 0.244 |
| 153 | 12.04 | 0.1539 | 0.4173 | 0.8302 | 0.0149 | 0.368 |
| 154 | 12.23 | 0.2120 | 0.5678 | 1.1279 | 0.0046 | 0.278 |
| 155 | 12.31 | 0.2602 | 0.6675 | 1.3160 | 0.0087 | 0.235 |
| 156 | 12.69 | 0.2269 | 0.5596 | 1.0966 | 0.0081 | 0.280 |
| 157 | 12.72 | 0.2078 | 0.5032 | 0.9828 | 0.0039 | 0.314 |
| 158 | 12.74 | 0.2574 | 0.6696 | 1.3223 | 0.0077 | 0.235 |
| 159 | 12.86 | 0.3058 | 0.7702 | 1.5158 | 0.0048 | 0.205 |
| 160 | 12.96 | 0.2632 | 0.6571 | 1.2902 | 0.0071 | 0.240 |
| 161 | 12.98 | 0.1887 | 0.4827 | 0.9520 | 0.0075 | 0.325 |
| 162 | 13.31 | 0.3333 | 0.8630 | 1.7040 | 0.0092 | 0.182 |
| 163 | 13.36 | 0.3443 | 0.8500 | 1.6636 | 0.0062 | 0.186 |
| 164 | 13.46 | 0.2927 | 0.7126 | 1.3922 | 0.0088 | 0.221 |
| 165 | 13.57 | 0.3500 | 0.8725 | 1.7119 | 0.0297 | 0.176 |
| 166 | 13.71 | 0.3146 | 0.7947 | 1.5628 | 0.0431 | 0.190 |
| 167 | 13.77 | 0.4051 | 0.9782 | 1.9071 | 0.0490 | 0.155 |
| 168 | 14.04 | 0.2480 | 0.5880 | 1.1412 | 0.0016 | 0.270 |
| 169 | 14.08 | 0.2062 | 0.4921 | 0.9563 | 0.0010 | 0.323 |
| 170 | 14.28 | 0.2352 | 0.5451 | 1.0536 | 0.0029 | 0.290 |
| 171 | 14.32 | 0.2430 | 0.6056 | 1.1879 | 0.0390 | 0.247 |
| 172 | 14.46 | 0.2293 | 0.5244 | 1.0113 | 0.0098 | 0.298 |
| 173 | 14.62 | 0.2268 | 0.5223 | 1.0094 | 0.0042 | 0.302 |
| 174 | 14.84 | 0.2666 | 0.5665 | 1.0785 | 0.0027 | 0.280 |
| 175 | 14.89 | 0.2396 | 0.5598 | 1.0856 | 0.0984 | 0.242 |
| 176 | 15.21 | 0.3074 | 0.6345 | 1.2004 | 0.0010 | 0.250 |
| 177 | 15.23 | 0.2292 | 0.4733 | 0.8956 | 0.0008 | 0.336 |
| 178 | 15.50 | 0.3514 | 0.7309 | 1.3845 | 0.0012 | 0.217 |
| 179 | 15.79 | 0.3374 | 0.6882 | 1.2975 | 0.0030 | 0.230 |
| 180 | 16.49 | 0.4528 | 0.9102 | 1.7083 | 0.0030 | 0.174 |

Over the whole mesh at 300 K, with the branches numbered by frequency and the means weighted by heat capacity:

| Branch | Mean THz | Heat capacity (kJ/(m³ K)) | Mean speed (km/s) | Mean width (THz) | Particle conductivity (mW/(m K)) |
| --- | --- | --- | --- | --- | --- |
| 1 | 0.76 | 14.6 | 0.794 | 0.1824 | 11.5 |
| 2 | 0.91 | 14.6 | 0.786 | 0.1444 | 15.4 |
| 3 | 1.04 | 14.6 | 0.606 | 0.1523 | 6.0 |
| 4 | 1.12 | 14.8 | 0.438 | 0.1589 | 1.6 |
| 5 | 1.22 | 14.8 | 0.453 | 0.2020 | 1.2 |
| 6 | 1.34 | 14.8 | 0.384 | 0.2061 | 1.1 |
| 7 | 1.42 | 14.8 | 0.424 | 0.2120 | 1.0 |
| 8 | 1.50 | 14.8 | 0.421 | 0.1974 | 0.9 |
| 9 | 1.60 | 14.8 | 0.432 | 0.1914 | 1.2 |
| 10 | 1.68 | 14.8 | 0.363 | 0.2108 | 0.6 |
| 11 | 1.77 | 14.8 | 0.508 | 0.2243 | 1.2 |
| 12 | 1.86 | 14.8 | 0.467 | 0.2455 | 1.0 |
| 13 | 1.96 | 14.7 | 0.439 | 0.3126 | 0.8 |
| 14 | 2.04 | 14.7 | 0.344 | 0.3263 | 0.4 |
| 15 | 2.10 | 14.7 | 0.438 | 0.2915 | 0.7 |
| 16 | 2.18 | 14.7 | 0.389 | 0.2975 | 0.5 |
| 17 | 2.25 | 14.7 | 0.380 | 0.2864 | 0.5 |
| 18 | 2.32 | 14.7 | 0.447 | 0.2802 | 0.8 |
| 19 | 2.39 | 14.7 | 0.382 | 0.3074 | 0.5 |
| 20 | 2.46 | 14.7 | 0.404 | 0.3104 | 0.5 |
| 21 | 2.52 | 14.7 | 0.378 | 0.3078 | 0.5 |
| 22 | 2.58 | 14.7 | 0.389 | 0.3086 | 0.5 |
| 23 | 2.64 | 14.7 | 0.377 | 0.2787 | 0.5 |
| 24 | 2.70 | 14.6 | 0.384 | 0.2725 | 0.5 |
| 25 | 2.75 | 14.6 | 0.324 | 0.2801 | 0.4 |
| 26 | 2.80 | 14.6 | 0.337 | 0.2852 | 0.4 |
| 27 | 2.87 | 14.6 | 0.406 | 0.2864 | 0.6 |
| 28 | 2.92 | 14.6 | 0.294 | 0.2695 | 0.3 |
| 29 | 2.98 | 14.6 | 0.302 | 0.2693 | 0.4 |
| 30 | 3.03 | 14.6 | 0.262 | 0.2693 | 0.2 |
| 31 | 3.08 | 14.6 | 0.350 | 0.2680 | 0.5 |
| 32 | 3.12 | 14.6 | 0.289 | 0.2813 | 0.4 |
| 33 | 3.18 | 14.6 | 0.302 | 0.2583 | 0.4 |
| 34 | 3.23 | 14.5 | 0.311 | 0.2474 | 0.4 |
| 35 | 3.27 | 14.5 | 0.321 | 0.2674 | 0.4 |
| 36 | 3.32 | 14.5 | 0.292 | 0.2669 | 0.3 |
| 37 | 3.38 | 14.5 | 0.282 | 0.2741 | 0.3 |
| 38 | 3.42 | 14.5 | 0.266 | 0.2681 | 0.3 |
| 39 | 3.46 | 14.5 | 0.211 | 0.2632 | 0.2 |
| 40 | 3.51 | 14.5 | 0.280 | 0.2853 | 0.3 |
| 41 | 3.55 | 14.5 | 0.249 | 0.2923 | 0.2 |
| 42 | 3.60 | 14.5 | 0.261 | 0.2893 | 0.2 |
| 43 | 3.64 | 14.5 | 0.254 | 0.2748 | 0.2 |
| 44 | 3.68 | 14.4 | 0.248 | 0.2740 | 0.2 |
| 45 | 3.72 | 14.4 | 0.283 | 0.2656 | 0.3 |
| 46 | 3.76 | 14.4 | 0.240 | 0.2780 | 0.2 |
| 47 | 3.80 | 14.4 | 0.236 | 0.2771 | 0.2 |
| 48 | 3.84 | 14.4 | 0.231 | 0.2854 | 0.2 |
| 49 | 3.87 | 14.4 | 0.246 | 0.2755 | 0.2 |
| 50 | 3.91 | 14.4 | 0.297 | 0.2744 | 0.3 |
| 51 | 3.95 | 14.4 | 0.238 | 0.2799 | 0.2 |
| 52 | 4.00 | 14.4 | 0.237 | 0.2694 | 0.2 |
| 53 | 4.04 | 14.4 | 0.239 | 0.2856 | 0.2 |
| 54 | 4.08 | 14.4 | 0.201 | 0.2755 | 0.1 |
| 55 | 4.12 | 14.3 | 0.250 | 0.2675 | 0.2 |
| 56 | 4.17 | 14.3 | 0.259 | 0.2838 | 0.2 |
| 57 | 4.20 | 14.3 | 0.246 | 0.2844 | 0.2 |
| 58 | 4.24 | 14.3 | 0.220 | 0.2866 | 0.2 |
| 59 | 4.28 | 14.3 | 0.234 | 0.2925 | 0.2 |
| 60 | 4.32 | 14.3 | 0.236 | 0.2880 | 0.2 |
| 61 | 4.37 | 14.3 | 0.219 | 0.3007 | 0.1 |
| 62 | 4.40 | 14.3 | 0.238 | 0.3043 | 0.2 |
| 63 | 4.44 | 14.3 | 0.273 | 0.3061 | 0.2 |
| 64 | 4.48 | 14.2 | 0.266 | 0.2999 | 0.2 |
| 65 | 4.52 | 14.2 | 0.219 | 0.3220 | 0.1 |
| 66 | 4.55 | 14.2 | 0.220 | 0.3084 | 0.2 |
| 67 | 4.59 | 14.2 | 0.238 | 0.3196 | 0.2 |
| 68 | 4.63 | 14.2 | 0.241 | 0.3250 | 0.2 |
| 69 | 4.67 | 14.2 | 0.238 | 0.3318 | 0.2 |
| 70 | 4.71 | 14.2 | 0.269 | 0.3401 | 0.2 |
| 71 | 4.76 | 14.2 | 0.287 | 0.3408 | 0.2 |
| 72 | 4.80 | 14.2 | 0.326 | 0.3450 | 0.3 |
| 73 | 4.85 | 14.1 | 0.304 | 0.3360 | 0.2 |
| 74 | 4.89 | 14.1 | 0.314 | 0.3401 | 0.3 |
| 75 | 4.93 | 14.1 | 0.308 | 0.3500 | 0.3 |
| 76 | 4.97 | 14.1 | 0.323 | 0.3546 | 0.3 |
| 77 | 5.02 | 14.1 | 0.314 | 0.3537 | 0.3 |
| 78 | 5.06 | 14.1 | 0.400 | 0.3534 | 0.5 |
| 79 | 5.11 | 14.1 | 0.338 | 0.3572 | 0.3 |
| 80 | 5.16 | 14.1 | 0.355 | 0.3443 | 0.4 |
| 81 | 5.21 | 14.0 | 0.365 | 0.3439 | 0.4 |
| 82 | 5.26 | 14.0 | 0.365 | 0.3600 | 0.4 |
| 83 | 5.31 | 14.0 | 0.293 | 0.3623 | 0.2 |
| 84 | 5.36 | 14.0 | 0.406 | 0.3553 | 0.5 |
| 85 | 5.40 | 14.0 | 0.288 | 0.3708 | 0.2 |
| 86 | 5.44 | 14.0 | 0.260 | 0.3677 | 0.2 |
| 87 | 5.49 | 14.0 | 0.308 | 0.3786 | 0.3 |
| 88 | 5.53 | 13.9 | 0.319 | 0.3697 | 0.3 |
| 89 | 5.58 | 13.9 | 0.311 | 0.3952 | 0.2 |
| 90 | 5.65 | 13.9 | 0.362 | 0.4025 | 0.3 |
| 91 | 5.72 | 13.9 | 0.311 | 0.3946 | 0.2 |
| 92 | 5.78 | 13.9 | 0.381 | 0.3967 | 0.3 |
| 93 | 5.85 | 13.8 | 0.359 | 0.4050 | 0.3 |
| 94 | 5.94 | 13.8 | 0.382 | 0.3911 | 0.3 |
| 95 | 6.00 | 13.8 | 0.339 | 0.3794 | 0.3 |
| 96 | 6.09 | 13.7 | 0.335 | 0.4232 | 0.3 |
| 97 | 6.16 | 13.7 | 0.367 | 0.4501 | 0.3 |
| 98 | 6.21 | 13.7 | 0.307 | 0.4646 | 0.2 |
| 99 | 6.27 | 13.7 | 0.333 | 0.4489 | 0.2 |
| 100 | 6.32 | 13.7 | 0.321 | 0.4482 | 0.2 |
| 101 | 6.38 | 13.6 | 0.364 | 0.4102 | 0.3 |
| 102 | 6.44 | 13.6 | 0.356 | 0.3968 | 0.3 |
| 103 | 6.51 | 13.6 | 0.418 | 0.4094 | 0.4 |
| 104 | 6.57 | 13.6 | 0.460 | 0.3980 | 0.5 |
| 105 | 6.64 | 13.5 | 0.369 | 0.4080 | 0.3 |
| 106 | 6.71 | 13.5 | 0.352 | 0.4390 | 0.2 |
| 107 | 6.79 | 13.5 | 0.438 | 0.4680 | 0.4 |
| 108 | 6.86 | 13.5 | 0.506 | 0.4759 | 0.6 |
| 109 | 6.92 | 13.4 | 0.582 | 0.4959 | 0.8 |
| 110 | 6.98 | 13.4 | 0.521 | 0.4597 | 0.6 |
| 111 | 7.05 | 13.4 | 0.414 | 0.4967 | 0.3 |
| 112 | 7.12 | 13.4 | 0.326 | 0.4751 | 0.3 |
| 113 | 7.19 | 13.3 | 0.385 | 0.4733 | 0.3 |
| 114 | 7.26 | 13.3 | 0.332 | 0.4762 | 0.2 |
| 115 | 7.35 | 13.3 | 0.342 | 0.4713 | 0.2 |
| 116 | 7.45 | 13.2 | 0.347 | 0.4824 | 0.2 |
| 117 | 7.54 | 13.2 | 0.395 | 0.4552 | 0.3 |
| 118 | 7.62 | 13.2 | 0.347 | 0.4793 | 0.2 |
| 119 | 7.70 | 13.1 | 0.335 | 0.4784 | 0.2 |
| 120 | 7.77 | 13.1 | 0.333 | 0.4706 | 0.2 |
| 121 | 7.84 | 13.1 | 0.302 | 0.4721 | 0.2 |
| 122 | 7.91 | 13.0 | 0.428 | 0.4691 | 0.3 |
| 123 | 8.00 | 13.0 | 0.378 | 0.4908 | 0.2 |
| 124 | 8.08 | 13.0 | 0.384 | 0.4791 | 0.3 |
| 125 | 8.16 | 12.9 | 0.380 | 0.4764 | 0.3 |
| 126 | 8.24 | 12.9 | 0.365 | 0.4880 | 0.2 |
| 127 | 8.32 | 12.9 | 0.368 | 0.4761 | 0.3 |
| 128 | 8.40 | 12.8 | 0.307 | 0.5072 | 0.2 |
| 129 | 8.52 | 12.8 | 0.355 | 0.5336 | 0.2 |
| 130 | 8.65 | 12.7 | 0.416 | 0.4698 | 0.4 |
| 131 | 8.76 | 12.7 | 0.267 | 0.4966 | 0.1 |
| 132 | 8.88 | 12.6 | 0.408 | 0.5944 | 0.3 |
| 133 | 8.99 | 12.6 | 0.418 | 0.4925 | 0.3 |
| 134 | 9.10 | 12.5 | 0.591 | 0.4946 | 0.6 |
| 135 | 9.30 | 12.4 | 0.775 | 0.4755 | 1.1 |
| 136 | 9.54 | 12.3 | 0.383 | 0.5455 | 0.2 |
| 137 | 9.64 | 12.2 | 0.295 | 0.5477 | 0.1 |
| 138 | 9.74 | 12.2 | 0.333 | 0.6027 | 0.2 |
| 139 | 9.82 | 12.2 | 0.401 | 0.6236 | 0.2 |
| 140 | 9.96 | 12.1 | 0.665 | 0.6332 | 0.6 |
| 141 | 10.06 | 12.0 | 0.379 | 0.6140 | 0.2 |
| 142 | 10.20 | 12.0 | 0.307 | 0.5383 | 0.1 |
| 143 | 10.40 | 11.9 | 0.571 | 0.5557 | 0.5 |
| 144 | 10.54 | 11.8 | 0.504 | 0.4656 | 0.4 |
| 145 | 10.63 | 11.8 | 0.445 | 0.5026 | 0.3 |
| 146 | 10.76 | 11.7 | 0.385 | 0.4476 | 0.3 |
| 147 | 10.85 | 11.6 | 0.295 | 0.4428 | 0.2 |
| 148 | 11.00 | 11.6 | 0.578 | 0.4681 | 0.6 |
| 149 | 11.16 | 11.5 | 0.443 | 0.5767 | 0.3 |
| 150 | 11.31 | 11.4 | 0.469 | 0.5512 | 0.3 |
| 151 | 11.44 | 11.3 | 0.614 | 0.5244 | 0.5 |
| 152 | 11.61 | 11.2 | 0.762 | 0.5073 | 0.9 |
| 153 | 11.81 | 11.1 | 1.030 | 0.5194 | 1.5 |
| 154 | 11.94 | 11.1 | 0.971 | 0.5359 | 1.3 |
| 155 | 12.08 | 11.0 | 0.939 | 0.5478 | 1.3 |
| 156 | 12.24 | 10.9 | 0.942 | 0.5847 | 1.1 |
| 157 | 12.36 | 10.8 | 0.954 | 0.6436 | 1.0 |
| 158 | 12.48 | 10.8 | 0.736 | 0.6071 | 0.7 |
| 159 | 12.61 | 10.7 | 0.740 | 0.6840 | 0.6 |
| 160 | 12.74 | 10.6 | 0.586 | 0.6684 | 0.5 |
| 161 | 12.88 | 10.6 | 0.613 | 0.5811 | 0.5 |
| 162 | 13.07 | 10.5 | 0.741 | 0.6879 | 0.6 |
| 163 | 13.17 | 10.4 | 0.609 | 0.7022 | 0.5 |
| 164 | 13.29 | 10.3 | 0.614 | 0.6928 | 0.5 |
| 165 | 13.39 | 10.3 | 0.541 | 0.6645 | 0.5 |
| 166 | 13.65 | 10.1 | 0.118 | 0.9259 | 0.0 |
| 167 | 13.76 | 10.1 | 0.261 | 0.7494 | 0.1 |
| 168 | 14.04 | 9.9 | 0.394 | 0.5446 | 0.2 |
| 169 | 14.36 | 9.8 | 0.371 | 0.6190 | 0.2 |
| 170 | 14.55 | 9.6 | 0.567 | 0.6021 | 0.4 |
| 171 | 14.66 | 9.6 | 0.646 | 0.5950 | 0.4 |
| 172 | 14.82 | 9.5 | 0.679 | 0.6078 | 0.5 |
| 173 | 14.94 | 9.4 | 0.490 | 0.5883 | 0.3 |
| 174 | 15.23 | 9.3 | 0.996 | 0.6658 | 0.9 |
| 175 | 15.37 | 9.2 | 0.821 | 0.6362 | 0.7 |
| 176 | 15.55 | 9.1 | 0.678 | 0.5528 | 0.5 |
| 177 | 15.71 | 9.0 | 0.558 | 0.8176 | 0.3 |
| 178 | 16.01 | 8.8 | 0.886 | 0.8998 | 0.7 |
| 179 | 16.46 | 8.6 | 1.077 | 0.8395 | 1.6 |
| 180 | 16.68 | 8.5 | 0.682 | 0.8380 | 0.3 |

The heat capacity comes to 2.37 MJ/(m³ K), and the last column to 0.105 W/(m K). The mean mode moves at 0.40 km/s and has a width of 0.40 THz, against a mean spacing between branches of 16.99/180 = 0.094 THz. Weighted by the particle conductivity, the median speed is 0.91 km/s, the median lifetime 0.57 ps and the median mean free path 0.39 nm.

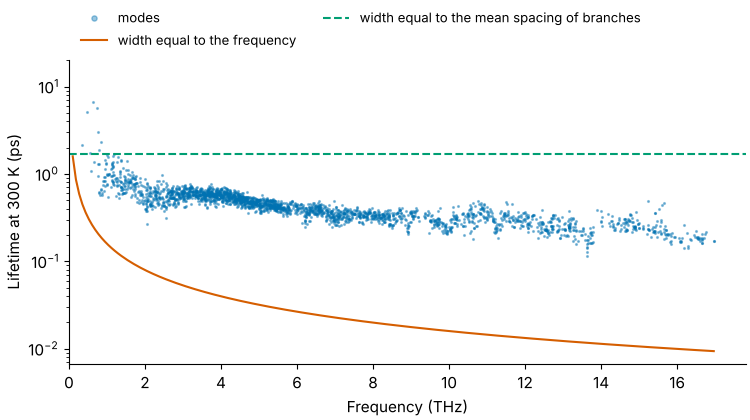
The lifetimes at 300 K of 2,500 modes of ordering F1-7, picked at random from the mesh's distinct wave vectors. Modes below the dashed line overlap their neighbours, as do some above it where branches crowd. Below the solid line a mode would hardly oscillate, and none of those drawn lies there.

#### The conductivity

Conductivities are in W/(m K). x, y and z are the Cartesian axes in which the conventional cell's unit vectors are a = (1.000, 0.000, 0.000), b = (0.018, 1.000, 0.000), c = (0.262, 0.063, 0.963).

| T (K) | xx | yy | zz | yz | xz | xy | Mean as particles | Mean between branches | Mean in total | Width ÷ frequency, capped at 100%, mean by heat capacity |
| --- | --- | --- | --- | --- | --- | --- | --- | --- | --- | --- |
| 50 | 0.792 | 0.535 | 0.343 | −0.002 | 0.007 | 0.002 | 0.444 | 0.112 | 0.557 | 1.3% |
| 100 | 0.717 | 0.596 | 0.379 | 0.000 | 0.019 | 0.005 | 0.234 | 0.330 | 0.564 | 2.7% |
| 150 | 0.782 | 0.685 | 0.454 | 0.000 | 0.025 | 0.009 | 0.175 | 0.465 | 0.640 | 3.9% |
| 200 | 0.823 | 0.733 | 0.508 | 0.000 | 0.027 | 0.012 | 0.143 | 0.545 | 0.688 | 5.1% |
| 300 | 0.848 | 0.767 | 0.571 | 0.000 | 0.029 | 0.015 | 0.105 | 0.623 | 0.729 | 7.6% |
| 400 | 0.842 | 0.768 | 0.604 | 0.000 | 0.029 | 0.016 | 0.082 | 0.656 | 0.738 | 10.0% |
| 500 | 0.827 | 0.759 | 0.624 | 0.000 | 0.028 | 0.016 | 0.068 | 0.669 | 0.737 | 12.5% |
| 600 | 0.810 | 0.748 | 0.636 | 0.000 | 0.028 | 0.016 | 0.057 | 0.674 | 0.731 | 14.9% |
| 750 | 0.785 | 0.729 | 0.646 | 0.000 | 0.027 | 0.016 | 0.046 | 0.674 | 0.720 | 18.6% |
| 900 | 0.762 | 0.712 | 0.650 | 0.000 | 0.026 | 0.016 | 0.039 | 0.669 | 0.708 | 22.3% |

At 300 K the principal values are 0.568, 0.764 and 0.854, and the terms between branches give 86% of the mean. From 300 to 600 K the mean goes as T to the power 0.00, where particles with a classical heat capacity would give −1. The value at 50 K hangs on few modes, and is the least sure.

With the heat capacity C, the mean conductivity gives the diffusivity κ/C, which sets how fast a change of temperature spreads, and the effusivity √(κC), which sets how much heat a surface takes up.

| T (K) | κ (W/(m K)) | C (MJ/(m³ K)) | Diffusivity (mm²/s) | Effusivity (W √s/(m² K)) |
| --- | --- | --- | --- | --- |
| 100 | 0.564 | 1.37 | 0.411 | 880 |
| 300 | 0.729 | 2.37 | 0.307 | 1320 |
| 600 | 0.731 | 2.59 | 0.282 | 1380 |

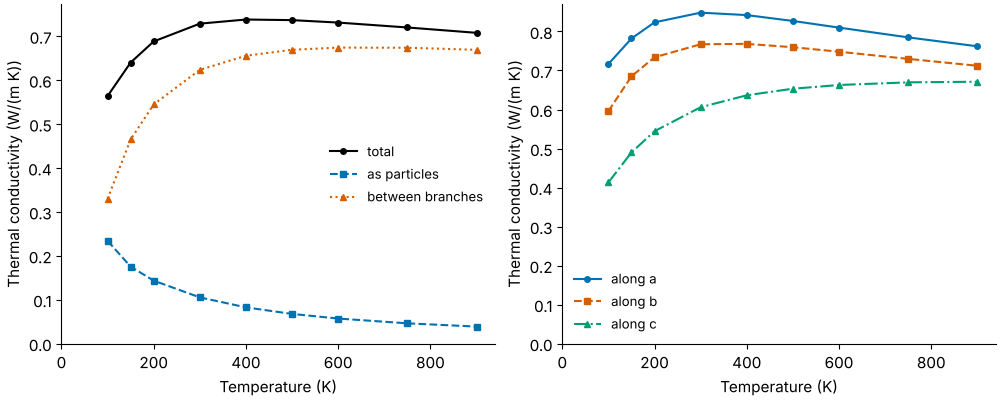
The lattice's thermal conductivity of ordering F1-7, from the first run (on a mesh, with Lorentzian lines), as the mean over directions with its two parts (left), and in total along the conventional cell's axes (right).

#### Which phonons carry it

| Frequency (THz) | Particle conductivity at 300 K (mW/(m K)) |
| --- | --- |
| 0.00 to 0.85 | 29.7 |
| 0.85 to 1.70 | 10.9 |
| 1.70 to 2.54 | 7.4 |
| 2.54 to 3.39 | 6.5 |
| 3.39 to 4.24 | 4.5 |
| 4.24 to 5.09 | 4.6 |
| 5.09 to 5.94 | 4.5 |
| 5.94 to 6.79 | 4.3 |
| 6.79 to 7.63 | 3.9 |
| 7.63 to 8.48 | 2.5 |
| 8.48 to 9.33 | 2.5 |
| 9.33 to 10.18 | 2.0 |
| 10.18 to 11.03 | 2.4 |
| 11.03 to 11.88 | 3.6 |
| 11.88 to 12.72 | 6.3 |
| 12.72 to 13.57 | 2.6 |
| 13.57 to 14.42 | 0.5 |
| 14.42 to 15.27 | 2.3 |
| 15.27 to 16.12 | 2.3 |
| 16.12 to 16.97 | 1.9 |

| Mean free path up to (nm) | Share of the particle conductivity |
| --- | --- |
| 0.060 | 0.4% |
| 0.12 | 4.9% |
| 0.24 | 26.8% |
| 0.48 | 56.4% |
| 0.96 | 67.9% |
| 1.9 | 74.0% |
| 3.9 | 78.8% |
| 7.7 | 80.4% |

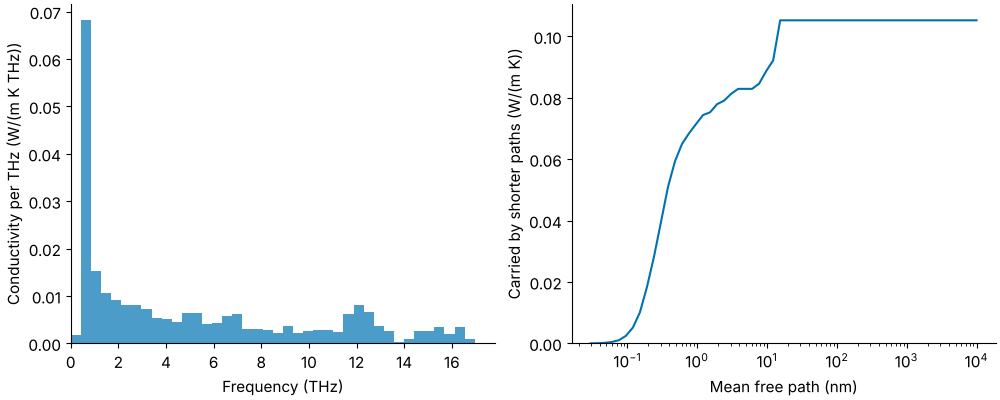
Which phonons of ordering F1-7 carry the particle part of the conductivity at 300 K, by frequency (left) and accumulated over mean free path (right). Half of it comes from under 3.1 THz, and half from paths shorter than 0.39 nm.

Walls a distance L apart add a rate of about v/L to each mode. This is the mean conductivity with them, taking the terms between branches as unchanged, beside that of an isotopically pure crystal.

| T (K) | Large crystal | L = 10 nm | L = 30 nm | L = 100 nm | L = 1,000 nm | No isotopes |
| --- | --- | --- | --- | --- | --- | --- |
| 100 | 0.564 | 0.477 | 0.509 | 0.538 | 0.560 | 0.565 |
| 300 | 0.729 | 0.712 | 0.721 | 0.726 | 0.728 | 0.729 |
| 600 | 0.731 | 0.726 | 0.729 | 0.730 | 0.731 | 0.731 |

#### Convergence

At 300 K, as means over directions in W/(m K):

| Run | Wave vectors | Range of the constants (Å) | As particles | Between branches | Total |
| --- | --- | --- | --- | --- | --- |
| Main | 60 | 5.26 | 0.105 | 0.623 | 0.729 |
| Coarser mesh | 24 | 5.26 | 0.082 | 0.623 | 0.704 |
| Coarser mesh and shorter range | 24 | 4.31 | 0.084 | 0.622 | 0.706 |

The runs' differences give an error bar on the mean at 300 K. Where the finer mesh gives more, what a mesh misses is taken to go as its spacing.

| Source | Arithmetic | Change (W/(m K)) |
| --- | --- | --- |
| Mesh, carried on to an endless one | (0.729 − 0.704)/(∛(60/24) − 1) | 0.070 |
| Range of the constants | 0.706 − 0.704 | 0.002 |

The root of the sum of their squares is 0.070 W/(m K).

A finite mesh misses the longest sound waves, and relaxation times treat collisions that keep the crystal momentum as if they resisted the flow. Both tend to make the value too low, and leaving out four-phonon scattering and defects makes it too high.

### Ordering F1-1

The structure (60 atoms in the primitive cell) is at rest in the potential, and its harmonic constants come from a supercell of 2940 atoms.

#### How anharmonic it is

Six supercells were drawn at each temperature from the harmonic phonons' own distribution of displacements, with zero-point motion and without modes under 0.3 THz. The measure is the rms of the force that the harmonic constants miss, over the rms of the whole force. The test's supercell is smaller than the phonons', and has harmonic constants of its own. Perturbation theory is taken here to be rough where that passes 0.4.

| T (K) | All atoms | F | Mg | K | Zn | Sn |
| --- | --- | --- | --- | --- | --- | --- |
| 100 | 0.233 | 0.218 | 0.221 | 0.268 | 0.262 | 0.272 |
| 300 | 0.376 | 0.363 | 0.273 | 0.455 | 0.344 | 0.439 |
| 600 | 0.667 | 0.661 | 0.380 | 0.672 | 0.426 | 0.779 |

#### Third-order force constants

Each atom of the primitive cell was moved by ±0.03 Å along each axis, together with each atom within 5.33 Å of it, in a supercell of 240 atoms. That took 93,240 supercells. From the force F on a third atom, Φ = −[F(+,+) − F(+,−) − F(−,+) + F(−,−)]/(4h²), where h is the step. The constants were kept for the 55,218 ordered sets of three atoms, the first in the primitive cell, that all lie within that range of one another. They should not depend on the order of the three, and averaging over the orders changed them by 0.73%. They should also sum to zero over any one atom, since moving the whole crystal costs nothing. The cut-off breaks that rule slightly, and restoring it changed them by 0.91%.

#### Widths

A mode decays into two others, or merges with one, at a rate given by the golden rule, and its width is that rate over 2π. The sum runs over a mesh of 60 wave vectors, of which 31 are distinct, with tetrahedra for the conservation of energy. Natural isotopes add a width that doesn't depend on temperature. Widths here are full widths in THz, and a lifetime is τ = 1/(2π × width). These are the optical modes at Γ. The rule fails for a mode that is wider than its frequency, and overstates the isotopes' width in a flat branch. No separate long-range electric term is added to the phonons, so the splitting of longitudinal from transverse optical modes is missing at Γ and rough near it.

| Mode | THz | Width at 100 K | 300 K | 600 K | From isotopes | Lifetime at 300 K (ps) |
| --- | --- | --- | --- | --- | --- | --- |
| 4 | 0.85 | 0.0861 | 0.2829 | 0.5717 | 0.0001 | 0.562 |
| 5 | 1.06 | 0.0816 | 0.2823 | 0.5748 | 0.0002 | 0.563 |
| 6 | 1.22 | 0.0623 | 0.2110 | 0.4283 | 0.0004 | 0.753 |
| 7 | 1.24 | 0.0873 | 0.2921 | 0.5916 | 0.0001 | 0.545 |
| 8 | 1.37 | 0.0347 | 0.1180 | 0.2396 | 0.0003 | 1.35 |
| 9 | 1.47 | 0.0442 | 0.1545 | 0.3145 | 0.0003 | 1.03 |
| 10 | 1.55 | 0.0550 | 0.1928 | 0.3927 | 0.0006 | 0.823 |
| 11 | 1.67 | 0.0840 | 0.2775 | 0.5615 | 0.0006 | 0.572 |
| 12 | 1.72 | 0.0736 | 0.2630 | 0.5367 | 0.0003 | 0.604 |
| 13 | 1.87 | 0.0625 | 0.2278 | 0.4655 | 0.0001 | 0.698 |
| 14 | 1.91 | 0.0832 | 0.2878 | 0.5856 | 0.0001 | 0.553 |
| 15 | 1.97 | 0.0704 | 0.2539 | 0.5198 | 0.0001 | 0.627 |
| 16 | 2.07 | 0.0579 | 0.2029 | 0.4137 | 0.0006 | 0.782 |
| 17 | 2.07 | 0.1033 | 0.3416 | 0.6922 | 0.0002 | 0.466 |
| 18 | 2.22 | 0.0792 | 0.2781 | 0.5667 | 0.0003 | 0.572 |
| 19 | 2.36 | 0.1279 | 0.4222 | 0.8552 | 0.0004 | 0.377 |
| 20 | 2.38 | 0.0853 | 0.2773 | 0.5605 | 0.0003 | 0.573 |
| 21 | 2.38 | 0.0908 | 0.3021 | 0.6120 | 0.0005 | 0.526 |
| 22 | 2.47 | 0.0696 | 0.2448 | 0.4988 | 0.0006 | 0.649 |
| 23 | 2.57 | 0.0715 | 0.2389 | 0.4845 | 0.0007 | 0.664 |
| 24 | 2.61 | 0.1060 | 0.3519 | 0.7130 | 0.0006 | 0.452 |
| 25 | 2.69 | 0.0788 | 0.2668 | 0.5419 | 0.0004 | 0.596 |
| 26 | 2.73 | 0.0901 | 0.3097 | 0.6301 | 0.0009 | 0.512 |
| 27 | 2.82 | 0.0746 | 0.2567 | 0.5225 | 0.0006 | 0.618 |
| 28 | 2.88 | 0.0956 | 0.3182 | 0.6451 | 0.0007 | 0.499 |
| 29 | 2.98 | 0.0579 | 0.2138 | 0.4383 | 0.0003 | 0.744 |
| 30 | 3.02 | 0.0839 | 0.2772 | 0.5619 | 0.0013 | 0.571 |
| 31 | 3.05 | 0.0714 | 0.2446 | 0.4976 | 0.0006 | 0.649 |
| 32 | 3.07 | 0.1040 | 0.3520 | 0.7155 | 0.0009 | 0.451 |
| 33 | 3.13 | 0.0852 | 0.2959 | 0.6032 | 0.0005 | 0.537 |
| 34 | 3.23 | 0.0677 | 0.2356 | 0.4803 | 0.0006 | 0.674 |
| 35 | 3.25 | 0.0892 | 0.3021 | 0.6145 | 0.0008 | 0.525 |
| 36 | 3.30 | 0.0640 | 0.2268 | 0.4633 | 0.0014 | 0.698 |
| 37 | 3.32 | 0.0734 | 0.2567 | 0.5240 | 0.0006 | 0.619 |
| 38 | 3.35 | 0.0922 | 0.3083 | 0.6255 | 0.0013 | 0.514 |
| 39 | 3.40 | 0.0592 | 0.2131 | 0.4364 | 0.0006 | 0.745 |
| 40 | 3.51 | 0.1014 | 0.3385 | 0.6875 | 0.0014 | 0.468 |
| 41 | 3.53 | 0.0586 | 0.2131 | 0.4382 | 0.0008 | 0.744 |
| 42 | 3.56 | 0.0809 | 0.2737 | 0.5565 | 0.0011 | 0.579 |
| 43 | 3.58 | 0.0744 | 0.2589 | 0.5279 | 0.0013 | 0.612 |
| 44 | 3.65 | 0.0703 | 0.2420 | 0.4931 | 0.0007 | 0.656 |
| 45 | 3.71 | 0.0658 | 0.2352 | 0.4830 | 0.0017 | 0.672 |
| 46 | 3.74 | 0.0657 | 0.2286 | 0.4666 | 0.0008 | 0.694 |
| 47 | 3.79 | 0.0558 | 0.2009 | 0.4121 | 0.0026 | 0.782 |
| 48 | 3.82 | 0.0714 | 0.2458 | 0.5016 | 0.0008 | 0.645 |
| 49 | 3.88 | 0.0934 | 0.3225 | 0.6590 | 0.0019 | 0.491 |
| 50 | 3.90 | 0.0646 | 0.2283 | 0.4683 | 0.0017 | 0.692 |
| 51 | 3.93 | 0.0917 | 0.3010 | 0.6104 | 0.0014 | 0.526 |
| 52 | 3.94 | 0.0732 | 0.2526 | 0.5158 | 0.0011 | 0.627 |
| 53 | 4.03 | 0.0773 | 0.2572 | 0.5232 | 0.0006 | 0.617 |
| 54 | 4.06 | 0.0802 | 0.2689 | 0.5469 | 0.0013 | 0.589 |
| 55 | 4.11 | 0.0645 | 0.2206 | 0.4502 | 0.0008 | 0.719 |
| 56 | 4.19 | 0.0972 | 0.3160 | 0.6399 | 0.0014 | 0.501 |
| 57 | 4.22 | 0.0738 | 0.2494 | 0.5079 | 0.0032 | 0.630 |
| 58 | 4.24 | 0.0890 | 0.3019 | 0.6150 | 0.0011 | 0.525 |
| 59 | 4.31 | 0.0667 | 0.2328 | 0.4770 | 0.0021 | 0.678 |
| 60 | 4.34 | 0.1182 | 0.3787 | 0.7666 | 0.0019 | 0.418 |
| 61 | 4.40 | 0.0792 | 0.2627 | 0.5338 | 0.0025 | 0.600 |
| 62 | 4.44 | 0.1155 | 0.3775 | 0.7660 | 0.0017 | 0.420 |
| 63 | 4.46 | 0.0920 | 0.3025 | 0.6144 | 0.0015 | 0.524 |
| 64 | 4.51 | 0.0770 | 0.2564 | 0.5215 | 0.0025 | 0.615 |
| 65 | 4.53 | 0.0867 | 0.2887 | 0.5873 | 0.0016 | 0.548 |
| 66 | 4.56 | 0.0850 | 0.2801 | 0.5689 | 0.0018 | 0.564 |
| 67 | 4.63 | 0.0992 | 0.3227 | 0.6541 | 0.0024 | 0.490 |
| 68 | 4.66 | 0.0911 | 0.2986 | 0.6061 | 0.0017 | 0.530 |
| 69 | 4.71 | 0.0749 | 0.2488 | 0.5059 | 0.0016 | 0.636 |
| 70 | 4.77 | 0.1068 | 0.3467 | 0.7024 | 0.0008 | 0.458 |
| 71 | 4.80 | 0.1131 | 0.3617 | 0.7322 | 0.0009 | 0.439 |
| 72 | 4.81 | 0.1132 | 0.3675 | 0.7454 | 0.0007 | 0.432 |
| 73 | 4.94 | 0.1049 | 0.3435 | 0.6976 | 0.0008 | 0.462 |
| 74 | 4.99 | 0.1027 | 0.3256 | 0.6594 | 0.0019 | 0.486 |
| 75 | 5.06 | 0.0907 | 0.2954 | 0.5999 | 0.0009 | 0.537 |
| 76 | 5.07 | 0.1268 | 0.4002 | 0.8094 | 0.0005 | 0.397 |
| 77 | 5.12 | 0.0943 | 0.3085 | 0.6266 | 0.0010 | 0.514 |
| 78 | 5.16 | 0.1005 | 0.3134 | 0.6328 | 0.0006 | 0.507 |
| 79 | 5.19 | 0.1244 | 0.3865 | 0.7802 | 0.0009 | 0.411 |
| 80 | 5.26 | 0.1036 | 0.3231 | 0.6526 | 0.0009 | 0.491 |
| 81 | 5.32 | 0.1107 | 0.3520 | 0.7127 | 0.0010 | 0.451 |
| 82 | 5.37 | 0.0948 | 0.3030 | 0.6148 | 0.0010 | 0.524 |
| 83 | 5.43 | 0.1186 | 0.3791 | 0.7683 | 0.0013 | 0.418 |
| 84 | 5.46 | 0.1196 | 0.3676 | 0.7410 | 0.0006 | 0.432 |
| 85 | 5.48 | 0.1258 | 0.3950 | 0.7995 | 0.0016 | 0.401 |
| 86 | 5.51 | 0.1334 | 0.4107 | 0.8285 | 0.0004 | 0.387 |
| 87 | 5.57 | 0.1104 | 0.3433 | 0.6939 | 0.0009 | 0.462 |
| 88 | 5.60 | 0.1304 | 0.4023 | 0.8120 | 0.0005 | 0.395 |
| 89 | 5.69 | 0.1029 | 0.3203 | 0.6482 | 0.0008 | 0.496 |
| 90 | 5.72 | 0.1125 | 0.3412 | 0.6874 | 0.0011 | 0.465 |
| 91 | 5.79 | 0.1337 | 0.4066 | 0.8194 | 0.0005 | 0.391 |
| 92 | 5.86 | 0.1091 | 0.3348 | 0.6757 | 0.0004 | 0.475 |
| 93 | 5.88 | 0.1412 | 0.4291 | 0.8641 | 0.0006 | 0.370 |
| 94 | 5.93 | 0.1123 | 0.3413 | 0.6879 | 0.0008 | 0.465 |
| 95 | 6.00 | 0.1581 | 0.4738 | 0.9527 | 0.0008 | 0.335 |
| 96 | 6.07 | 0.1187 | 0.3562 | 0.7167 | 0.0010 | 0.446 |
| 97 | 6.10 | 0.1166 | 0.3469 | 0.6975 | 0.0005 | 0.458 |
| 98 | 6.14 | 0.1125 | 0.3508 | 0.7100 | 0.0011 | 0.452 |
| 99 | 6.22 | 0.0989 | 0.3015 | 0.6088 | 0.0035 | 0.522 |
| 100 | 6.28 | 0.1951 | 0.5888 | 1.1846 | 0.0005 | 0.270 |
| 101 | 6.29 | 0.1365 | 0.4012 | 0.8051 | 0.0005 | 0.396 |
| 102 | 6.36 | 0.1424 | 0.4156 | 0.8336 | 0.0003 | 0.383 |
| 103 | 6.43 | 0.1333 | 0.4083 | 0.8240 | 0.0011 | 0.389 |
| 104 | 6.46 | 0.1390 | 0.4198 | 0.8460 | 0.0007 | 0.378 |
| 105 | 6.52 | 0.1169 | 0.3419 | 0.6863 | 0.0003 | 0.465 |
| 106 | 6.56 | 0.1158 | 0.3500 | 0.7057 | 0.0029 | 0.451 |
| 107 | 6.57 | 0.1555 | 0.4609 | 0.9257 | 0.0006 | 0.345 |
| 108 | 6.66 | 0.1407 | 0.4064 | 0.8142 | 0.0011 | 0.391 |
| 109 | 6.69 | 0.1279 | 0.3847 | 0.7750 | 0.0012 | 0.412 |
| 110 | 6.74 | 0.1277 | 0.3825 | 0.7706 | 0.0029 | 0.413 |
| 111 | 6.83 | 0.1208 | 0.3641 | 0.7347 | 0.0013 | 0.436 |
| 112 | 6.92 | 0.1297 | 0.3794 | 0.7624 | 0.0006 | 0.419 |
| 113 | 7.04 | 0.1607 | 0.4832 | 0.9741 | 0.0008 | 0.329 |
| 114 | 7.06 | 0.1567 | 0.4584 | 0.9218 | 0.0006 | 0.347 |
| 115 | 7.18 | 0.2490 | 0.7333 | 1.4719 | 0.0003 | 0.217 |
| 116 | 7.27 | 0.1730 | 0.5023 | 1.0071 | 0.0004 | 0.317 |
| 117 | 7.45 | 0.2367 | 0.6721 | 1.3423 | 0.0003 | 0.237 |
| 118 | 7.49 | 0.1761 | 0.5022 | 1.0060 | 0.0004 | 0.317 |
| 119 | 7.58 | 0.1602 | 0.4474 | 0.8940 | 0.0003 | 0.356 |
| 120 | 7.63 | 0.1553 | 0.4363 | 0.8713 | 0.0005 | 0.364 |
| 121 | 7.69 | 0.1796 | 0.5068 | 1.0127 | 0.0010 | 0.313 |
| 122 | 7.92 | 0.2359 | 0.6672 | 1.3331 | 0.0002 | 0.238 |
| 123 | 8.05 | 0.2210 | 0.6458 | 1.2969 | 0.0002 | 0.246 |
| 124 | 8.09 | 0.1594 | 0.4364 | 0.8697 | 0.0003 | 0.364 |
| 125 | 8.18 | 0.1928 | 0.5160 | 1.0232 | 0.0002 | 0.308 |
| 126 | 8.26 | 0.1955 | 0.5171 | 1.0248 | 0.0002 | 0.308 |
| 127 | 8.36 | 0.2259 | 0.6112 | 1.2137 | 0.0003 | 0.260 |
| 128 | 8.40 | 0.1697 | 0.4741 | 0.9476 | 0.0003 | 0.336 |
| 129 | 8.49 | 0.2277 | 0.6020 | 1.1913 | 0.0004 | 0.264 |
| 130 | 8.72 | 0.1632 | 0.4006 | 0.7848 | 0.0001 | 0.397 |
| 131 | 8.76 | 0.1947 | 0.5100 | 1.0099 | 0.0006 | 0.312 |
| 132 | 8.86 | 0.2343 | 0.6181 | 1.2238 | 0.0002 | 0.257 |
| 133 | 9.03 | 0.1926 | 0.5447 | 1.0902 | 0.0003 | 0.292 |
| 134 | 9.20 | 0.1856 | 0.5431 | 1.0928 | 0.0014 | 0.292 |
| 135 | 9.37 | 0.2241 | 0.6417 | 1.2881 | 0.0003 | 0.248 |
| 136 | 9.60 | 0.2011 | 0.7136 | 1.4763 | 0.0002 | 0.223 |
| 137 | 9.66 | 0.1894 | 0.5711 | 1.1535 | 0.0011 | 0.278 |
| 138 | 9.78 | 0.2183 | 0.6676 | 1.3543 | 0.0015 | 0.238 |
| 139 | 9.95 | 0.2588 | 0.7255 | 1.4499 | 0.0020 | 0.219 |
| 140 | 10.18 | 0.2104 | 0.5501 | 1.0900 | 0.0068 | 0.286 |
| 141 | 10.21 | 0.2059 | 0.5454 | 1.0822 | 0.0189 | 0.282 |
| 142 | 10.24 | 0.1773 | 0.4803 | 0.9578 | 0.0102 | 0.324 |
| 143 | 10.53 | 0.1467 | 0.4256 | 0.8578 | 0.0082 | 0.367 |
| 144 | 10.68 | 0.1463 | 0.4002 | 0.7978 | 0.0139 | 0.384 |
| 145 | 10.75 | 0.1682 | 0.4513 | 0.8972 | 0.0046 | 0.349 |
| 146 | 10.76 | 0.1729 | 0.4654 | 0.9246 | 0.0134 | 0.332 |
| 147 | 10.79 | 0.1268 | 0.3406 | 0.6780 | 0.0114 | 0.452 |
| 148 | 10.93 | 0.1317 | 0.3578 | 0.7126 | 0.0394 | 0.401 |
| 149 | 11.13 | 0.1278 | 0.3427 | 0.6825 | 0.0196 | 0.439 |
| 150 | 11.28 | 0.2524 | 0.6702 | 1.3266 | 0.0069 | 0.235 |
| 151 | 11.52 | 0.1287 | 0.3442 | 0.6841 | 0.0040 | 0.457 |
| 152 | 11.60 | 0.1576 | 0.4248 | 0.8449 | 0.0040 | 0.371 |
| 153 | 11.83 | 0.1868 | 0.4838 | 0.9573 | 0.0081 | 0.324 |
| 154 | 11.99 | 0.2268 | 0.5841 | 1.1534 | 0.0030 | 0.271 |
| 155 | 12.22 | 0.2093 | 0.5482 | 1.0858 | 0.0037 | 0.288 |
| 156 | 12.46 | 0.2434 | 0.6317 | 1.2481 | 0.0067 | 0.249 |
| 157 | 12.60 | 0.2311 | 0.5691 | 1.1156 | 0.0068 | 0.276 |
| 158 | 12.68 | 0.3074 | 0.7750 | 1.5249 | 0.0055 | 0.204 |
| 159 | 12.79 | 0.2157 | 0.5332 | 1.0441 | 0.0033 | 0.297 |
| 160 | 12.90 | 0.3225 | 0.8211 | 1.6166 | 0.0108 | 0.191 |
| 161 | 12.99 | 0.2699 | 0.6761 | 1.3279 | 0.0045 | 0.234 |
| 162 | 13.26 | 0.2172 | 0.5330 | 1.0438 | 0.0044 | 0.296 |
| 163 | 13.52 | 0.3400 | 0.8472 | 1.6621 | 0.0254 | 0.182 |
| 164 | 13.66 | 0.3827 | 0.9383 | 1.8338 | 0.0178 | 0.166 |
| 165 | 13.70 | 0.3486 | 0.8580 | 1.6780 | 0.0077 | 0.184 |
| 166 | 13.84 | 0.3894 | 0.9633 | 1.8866 | 0.0138 | 0.163 |
| 167 | 13.87 | 0.2874 | 0.7092 | 1.3881 | 0.0012 | 0.224 |
| 168 | 14.07 | 0.2040 | 0.4727 | 0.9149 | 0.0019 | 0.335 |
| 169 | 14.19 | 0.1878 | 0.4462 | 0.8666 | 0.0047 | 0.353 |
| 170 | 14.29 | 0.2004 | 0.4759 | 0.9256 | 0.0126 | 0.326 |
| 171 | 14.49 | 0.1935 | 0.4649 | 0.9057 | 0.0085 | 0.336 |
| 172 | 14.56 | 0.2684 | 0.6090 | 1.1731 | 0.0052 | 0.259 |
| 173 | 14.69 | 0.2398 | 0.5639 | 1.0944 | 0.0171 | 0.274 |
| 174 | 14.79 | 0.2142 | 0.5026 | 0.9744 | 0.0627 | 0.282 |
| 175 | 14.96 | 0.3032 | 0.6561 | 1.2526 | 0.0011 | 0.242 |
| 176 | 15.15 | 0.4053 | 0.8518 | 1.6175 | 0.0026 | 0.186 |
| 177 | 15.28 | 0.1267 | 0.2581 | 0.4879 | 0.0014 | 0.613 |
| 178 | 15.46 | 0.3374 | 0.6850 | 1.2913 | 0.0013 | 0.232 |
| 179 | 15.80 | 0.3396 | 0.6834 | 1.2855 | 0.0014 | 0.232 |
| 180 | 16.42 | 0.2436 | 0.4836 | 0.9064 | 0.0289 | 0.311 |

Over the whole mesh at 300 K, with the branches numbered by frequency and the means weighted by heat capacity:

| Branch | Mean THz | Heat capacity (kJ/(m³ K)) | Mean speed (km/s) | Mean width (THz) | Particle conductivity (mW/(m K)) |
| --- | --- | --- | --- | --- | --- |
| 1 | 0.78 | 14.6 | 0.823 | 0.1678 | 12.5 |
| 2 | 0.91 | 14.6 | 0.828 | 0.1301 | 17.7 |
| 3 | 1.04 | 14.6 | 0.548 | 0.1493 | 5.3 |
| 4 | 1.11 | 14.8 | 0.416 | 0.1492 | 1.6 |
| 5 | 1.23 | 14.8 | 0.438 | 0.2032 | 1.2 |
| 6 | 1.33 | 14.8 | 0.416 | 0.1846 | 1.3 |
| 7 | 1.42 | 14.8 | 0.450 | 0.1911 | 1.1 |
| 8 | 1.50 | 14.8 | 0.456 | 0.1814 | 1.2 |
| 9 | 1.60 | 14.8 | 0.414 | 0.1829 | 1.3 |
| 10 | 1.69 | 14.8 | 0.386 | 0.1919 | 0.8 |
| 11 | 1.78 | 14.8 | 0.543 | 0.2071 | 1.5 |
| 12 | 1.89 | 14.8 | 0.506 | 0.2434 | 1.0 |
| 13 | 1.99 | 14.8 | 0.452 | 0.2905 | 1.1 |
| 14 | 2.06 | 14.8 | 0.405 | 0.3098 | 0.5 |
| 15 | 2.12 | 14.7 | 0.448 | 0.3115 | 0.7 |
| 16 | 2.19 | 14.7 | 0.444 | 0.3040 | 0.6 |
| 17 | 2.25 | 14.7 | 0.426 | 0.3050 | 0.7 |
| 18 | 2.33 | 14.7 | 0.385 | 0.2836 | 0.6 |
| 19 | 2.40 | 14.7 | 0.393 | 0.2985 | 0.6 |
| 20 | 2.46 | 14.7 | 0.360 | 0.2965 | 0.5 |
| 21 | 2.53 | 14.7 | 0.292 | 0.2841 | 0.3 |
| 22 | 2.59 | 14.7 | 0.373 | 0.3037 | 0.5 |
| 23 | 2.65 | 14.7 | 0.340 | 0.2622 | 0.4 |
| 24 | 2.71 | 14.7 | 0.342 | 0.2557 | 0.6 |
| 25 | 2.76 | 14.6 | 0.293 | 0.2604 | 0.4 |
| 26 | 2.81 | 14.6 | 0.315 | 0.2639 | 0.4 |
| 27 | 2.88 | 14.6 | 0.384 | 0.2686 | 0.6 |
| 28 | 2.93 | 14.6 | 0.316 | 0.2598 | 0.4 |
| 29 | 2.99 | 14.6 | 0.303 | 0.2713 | 0.3 |
| 30 | 3.05 | 14.6 | 0.270 | 0.2623 | 0.3 |
| 31 | 3.10 | 14.6 | 0.312 | 0.2647 | 0.4 |
| 32 | 3.15 | 14.6 | 0.285 | 0.2644 | 0.3 |
| 33 | 3.20 | 14.6 | 0.289 | 0.2561 | 0.3 |
| 34 | 3.25 | 14.6 | 0.271 | 0.2512 | 0.3 |
| 35 | 3.29 | 14.5 | 0.263 | 0.2619 | 0.3 |
| 36 | 3.34 | 14.5 | 0.280 | 0.2608 | 0.3 |
| 37 | 3.39 | 14.5 | 0.265 | 0.2694 | 0.3 |
| 38 | 3.44 | 14.5 | 0.284 | 0.2584 | 0.3 |
| 39 | 3.48 | 14.5 | 0.231 | 0.2681 | 0.2 |
| 40 | 3.53 | 14.5 | 0.231 | 0.2871 | 0.2 |
| 41 | 3.57 | 14.5 | 0.231 | 0.2848 | 0.2 |
| 42 | 3.61 | 14.5 | 0.288 | 0.2806 | 0.3 |
| 43 | 3.65 | 14.5 | 0.288 | 0.2799 | 0.3 |
| 44 | 3.69 | 14.5 | 0.239 | 0.2591 | 0.2 |
| 45 | 3.73 | 14.5 | 0.270 | 0.2606 | 0.2 |
| 46 | 3.78 | 14.4 | 0.213 | 0.2586 | 0.2 |
| 47 | 3.81 | 14.4 | 0.230 | 0.2597 | 0.2 |
| 48 | 3.85 | 14.4 | 0.222 | 0.2714 | 0.2 |
| 49 | 3.89 | 14.4 | 0.206 | 0.2728 | 0.2 |
| 50 | 3.93 | 14.4 | 0.209 | 0.2727 | 0.2 |
| 51 | 3.97 | 14.4 | 0.230 | 0.2749 | 0.2 |
| 52 | 4.01 | 14.4 | 0.239 | 0.2750 | 0.2 |
| 53 | 4.06 | 14.4 | 0.226 | 0.2701 | 0.2 |
| 54 | 4.10 | 14.4 | 0.194 | 0.2678 | 0.1 |
| 55 | 4.14 | 14.4 | 0.219 | 0.2757 | 0.2 |
| 56 | 4.19 | 14.3 | 0.222 | 0.2806 | 0.2 |
| 57 | 4.22 | 14.3 | 0.209 | 0.2855 | 0.1 |
| 58 | 4.26 | 14.3 | 0.209 | 0.2853 | 0.1 |
| 59 | 4.30 | 14.3 | 0.214 | 0.2817 | 0.1 |
| 60 | 4.34 | 14.3 | 0.206 | 0.2818 | 0.1 |
| 61 | 4.38 | 14.3 | 0.182 | 0.2898 | 0.1 |
| 62 | 4.42 | 14.3 | 0.210 | 0.3051 | 0.2 |
| 63 | 4.45 | 14.3 | 0.225 | 0.2950 | 0.2 |
| 64 | 4.49 | 14.3 | 0.204 | 0.2928 | 0.1 |
| 65 | 4.52 | 14.3 | 0.230 | 0.3043 | 0.2 |
| 66 | 4.56 | 14.2 | 0.213 | 0.3140 | 0.1 |
| 67 | 4.60 | 14.2 | 0.254 | 0.3148 | 0.2 |
| 68 | 4.63 | 14.2 | 0.201 | 0.3103 | 0.1 |
| 69 | 4.67 | 14.2 | 0.216 | 0.3220 | 0.1 |
| 70 | 4.71 | 14.2 | 0.303 | 0.3307 | 0.3 |
| 71 | 4.77 | 14.2 | 0.318 | 0.3355 | 0.4 |
| 72 | 4.81 | 14.2 | 0.299 | 0.3374 | 0.3 |
| 73 | 4.86 | 14.2 | 0.324 | 0.3324 | 0.3 |
| 74 | 4.91 | 14.1 | 0.313 | 0.3374 | 0.3 |
| 75 | 4.95 | 14.1 | 0.291 | 0.3260 | 0.2 |
| 76 | 4.99 | 14.1 | 0.341 | 0.3317 | 0.3 |
| 77 | 5.04 | 14.1 | 0.330 | 0.3414 | 0.3 |
| 78 | 5.09 | 14.1 | 0.294 | 0.3327 | 0.3 |
| 79 | 5.14 | 14.1 | 0.322 | 0.3318 | 0.3 |
| 80 | 5.19 | 14.1 | 0.349 | 0.3292 | 0.3 |
| 81 | 5.24 | 14.0 | 0.353 | 0.3372 | 0.4 |
| 82 | 5.29 | 14.0 | 0.334 | 0.3365 | 0.3 |
| 83 | 5.33 | 14.0 | 0.310 | 0.3607 | 0.2 |
| 84 | 5.37 | 14.0 | 0.359 | 0.3492 | 0.4 |
| 85 | 5.42 | 14.0 | 0.350 | 0.3600 | 0.3 |
| 86 | 5.46 | 14.0 | 0.334 | 0.3666 | 0.3 |
| 87 | 5.51 | 14.0 | 0.299 | 0.3798 | 0.2 |
| 88 | 5.56 | 13.9 | 0.289 | 0.3723 | 0.2 |
| 89 | 5.63 | 13.9 | 0.293 | 0.3822 | 0.2 |
| 90 | 5.69 | 13.9 | 0.385 | 0.3967 | 0.3 |
| 91 | 5.75 | 13.9 | 0.305 | 0.4042 | 0.2 |
| 92 | 5.81 | 13.9 | 0.350 | 0.3894 | 0.3 |
| 93 | 5.88 | 13.8 | 0.287 | 0.3920 | 0.2 |
| 94 | 5.94 | 13.8 | 0.429 | 0.3840 | 0.5 |
| 95 | 6.01 | 13.8 | 0.282 | 0.3904 | 0.2 |
| 96 | 6.06 | 13.8 | 0.336 | 0.3913 | 0.3 |
| 97 | 6.14 | 13.7 | 0.239 | 0.4001 | 0.1 |
| 98 | 6.19 | 13.7 | 0.293 | 0.4013 | 0.2 |
| 99 | 6.25 | 13.7 | 0.215 | 0.4539 | 0.1 |
| 100 | 6.31 | 13.7 | 0.260 | 0.4462 | 0.1 |
| 101 | 6.36 | 13.7 | 0.276 | 0.4277 | 0.2 |
| 102 | 6.43 | 13.6 | 0.312 | 0.4211 | 0.2 |
| 103 | 6.50 | 13.6 | 0.346 | 0.4028 | 0.3 |
| 104 | 6.56 | 13.6 | 0.368 | 0.3740 | 0.3 |
| 105 | 6.62 | 13.6 | 0.293 | 0.3692 | 0.2 |
| 106 | 6.69 | 13.5 | 0.311 | 0.3870 | 0.2 |
| 107 | 6.77 | 13.5 | 0.340 | 0.4481 | 0.3 |
| 108 | 6.84 | 13.5 | 0.384 | 0.4586 | 0.4 |
| 109 | 6.90 | 13.5 | 0.353 | 0.4536 | 0.3 |
| 110 | 6.97 | 13.4 | 0.383 | 0.5064 | 0.2 |
| 111 | 7.05 | 13.4 | 0.389 | 0.4985 | 0.3 |
| 112 | 7.12 | 13.4 | 0.464 | 0.4840 | 0.4 |
| 113 | 7.19 | 13.3 | 0.474 | 0.4881 | 0.4 |
| 114 | 7.27 | 13.3 | 0.501 | 0.5134 | 0.6 |
| 115 | 7.35 | 13.3 | 0.314 | 0.4960 | 0.2 |
| 116 | 7.42 | 13.3 | 0.344 | 0.5037 | 0.2 |
| 117 | 7.51 | 13.2 | 0.269 | 0.5025 | 0.1 |
| 118 | 7.60 | 13.2 | 0.315 | 0.4898 | 0.2 |
| 119 | 7.68 | 13.1 | 0.383 | 0.4489 | 0.3 |
| 120 | 7.76 | 13.1 | 0.378 | 0.4962 | 0.3 |
| 121 | 7.84 | 13.1 | 0.302 | 0.5041 | 0.2 |
| 122 | 7.93 | 13.0 | 0.384 | 0.5168 | 0.3 |
| 123 | 8.01 | 13.0 | 0.311 | 0.5078 | 0.2 |
| 124 | 8.09 | 13.0 | 0.305 | 0.5099 | 0.2 |
| 125 | 8.18 | 12.9 | 0.248 | 0.5116 | 0.1 |
| 126 | 8.26 | 12.9 | 0.411 | 0.5208 | 0.3 |
| 127 | 8.34 | 12.9 | 0.430 | 0.5258 | 0.3 |
| 128 | 8.44 | 12.8 | 0.302 | 0.5512 | 0.1 |
| 129 | 8.52 | 12.8 | 0.470 | 0.5272 | 0.4 |
| 130 | 8.67 | 12.7 | 0.511 | 0.5553 | 0.4 |
| 131 | 8.79 | 12.7 | 0.501 | 0.5599 | 0.4 |
| 132 | 8.94 | 12.6 | 0.468 | 0.5779 | 0.3 |
| 133 | 9.12 | 12.5 | 0.405 | 0.5143 | 0.3 |
| 134 | 9.32 | 12.4 | 0.330 | 0.5208 | 0.2 |
| 135 | 9.47 | 12.3 | 0.275 | 0.5971 | 0.1 |
| 136 | 9.58 | 12.3 | 0.291 | 0.6045 | 0.1 |
| 137 | 9.68 | 12.2 | 0.333 | 0.5267 | 0.2 |
| 138 | 9.81 | 12.2 | 0.358 | 0.5809 | 0.2 |
| 139 | 9.93 | 12.1 | 0.342 | 0.6563 | 0.2 |
| 140 | 10.07 | 12.0 | 0.444 | 0.5643 | 0.3 |
| 141 | 10.20 | 12.0 | 0.476 | 0.4691 | 0.4 |
| 142 | 10.33 | 11.9 | 0.419 | 0.5465 | 0.3 |
| 143 | 10.48 | 11.8 | 0.425 | 0.4879 | 0.3 |
| 144 | 10.59 | 11.8 | 0.328 | 0.4617 | 0.2 |
| 145 | 10.68 | 11.7 | 0.313 | 0.4560 | 0.2 |
| 146 | 10.77 | 11.7 | 0.291 | 0.5121 | 0.1 |
| 147 | 10.85 | 11.7 | 0.273 | 0.4957 | 0.1 |
| 148 | 10.96 | 11.6 | 0.424 | 0.4917 | 0.3 |
| 149 | 11.11 | 11.5 | 0.422 | 0.4293 | 0.3 |
| 150 | 11.25 | 11.4 | 0.406 | 0.5159 | 0.3 |
| 151 | 11.35 | 11.4 | 0.527 | 0.4718 | 0.4 |
| 152 | 11.49 | 11.3 | 0.618 | 0.5212 | 0.5 |
| 153 | 11.66 | 11.2 | 0.560 | 0.4788 | 0.5 |
| 154 | 11.84 | 11.1 | 0.596 | 0.6270 | 0.4 |
| 155 | 12.00 | 11.0 | 1.046 | 0.5660 | 1.6 |
| 156 | 12.21 | 10.9 | 0.874 | 0.6035 | 1.1 |
| 157 | 12.33 | 10.9 | 0.742 | 0.6719 | 0.5 |
| 158 | 12.43 | 10.8 | 0.791 | 0.6598 | 0.8 |
| 159 | 12.57 | 10.7 | 0.560 | 0.6384 | 0.4 |
| 160 | 12.68 | 10.7 | 0.592 | 0.6247 | 0.4 |
| 161 | 12.85 | 10.6 | 0.476 | 0.5245 | 0.3 |
| 162 | 13.00 | 10.5 | 0.661 | 0.5677 | 0.7 |
| 163 | 13.17 | 10.4 | 0.596 | 0.5927 | 0.4 |
| 164 | 13.34 | 10.3 | 0.705 | 0.7134 | 0.6 |
| 165 | 13.43 | 10.3 | 0.840 | 0.7862 | 0.7 |
| 166 | 13.62 | 10.2 | 0.620 | 0.7190 | 0.5 |
| 167 | 13.92 | 10.0 | 0.253 | 0.4725 | 0.1 |
| 168 | 14.11 | 9.9 | 0.353 | 0.5825 | 0.2 |
| 169 | 14.41 | 9.7 | 0.380 | 0.4839 | 0.2 |
| 170 | 14.61 | 9.6 | 0.572 | 0.5590 | 0.3 |
| 171 | 14.75 | 9.5 | 0.513 | 0.5852 | 0.3 |
| 172 | 14.92 | 9.5 | 0.597 | 0.5060 | 0.5 |
| 173 | 15.11 | 9.3 | 0.639 | 0.6691 | 0.6 |
| 174 | 15.26 | 9.3 | 0.572 | 0.7030 | 0.3 |
| 175 | 15.46 | 9.2 | 0.810 | 0.6729 | 0.6 |
| 176 | 15.57 | 9.1 | 0.829 | 0.6556 | 0.6 |
| 177 | 15.82 | 9.0 | 1.119 | 0.8381 | 0.9 |
| 178 | 16.02 | 8.8 | 0.993 | 0.8586 | 0.8 |
| 179 | 16.31 | 8.7 | 0.949 | 0.6334 | 1.3 |
| 180 | 16.64 | 8.5 | 0.901 | 0.6675 | 0.7 |

The heat capacity comes to 2.38 MJ/(m³ K), and the last column to 0.102 W/(m K). The mean mode moves at 0.38 km/s and has a width of 0.39 THz, against a mean spacing between branches of 16.93/180 = 0.094 THz. Weighted by the particle conductivity, the median speed is 0.91 km/s, the median lifetime 0.65 ps and the median mean free path 0.44 nm.

#### The conductivity

Conductivities are in W/(m K). x, y and z are the Cartesian axes in which the conventional cell's unit vectors are a = (1.000, 0.000, 0.000), b = (0.017, 1.000, 0.000), c = (0.264, 0.063, 0.963).

| T (K) | xx | yy | zz | yz | xz | xy | Mean as particles | Mean between branches | Mean in total | Width ÷ frequency, capped at 100%, mean by heat capacity |
| --- | --- | --- | --- | --- | --- | --- | --- | --- | --- | --- |
| 50 | 0.822 | 0.593 | 0.346 | −0.008 | −0.016 | 0.010 | 0.479 | 0.108 | 0.587 | 1.3% |
| 100 | 0.699 | 0.593 | 0.381 | 0.000 | 0.009 | 0.004 | 0.239 | 0.318 | 0.558 | 2.6% |
| 150 | 0.750 | 0.664 | 0.458 | 0.001 | 0.019 | 0.004 | 0.174 | 0.450 | 0.624 | 3.8% |
| 200 | 0.787 | 0.706 | 0.514 | 0.001 | 0.023 | 0.006 | 0.140 | 0.529 | 0.669 | 5.0% |
| 300 | 0.812 | 0.738 | 0.580 | 0.001 | 0.026 | 0.010 | 0.102 | 0.608 | 0.710 | 7.4% |
| 400 | 0.808 | 0.741 | 0.614 | 0.002 | 0.027 | 0.012 | 0.080 | 0.641 | 0.721 | 9.8% |
| 500 | 0.795 | 0.734 | 0.634 | 0.001 | 0.027 | 0.013 | 0.065 | 0.656 | 0.721 | 12.1% |
| 600 | 0.781 | 0.725 | 0.646 | 0.001 | 0.027 | 0.014 | 0.055 | 0.662 | 0.717 | 14.5% |
| 750 | 0.759 | 0.709 | 0.655 | 0.001 | 0.026 | 0.014 | 0.044 | 0.663 | 0.707 | 18.1% |
| 900 | 0.738 | 0.693 | 0.658 | 0.001 | 0.025 | 0.014 | 0.037 | 0.660 | 0.697 | 21.7% |

At 300 K the principal values are 0.577, 0.737 and 0.816, and the terms between branches give 86% of the mean. From 300 to 600 K the mean goes as T to the power 0.01, where particles with a classical heat capacity would give −1. The value at 50 K hangs on few modes, and is the least sure.

With the heat capacity C, the mean conductivity gives the diffusivity κ/C, which sets how fast a change of temperature spreads, and the effusivity √(κC), which sets how much heat a surface takes up.

| T (K) | κ (W/(m K)) | C (MJ/(m³ K)) | Diffusivity (mm²/s) | Effusivity (W √s/(m² K)) |
| --- | --- | --- | --- | --- |
| 100 | 0.558 | 1.37 | 0.407 | 870 |
| 300 | 0.710 | 2.38 | 0.299 | 1300 |
| 600 | 0.717 | 2.59 | 0.276 | 1360 |

#### Which phonons carry it

| Frequency (THz) | Particle conductivity at 300 K (mW/(m K)) |
| --- | --- |
| 0.00 to 0.85 | 30.5 |
| 0.85 to 1.69 | 13.5 |
| 1.69 to 2.54 | 7.9 |
| 2.54 to 3.38 | 5.9 |
| 3.38 to 4.23 | 4.0 |
| 4.23 to 5.07 | 4.2 |
| 5.07 to 5.92 | 4.7 |
| 5.92 to 6.76 | 2.9 |
| 6.76 to 7.61 | 3.5 |
| 7.61 to 8.45 | 2.2 |
| 8.45 to 9.30 | 1.8 |
| 9.30 to 10.14 | 1.2 |
| 10.14 to 10.99 | 1.7 |
| 10.99 to 11.83 | 2.3 |
| 11.83 to 12.68 | 4.7 |
| 12.68 to 13.52 | 3.1 |
| 13.52 to 14.37 | 0.8 |
| 14.37 to 15.21 | 1.9 |
| 15.21 to 16.06 | 2.8 |
| 16.06 to 16.90 | 2.1 |

| Mean free path up to (nm) | Share of the particle conductivity |
| --- | --- |
| 0.060 | 0.4% |
| 0.12 | 5.3% |
| 0.24 | 28.1% |
| 0.48 | 51.8% |
| 0.96 | 63.7% |
| 1.9 | 70.6% |
| 3.9 | 75.1% |
| 7.7 | 79.4% |
| 15 | 93.7% |

Walls a distance L apart add a rate of about v/L to each mode. This is the mean conductivity with them, taking the terms between branches as unchanged, beside that of an isotopically pure crystal.

| T (K) | Large crystal | L = 10 nm | L = 30 nm | L = 100 nm | L = 1,000 nm | No isotopes |
| --- | --- | --- | --- | --- | --- | --- |
| 100 | 0.558 | 0.463 | 0.497 | 0.529 | 0.554 | 0.559 |
| 300 | 0.710 | 0.693 | 0.701 | 0.707 | 0.710 | 0.710 |
| 600 | 0.717 | 0.711 | 0.714 | 0.716 | 0.717 | 0.717 |

#### Convergence

At 300 K, as means over directions in W/(m K):

| Run | Wave vectors | Range of the constants (Å) | As particles | Between branches | Total |
| --- | --- | --- | --- | --- | --- |
| Main | 60 | 5.33 | 0.102 | 0.608 | 0.710 |
| Coarser mesh | 24 | 5.33 | 0.078 | 0.608 | 0.686 |
| Coarser mesh and shorter range | 24 | 4.37 | 0.080 | 0.608 | 0.688 |

The runs' differences give an error bar on the mean at 300 K. Where the finer mesh gives more, what a mesh misses is taken to go as its spacing.

| Source | Arithmetic | Change (W/(m K)) |
| --- | --- | --- |
| Mesh, carried on to an endless one | (0.710 − 0.686)/(∛(60/24) − 1) | 0.067 |
| Range of the constants | 0.688 − 0.686 | 0.002 |

The root of the sum of their squares is 0.067 W/(m K).

A finite mesh misses the longest sound waves, and relaxation times treat collisions that keep the crystal momentum as if they resisted the flow. Both tend to make the value too low, and leaving out four-phonon scattering and defects makes it too high.

### Ordering F1-2

The structure (60 atoms in the primitive cell) is at rest in the potential, and its harmonic constants come from a supercell of 2940 atoms.

#### How anharmonic it is

Six supercells were drawn at each temperature from the harmonic phonons' own distribution of displacements, with zero-point motion and without modes under 0.3 THz. The measure is the rms of the force that the harmonic constants miss, over the rms of the whole force. The test's supercell is smaller than the phonons', and has harmonic constants of its own. Perturbation theory is taken here to be rough where that passes 0.4.

| T (K) | All atoms | F | Mg | K | Zn | Sn |
| --- | --- | --- | --- | --- | --- | --- |
| 100 | 0.251 | 0.231 | 0.256 | 0.284 | 0.287 | 0.279 |
| 300 | 0.419 | 0.415 | 0.272 | 0.486 | 0.312 | 0.505 |
| 600 | 0.564 | 0.552 | 0.367 | 0.602 | 0.464 | 0.701 |

#### Third-order force constants

Each atom of the primitive cell was moved by ±0.03 Å along each axis, together with each atom within 5.26 Å of it, in a supercell of 240 atoms. That took 91,872 supercells. From the force F on a third atom, Φ = −[F(+,+) − F(+,−) − F(−,+) + F(−,−)]/(4h²), where h is the step. The constants were kept for the 53,832 ordered sets of three atoms, the first in the primitive cell, that all lie within that range of one another. They should not depend on the order of the three, and averaging over the orders changed them by 0.73%. They should also sum to zero over any one atom, since moving the whole crystal costs nothing. The cut-off breaks that rule slightly, and restoring it changed them by 0.91%.

#### Widths

A mode decays into two others, or merges with one, at a rate given by the golden rule, and its width is that rate over 2π. The sum runs over a mesh of 60 wave vectors, of which 31 are distinct, with tetrahedra for the conservation of energy. Natural isotopes add a width that doesn't depend on temperature. Widths here are full widths in THz, and a lifetime is τ = 1/(2π × width). These are the optical modes at Γ. The rule fails for a mode that is wider than its frequency, and overstates the isotopes' width in a flat branch. No separate long-range electric term is added to the phonons, so the splitting of longitudinal from transverse optical modes is missing at Γ and rough near it.

| Mode | THz | Width at 100 K | 300 K | 600 K | From isotopes | Lifetime at 300 K (ps) |
| --- | --- | --- | --- | --- | --- | --- |
| 4 | 0.82 | 0.0590 | 0.1984 | 0.4020 | 0.0001 | 0.802 |
| 5 | 0.98 | 0.0921 | 0.3159 | 0.6427 | 0.0002 | 0.503 |
| 6 | 1.13 | 0.1183 | 0.3969 | 0.8048 | 0.0003 | 0.401 |
| 7 | 1.20 | 0.0334 | 0.1142 | 0.2321 | 0.0003 | 1.39 |
| 8 | 1.35 | 0.0310 | 0.1065 | 0.2164 | 0.0003 | 1.49 |
| 9 | 1.45 | 0.0550 | 0.1886 | 0.3832 | 0.0003 | 0.843 |
| 10 | 1.50 | 0.0582 | 0.1998 | 0.4064 | 0.0003 | 0.795 |
| 11 | 1.65 | 0.0701 | 0.2389 | 0.4852 | 0.0004 | 0.665 |
| 12 | 1.73 | 0.1111 | 0.3741 | 0.7587 | 0.0005 | 0.425 |
| 13 | 1.86 | 0.0737 | 0.2658 | 0.5427 | 0.0001 | 0.599 |
| 14 | 1.91 | 0.0676 | 0.2355 | 0.4798 | 0.0001 | 0.675 |
| 15 | 1.99 | 0.0834 | 0.2914 | 0.5943 | 0.0001 | 0.546 |
| 16 | 2.04 | 0.1033 | 0.3438 | 0.6969 | 0.0005 | 0.462 |
| 17 | 2.05 | 0.0834 | 0.2781 | 0.5641 | 0.0003 | 0.572 |
| 18 | 2.20 | 0.0940 | 0.3214 | 0.6531 | 0.0003 | 0.495 |
| 19 | 2.29 | 0.1022 | 0.3427 | 0.6952 | 0.0007 | 0.463 |
| 20 | 2.33 | 0.1012 | 0.3382 | 0.6862 | 0.0003 | 0.470 |
| 21 | 2.39 | 0.0800 | 0.2692 | 0.5458 | 0.0003 | 0.591 |
| 22 | 2.49 | 0.0970 | 0.3294 | 0.6689 | 0.0008 | 0.482 |
| 23 | 2.62 | 0.0859 | 0.2878 | 0.5838 | 0.0011 | 0.551 |
| 24 | 2.63 | 0.0753 | 0.2540 | 0.5156 | 0.0008 | 0.625 |
| 25 | 2.70 | 0.0712 | 0.2431 | 0.4943 | 0.0005 | 0.653 |
| 26 | 2.76 | 0.0985 | 0.3384 | 0.6882 | 0.0006 | 0.470 |
| 27 | 2.81 | 0.0830 | 0.2800 | 0.5685 | 0.0004 | 0.568 |
| 28 | 2.86 | 0.0916 | 0.3058 | 0.6203 | 0.0007 | 0.519 |
| 29 | 2.98 | 0.0682 | 0.2445 | 0.4995 | 0.0002 | 0.650 |
| 30 | 3.02 | 0.0814 | 0.2720 | 0.5518 | 0.0011 | 0.583 |
| 31 | 3.03 | 0.1192 | 0.3946 | 0.7996 | 0.0011 | 0.402 |
| 32 | 3.05 | 0.0680 | 0.2333 | 0.4751 | 0.0007 | 0.680 |
| 33 | 3.14 | 0.0912 | 0.3124 | 0.6358 | 0.0005 | 0.509 |
| 34 | 3.21 | 0.0776 | 0.2671 | 0.5438 | 0.0013 | 0.593 |
| 35 | 3.27 | 0.0896 | 0.3077 | 0.6272 | 0.0007 | 0.516 |
| 36 | 3.28 | 0.0798 | 0.2680 | 0.5441 | 0.0009 | 0.592 |
| 37 | 3.34 | 0.0698 | 0.2441 | 0.4980 | 0.0009 | 0.649 |
| 38 | 3.35 | 0.0815 | 0.2808 | 0.5716 | 0.0008 | 0.565 |
| 39 | 3.40 | 0.0657 | 0.2316 | 0.4729 | 0.0004 | 0.686 |
| 40 | 3.52 | 0.0837 | 0.2834 | 0.5769 | 0.0007 | 0.560 |
| 41 | 3.53 | 0.0921 | 0.3120 | 0.6353 | 0.0009 | 0.509 |
| 42 | 3.55 | 0.0669 | 0.2291 | 0.4674 | 0.0008 | 0.692 |
| 43 | 3.56 | 0.1008 | 0.3410 | 0.6932 | 0.0013 | 0.465 |
| 44 | 3.67 | 0.0606 | 0.2107 | 0.4298 | 0.0016 | 0.750 |
| 45 | 3.68 | 0.0874 | 0.2950 | 0.5997 | 0.0017 | 0.536 |
| 46 | 3.72 | 0.0665 | 0.2336 | 0.4781 | 0.0012 | 0.678 |
| 47 | 3.76 | 0.0626 | 0.2216 | 0.4532 | 0.0018 | 0.712 |
| 48 | 3.80 | 0.0907 | 0.3080 | 0.6277 | 0.0006 | 0.516 |
| 49 | 3.85 | 0.0791 | 0.2697 | 0.5500 | 0.0013 | 0.587 |
| 50 | 3.89 | 0.0770 | 0.2612 | 0.5314 | 0.0017 | 0.606 |
| 51 | 3.92 | 0.1015 | 0.3374 | 0.6857 | 0.0015 | 0.470 |
| 52 | 3.98 | 0.0789 | 0.2655 | 0.5408 | 0.0021 | 0.595 |
| 53 | 4.00 | 0.0802 | 0.2693 | 0.5472 | 0.0020 | 0.587 |
| 54 | 4.08 | 0.0840 | 0.2773 | 0.5633 | 0.0007 | 0.573 |
| 55 | 4.13 | 0.0665 | 0.2309 | 0.4717 | 0.0016 | 0.685 |
| 56 | 4.20 | 0.0998 | 0.3203 | 0.6479 | 0.0015 | 0.495 |
| 57 | 4.24 | 0.0880 | 0.2961 | 0.6028 | 0.0007 | 0.536 |
| 58 | 4.26 | 0.1165 | 0.3843 | 0.7800 | 0.0014 | 0.413 |
| 59 | 4.30 | 0.0676 | 0.2308 | 0.4716 | 0.0025 | 0.682 |
| 60 | 4.33 | 0.0974 | 0.3221 | 0.6547 | 0.0015 | 0.492 |
| 61 | 4.39 | 0.0940 | 0.3097 | 0.6288 | 0.0025 | 0.510 |
| 62 | 4.44 | 0.1233 | 0.4006 | 0.8125 | 0.0008 | 0.397 |
| 63 | 4.45 | 0.1064 | 0.3503 | 0.7116 | 0.0016 | 0.452 |
| 64 | 4.49 | 0.0671 | 0.2287 | 0.4660 | 0.0026 | 0.688 |
| 65 | 4.53 | 0.0869 | 0.2869 | 0.5830 | 0.0022 | 0.551 |
| 66 | 4.54 | 0.0845 | 0.2804 | 0.5698 | 0.0020 | 0.564 |
| 67 | 4.61 | 0.1311 | 0.4257 | 0.8618 | 0.0025 | 0.372 |
| 68 | 4.66 | 0.0930 | 0.3021 | 0.6129 | 0.0022 | 0.523 |
| 69 | 4.69 | 0.0987 | 0.3213 | 0.6516 | 0.0021 | 0.492 |
| 70 | 4.76 | 0.1198 | 0.3820 | 0.7721 | 0.0019 | 0.414 |
| 71 | 4.82 | 0.1151 | 0.3735 | 0.7572 | 0.0009 | 0.425 |
| 72 | 4.84 | 0.1068 | 0.3500 | 0.7109 | 0.0015 | 0.453 |
| 73 | 4.95 | 0.1011 | 0.3235 | 0.6555 | 0.0008 | 0.491 |
| 74 | 4.99 | 0.1155 | 0.3637 | 0.7357 | 0.0014 | 0.436 |
| 75 | 5.05 | 0.0966 | 0.3140 | 0.6373 | 0.0005 | 0.506 |
| 76 | 5.09 | 0.1285 | 0.3995 | 0.8067 | 0.0004 | 0.398 |
| 77 | 5.13 | 0.1113 | 0.3558 | 0.7207 | 0.0009 | 0.446 |
| 78 | 5.16 | 0.1138 | 0.3570 | 0.7214 | 0.0007 | 0.445 |
| 79 | 5.19 | 0.1200 | 0.3776 | 0.7630 | 0.0016 | 0.420 |
| 80 | 5.23 | 0.1309 | 0.4001 | 0.8060 | 0.0011 | 0.397 |
| 81 | 5.30 | 0.1158 | 0.3624 | 0.7317 | 0.0012 | 0.438 |
| 82 | 5.38 | 0.1064 | 0.3407 | 0.6911 | 0.0009 | 0.466 |
| 83 | 5.42 | 0.1301 | 0.4137 | 0.8375 | 0.0009 | 0.384 |
| 84 | 5.47 | 0.1183 | 0.3709 | 0.7504 | 0.0007 | 0.428 |
| 85 | 5.49 | 0.1223 | 0.3809 | 0.7694 | 0.0009 | 0.417 |
| 86 | 5.50 | 0.1301 | 0.4054 | 0.8187 | 0.0015 | 0.391 |
| 87 | 5.57 | 0.1316 | 0.3932 | 0.7902 | 0.0004 | 0.404 |
| 88 | 5.65 | 0.1108 | 0.3458 | 0.6994 | 0.0007 | 0.459 |
| 89 | 5.71 | 0.1384 | 0.4217 | 0.8492 | 0.0008 | 0.377 |
| 90 | 5.76 | 0.1156 | 0.3451 | 0.6936 | 0.0005 | 0.460 |
| 91 | 5.80 | 0.1459 | 0.4466 | 0.9005 | 0.0009 | 0.356 |
| 92 | 5.89 | 0.1260 | 0.3931 | 0.7946 | 0.0004 | 0.405 |
| 93 | 5.90 | 0.1160 | 0.3504 | 0.7053 | 0.0009 | 0.453 |
| 94 | 5.95 | 0.1361 | 0.4102 | 0.8255 | 0.0003 | 0.388 |
| 95 | 5.99 | 0.1207 | 0.3626 | 0.7296 | 0.0014 | 0.437 |
| 96 | 6.03 | 0.1234 | 0.3771 | 0.7605 | 0.0005 | 0.421 |
| 97 | 6.17 | 0.1081 | 0.3218 | 0.6472 | 0.0002 | 0.494 |
| 98 | 6.18 | 0.1201 | 0.3622 | 0.7294 | 0.0008 | 0.438 |
| 99 | 6.22 | 0.1534 | 0.4713 | 0.9511 | 0.0008 | 0.337 |
| 100 | 6.25 | 0.1718 | 0.5358 | 1.0826 | 0.0010 | 0.297 |
| 101 | 6.33 | 0.1164 | 0.3449 | 0.6932 | 0.0006 | 0.461 |
| 102 | 6.34 | 0.1426 | 0.4298 | 0.8654 | 0.0011 | 0.369 |
| 103 | 6.35 | 0.1283 | 0.3810 | 0.7670 | 0.0011 | 0.416 |
| 104 | 6.39 | 0.1472 | 0.4353 | 0.8743 | 0.0007 | 0.365 |
| 105 | 6.44 | 0.1064 | 0.3111 | 0.6242 | 0.0004 | 0.511 |
| 106 | 6.50 | 0.1758 | 0.5314 | 1.0695 | 0.0011 | 0.299 |
| 107 | 6.54 | 0.1384 | 0.4207 | 0.8488 | 0.0018 | 0.377 |
| 108 | 6.59 | 0.1240 | 0.3651 | 0.7334 | 0.0014 | 0.434 |
| 109 | 6.64 | 0.1471 | 0.4365 | 0.8774 | 0.0014 | 0.363 |
| 110 | 6.69 | 0.1940 | 0.5801 | 1.1670 | 0.0006 | 0.274 |
| 111 | 6.86 | 0.1532 | 0.4424 | 0.8868 | 0.0005 | 0.359 |
| 112 | 7.02 | 0.1689 | 0.5011 | 1.0078 | 0.0005 | 0.317 |
| 113 | 7.05 | 0.1690 | 0.4965 | 0.9977 | 0.0007 | 0.320 |
| 114 | 7.17 | 0.1697 | 0.4747 | 0.9482 | 0.0003 | 0.335 |
| 115 | 7.21 | 0.2945 | 0.8650 | 1.7340 | 0.0002 | 0.184 |
| 116 | 7.33 | 0.1873 | 0.5453 | 1.0933 | 0.0007 | 0.292 |
| 117 | 7.44 | 0.2038 | 0.5925 | 1.1888 | 0.0008 | 0.268 |
| 118 | 7.57 | 0.2240 | 0.6444 | 1.2886 | 0.0003 | 0.247 |
| 119 | 7.63 | 0.2486 | 0.6982 | 1.3921 | 0.0007 | 0.228 |
| 120 | 7.67 | 0.1867 | 0.5315 | 1.0636 | 0.0015 | 0.299 |
| 121 | 7.90 | 0.2944 | 0.8359 | 1.6704 | 0.0003 | 0.190 |
| 122 | 8.06 | 0.2443 | 0.7033 | 1.4097 | 0.0005 | 0.226 |
| 123 | 8.10 | 0.1352 | 0.3646 | 0.7248 | 0.0015 | 0.435 |
| 124 | 8.19 | 0.1627 | 0.4575 | 0.9151 | 0.0009 | 0.347 |
| 125 | 8.20 | 0.1068 | 0.2949 | 0.5884 | 0.0067 | 0.528 |
| 126 | 8.23 | 0.1456 | 0.3884 | 0.7711 | 0.0007 | 0.409 |
| 127 | 8.26 | 0.1258 | 0.3506 | 0.7006 | 0.0070 | 0.445 |
| 128 | 8.36 | 0.2805 | 0.7693 | 1.5298 | 0.0006 | 0.207 |
| 129 | 8.48 | 0.2275 | 0.6326 | 1.2639 | 0.0002 | 0.252 |
| 130 | 8.53 | 0.2063 | 0.5353 | 1.0572 | 0.0009 | 0.297 |
| 131 | 8.69 | 0.1970 | 0.5162 | 1.0212 | 0.0010 | 0.308 |
| 132 | 8.74 | 0.1503 | 0.3685 | 0.7220 | 0.0002 | 0.432 |
| 133 | 8.89 | 0.2032 | 0.5476 | 1.0883 | 0.0004 | 0.290 |
| 134 | 8.99 | 0.1333 | 0.3681 | 0.7357 | 0.0024 | 0.430 |
| 135 | 9.15 | 0.2197 | 0.6341 | 1.2713 | 0.0004 | 0.251 |
| 136 | 9.49 | 0.2167 | 0.6271 | 1.2599 | 0.0007 | 0.254 |
| 137 | 9.53 | 0.1853 | 0.6814 | 1.4158 | 0.0002 | 0.234 |
| 138 | 9.71 | 0.2221 | 0.6394 | 1.2853 | 0.0003 | 0.249 |
| 139 | 9.86 | 0.1484 | 0.4369 | 0.8813 | 0.0013 | 0.363 |
| 140 | 10.00 | 0.2017 | 0.5706 | 1.1441 | 0.0028 | 0.278 |
| 141 | 10.02 | 0.3078 | 0.8555 | 1.7056 | 0.0008 | 0.186 |
| 142 | 10.25 | 0.1297 | 0.3582 | 0.7161 | 0.0336 | 0.406 |
| 143 | 10.29 | 0.2139 | 0.5780 | 1.1510 | 0.0134 | 0.269 |
| 144 | 10.51 | 0.2116 | 0.5647 | 1.1210 | 0.0091 | 0.277 |
| 145 | 10.69 | 0.1392 | 0.3743 | 0.7454 | 0.0195 | 0.404 |
| 146 | 10.77 | 0.1698 | 0.4688 | 0.9356 | 0.0153 | 0.329 |
| 147 | 10.90 | 0.1253 | 0.3486 | 0.6985 | 0.0346 | 0.415 |
| 148 | 10.99 | 0.2389 | 0.6399 | 1.2694 | 0.0026 | 0.248 |
| 149 | 11.23 | 0.2804 | 0.7620 | 1.5129 | 0.0042 | 0.208 |
| 150 | 11.47 | 0.1647 | 0.4332 | 0.8594 | 0.0141 | 0.356 |
| 151 | 11.52 | 0.2592 | 0.6761 | 1.3392 | 0.0082 | 0.233 |
| 152 | 11.78 | 0.1544 | 0.4293 | 0.8586 | 0.0053 | 0.366 |
| 153 | 11.84 | 0.1733 | 0.4672 | 0.9307 | 0.0026 | 0.339 |
| 154 | 12.40 | 0.1970 | 0.5029 | 0.9899 | 0.0020 | 0.315 |
| 155 | 12.49 | 0.1996 | 0.5136 | 1.0130 | 0.0153 | 0.301 |
| 156 | 12.55 | 0.1849 | 0.4764 | 0.9407 | 0.0117 | 0.326 |
| 157 | 12.70 | 0.2118 | 0.5300 | 1.0407 | 0.0076 | 0.296 |
| 158 | 12.76 | 0.2796 | 0.7301 | 1.4442 | 0.0128 | 0.214 |
| 159 | 12.79 | 0.2768 | 0.7056 | 1.3894 | 0.0080 | 0.223 |
| 160 | 12.88 | 0.1726 | 0.4226 | 0.8273 | 0.0072 | 0.370 |
| 161 | 13.13 | 0.3158 | 0.8134 | 1.6048 | 0.0079 | 0.194 |
| 162 | 13.16 | 0.2479 | 0.6206 | 1.2196 | 0.0123 | 0.251 |
| 163 | 13.37 | 0.3256 | 0.8244 | 1.6201 | 0.0184 | 0.189 |
| 164 | 13.55 | 0.3764 | 0.9311 | 1.8246 | 0.0028 | 0.170 |
| 165 | 13.60 | 0.2291 | 0.5737 | 1.1266 | 0.0345 | 0.262 |
| 166 | 13.74 | 0.3672 | 0.8785 | 1.7107 | 0.0118 | 0.179 |
| 167 | 13.88 | 0.3008 | 0.7375 | 1.4417 | 0.0014 | 0.215 |
| 168 | 14.07 | 0.2340 | 0.5440 | 1.0532 | 0.0029 | 0.291 |
| 169 | 14.13 | 0.2550 | 0.5843 | 1.1279 | 0.0017 | 0.272 |
| 170 | 14.26 | 0.2222 | 0.5236 | 1.0151 | 0.0006 | 0.304 |
| 171 | 14.34 | 0.1969 | 0.4690 | 0.9125 | 0.0062 | 0.335 |
| 172 | 14.53 | 0.1981 | 0.4836 | 0.9450 | 0.0098 | 0.323 |
| 173 | 14.71 | 0.2157 | 0.5009 | 0.9711 | 0.0364 | 0.296 |
| 174 | 14.81 | 0.2062 | 0.4660 | 0.8975 | 0.0301 | 0.321 |
| 175 | 14.97 | 0.3489 | 0.7599 | 1.4541 | 0.0024 | 0.209 |
| 176 | 15.17 | 0.1834 | 0.3734 | 0.7056 | 0.0013 | 0.425 |
| 177 | 15.28 | 0.2796 | 0.5946 | 1.1313 | 0.0052 | 0.265 |
| 178 | 15.64 | 0.3647 | 0.7363 | 1.3865 | 0.0011 | 0.216 |
| 179 | 15.84 | 0.3825 | 0.7637 | 1.4346 | 0.0007 | 0.208 |
| 180 | 16.46 | 0.2366 | 0.4701 | 0.8812 | 0.0245 | 0.322 |

Over the whole mesh at 300 K, with the branches numbered by frequency and the means weighted by heat capacity:

| Branch | Mean THz | Heat capacity (kJ/(m³ K)) | Mean speed (km/s) | Mean width (THz) | Particle conductivity (mW/(m K)) |
| --- | --- | --- | --- | --- | --- |
| 1 | 0.74 | 14.6 | 0.815 | 0.1911 | 11.3 |
| 2 | 0.88 | 14.6 | 0.696 | 0.1409 | 15.6 |
| 3 | 1.01 | 14.6 | 0.563 | 0.1591 | 4.6 |
| 4 | 1.08 | 14.8 | 0.424 | 0.1387 | 1.5 |
| 5 | 1.19 | 14.8 | 0.438 | 0.2045 | 1.2 |
| 6 | 1.30 | 14.8 | 0.438 | 0.1928 | 1.4 |
| 7 | 1.39 | 14.8 | 0.438 | 0.1953 | 1.1 |
| 8 | 1.47 | 14.8 | 0.499 | 0.1790 | 1.4 |
| 9 | 1.58 | 14.8 | 0.472 | 0.1896 | 1.6 |
| 10 | 1.67 | 14.8 | 0.341 | 0.2183 | 0.6 |
| 11 | 1.77 | 14.8 | 0.498 | 0.2366 | 1.2 |
| 12 | 1.87 | 14.8 | 0.512 | 0.2695 | 1.0 |
| 13 | 1.98 | 14.7 | 0.409 | 0.3256 | 0.6 |
| 14 | 2.04 | 14.7 | 0.460 | 0.2990 | 0.8 |
| 15 | 2.10 | 14.7 | 0.430 | 0.3263 | 0.6 |
| 16 | 2.17 | 14.7 | 0.418 | 0.3129 | 0.6 |
| 17 | 2.23 | 14.7 | 0.456 | 0.3074 | 0.7 |
| 18 | 2.31 | 14.7 | 0.379 | 0.2916 | 0.6 |
| 19 | 2.38 | 14.7 | 0.449 | 0.2993 | 0.7 |
| 20 | 2.45 | 14.7 | 0.376 | 0.2822 | 0.5 |
| 21 | 2.53 | 14.7 | 0.270 | 0.2911 | 0.3 |
| 22 | 2.59 | 14.7 | 0.386 | 0.2734 | 0.6 |
| 23 | 2.67 | 14.6 | 0.337 | 0.2687 | 0.4 |
| 24 | 2.72 | 14.6 | 0.306 | 0.2732 | 0.3 |
| 25 | 2.77 | 14.6 | 0.277 | 0.2603 | 0.3 |
| 26 | 2.82 | 14.6 | 0.276 | 0.2768 | 0.3 |
| 27 | 2.88 | 14.6 | 0.355 | 0.2729 | 0.5 |
| 28 | 2.93 | 14.6 | 0.330 | 0.2619 | 0.4 |
| 29 | 3.00 | 14.6 | 0.333 | 0.2855 | 0.4 |
| 30 | 3.05 | 14.6 | 0.288 | 0.2739 | 0.3 |
| 31 | 3.09 | 14.6 | 0.306 | 0.2704 | 0.4 |
| 32 | 3.15 | 14.6 | 0.285 | 0.2765 | 0.3 |
| 33 | 3.19 | 14.5 | 0.284 | 0.2787 | 0.3 |
| 34 | 3.24 | 14.5 | 0.296 | 0.2633 | 0.3 |
| 35 | 3.30 | 14.5 | 0.256 | 0.2730 | 0.2 |
| 36 | 3.35 | 14.5 | 0.272 | 0.2811 | 0.3 |
| 37 | 3.40 | 14.5 | 0.312 | 0.2845 | 0.3 |
| 38 | 3.44 | 14.5 | 0.255 | 0.2816 | 0.2 |
| 39 | 3.49 | 14.5 | 0.237 | 0.2851 | 0.2 |
| 40 | 3.53 | 14.5 | 0.236 | 0.2900 | 0.2 |
| 41 | 3.57 | 14.5 | 0.222 | 0.3138 | 0.2 |
| 42 | 3.61 | 14.5 | 0.290 | 0.2967 | 0.3 |
| 43 | 3.64 | 14.5 | 0.265 | 0.2995 | 0.2 |
| 44 | 3.69 | 14.4 | 0.243 | 0.2812 | 0.2 |
| 45 | 3.73 | 14.4 | 0.265 | 0.2801 | 0.2 |
| 46 | 3.77 | 14.4 | 0.256 | 0.2748 | 0.2 |
| 47 | 3.81 | 14.4 | 0.238 | 0.2783 | 0.2 |
| 48 | 3.85 | 14.4 | 0.214 | 0.2868 | 0.1 |
| 49 | 3.89 | 14.4 | 0.207 | 0.2942 | 0.1 |
| 50 | 3.92 | 14.4 | 0.216 | 0.2815 | 0.1 |
| 51 | 3.96 | 14.4 | 0.204 | 0.2811 | 0.1 |
| 52 | 4.01 | 14.4 | 0.248 | 0.2942 | 0.2 |
| 53 | 4.05 | 14.4 | 0.225 | 0.2869 | 0.2 |
| 54 | 4.10 | 14.3 | 0.230 | 0.2882 | 0.2 |
| 55 | 4.14 | 14.3 | 0.243 | 0.2790 | 0.2 |
| 56 | 4.18 | 14.3 | 0.221 | 0.3012 | 0.1 |
| 57 | 4.22 | 14.3 | 0.205 | 0.3014 | 0.1 |
| 58 | 4.26 | 14.3 | 0.221 | 0.3001 | 0.2 |
| 59 | 4.30 | 14.3 | 0.207 | 0.3023 | 0.1 |
| 60 | 4.34 | 14.3 | 0.207 | 0.3005 | 0.1 |
| 61 | 4.38 | 14.3 | 0.218 | 0.3182 | 0.1 |
| 62 | 4.41 | 14.3 | 0.230 | 0.3259 | 0.2 |
| 63 | 4.45 | 14.3 | 0.208 | 0.3302 | 0.1 |
| 64 | 4.48 | 14.2 | 0.157 | 0.3187 | 0.1 |
| 65 | 4.52 | 14.2 | 0.229 | 0.3274 | 0.1 |
| 66 | 4.55 | 14.2 | 0.223 | 0.3339 | 0.1 |
| 67 | 4.60 | 14.2 | 0.230 | 0.3413 | 0.1 |
| 68 | 4.64 | 14.2 | 0.219 | 0.3326 | 0.1 |
| 69 | 4.67 | 14.2 | 0.245 | 0.3415 | 0.2 |
| 70 | 4.72 | 14.2 | 0.257 | 0.3458 | 0.2 |
| 71 | 4.76 | 14.2 | 0.313 | 0.3422 | 0.3 |
| 72 | 4.80 | 14.2 | 0.279 | 0.3449 | 0.2 |
| 73 | 4.86 | 14.1 | 0.360 | 0.3409 | 0.4 |
| 74 | 4.90 | 14.1 | 0.303 | 0.3369 | 0.2 |
| 75 | 4.95 | 14.1 | 0.338 | 0.3348 | 0.3 |
| 76 | 4.99 | 14.1 | 0.320 | 0.3531 | 0.3 |
| 77 | 5.04 | 14.1 | 0.359 | 0.3558 | 0.3 |
| 78 | 5.09 | 14.1 | 0.313 | 0.3622 | 0.3 |
| 79 | 5.13 | 14.1 | 0.371 | 0.3436 | 0.4 |
| 80 | 5.18 | 14.0 | 0.303 | 0.3466 | 0.2 |
| 81 | 5.24 | 14.0 | 0.331 | 0.3482 | 0.3 |
| 82 | 5.28 | 14.0 | 0.363 | 0.3573 | 0.4 |
| 83 | 5.32 | 14.0 | 0.324 | 0.3633 | 0.3 |
| 84 | 5.37 | 14.0 | 0.363 | 0.3761 | 0.3 |
| 85 | 5.42 | 14.0 | 0.314 | 0.3733 | 0.3 |
| 86 | 5.46 | 14.0 | 0.352 | 0.3841 | 0.4 |
| 87 | 5.51 | 13.9 | 0.324 | 0.3838 | 0.3 |
| 88 | 5.56 | 13.9 | 0.346 | 0.3984 | 0.3 |
| 89 | 5.63 | 13.9 | 0.369 | 0.3874 | 0.3 |
| 90 | 5.68 | 13.9 | 0.310 | 0.3698 | 0.2 |
| 91 | 5.74 | 13.9 | 0.276 | 0.4121 | 0.2 |
| 92 | 5.79 | 13.8 | 0.290 | 0.4162 | 0.2 |
| 93 | 5.86 | 13.8 | 0.325 | 0.3995 | 0.3 |
| 94 | 5.93 | 13.8 | 0.319 | 0.4147 | 0.3 |
| 95 | 5.99 | 13.8 | 0.362 | 0.3913 | 0.3 |
| 96 | 6.06 | 13.8 | 0.378 | 0.4379 | 0.3 |
| 97 | 6.13 | 13.7 | 0.357 | 0.4510 | 0.3 |
| 98 | 6.21 | 13.7 | 0.277 | 0.5095 | 0.1 |
| 99 | 6.25 | 13.7 | 0.328 | 0.4673 | 0.3 |
| 100 | 6.30 | 13.7 | 0.296 | 0.4439 | 0.2 |
| 101 | 6.36 | 13.7 | 0.312 | 0.4549 | 0.2 |
| 102 | 6.43 | 13.6 | 0.258 | 0.4656 | 0.1 |
| 103 | 6.49 | 13.6 | 0.378 | 0.4489 | 0.3 |
| 104 | 6.56 | 13.6 | 0.378 | 0.4417 | 0.3 |
| 105 | 6.62 | 13.6 | 0.391 | 0.4183 | 0.3 |
| 106 | 6.71 | 13.5 | 0.362 | 0.5050 | 0.3 |
| 107 | 6.78 | 13.5 | 0.491 | 0.4763 | 0.5 |
| 108 | 6.85 | 13.5 | 0.445 | 0.4807 | 0.4 |
| 109 | 6.93 | 13.4 | 0.440 | 0.4760 | 0.4 |
| 110 | 7.00 | 13.4 | 0.507 | 0.4805 | 0.5 |
| 111 | 7.08 | 13.4 | 0.508 | 0.4762 | 0.8 |
| 112 | 7.15 | 13.3 | 0.362 | 0.5542 | 0.2 |
| 113 | 7.21 | 13.3 | 0.346 | 0.6000 | 0.2 |
| 114 | 7.29 | 13.3 | 0.406 | 0.5566 | 0.3 |
| 115 | 7.37 | 13.3 | 0.362 | 0.5671 | 0.2 |
| 116 | 7.43 | 13.2 | 0.366 | 0.5808 | 0.2 |
| 117 | 7.52 | 13.2 | 0.321 | 0.5505 | 0.2 |
| 118 | 7.60 | 13.2 | 0.426 | 0.5394 | 0.3 |
| 119 | 7.67 | 13.1 | 0.328 | 0.5324 | 0.2 |
| 120 | 7.77 | 13.1 | 0.404 | 0.5062 | 0.3 |
| 121 | 7.85 | 13.1 | 0.405 | 0.5251 | 0.3 |
| 122 | 7.92 | 13.0 | 0.419 | 0.5168 | 0.3 |
| 123 | 8.01 | 13.0 | 0.420 | 0.5179 | 0.3 |
| 124 | 8.10 | 13.0 | 0.396 | 0.5230 | 0.3 |
| 125 | 8.17 | 12.9 | 0.379 | 0.5393 | 0.2 |
| 126 | 8.24 | 12.9 | 0.504 | 0.5080 | 0.6 |
| 127 | 8.32 | 12.9 | 0.377 | 0.6193 | 0.2 |
| 128 | 8.41 | 12.8 | 0.308 | 0.6068 | 0.1 |
| 129 | 8.49 | 12.8 | 0.407 | 0.5477 | 0.3 |
| 130 | 8.59 | 12.7 | 0.357 | 0.6618 | 0.2 |
| 131 | 8.71 | 12.7 | 0.363 | 0.5905 | 0.2 |
| 132 | 8.83 | 12.6 | 0.310 | 0.5092 | 0.2 |
| 133 | 9.01 | 12.5 | 0.470 | 0.4703 | 0.4 |
| 134 | 9.16 | 12.5 | 0.446 | 0.4212 | 0.4 |
| 135 | 9.37 | 12.4 | 0.514 | 0.5130 | 0.5 |
| 136 | 9.53 | 12.3 | 0.302 | 0.6375 | 0.1 |
| 137 | 9.65 | 12.2 | 0.276 | 0.5499 | 0.1 |
| 138 | 9.73 | 12.2 | 0.368 | 0.5268 | 0.3 |
| 139 | 9.87 | 12.1 | 0.588 | 0.5209 | 0.6 |
| 140 | 9.98 | 12.1 | 0.415 | 0.6211 | 0.3 |
| 141 | 10.11 | 12.0 | 0.514 | 0.6073 | 0.3 |
| 142 | 10.27 | 11.9 | 0.388 | 0.5770 | 0.2 |
| 143 | 10.41 | 11.9 | 0.387 | 0.5991 | 0.2 |
| 144 | 10.53 | 11.8 | 0.458 | 0.5745 | 0.3 |
| 145 | 10.67 | 11.7 | 0.454 | 0.4709 | 0.3 |
| 146 | 10.79 | 11.7 | 0.420 | 0.4860 | 0.3 |
| 147 | 10.90 | 11.6 | 0.415 | 0.5226 | 0.3 |
| 148 | 11.02 | 11.6 | 0.407 | 0.5712 | 0.2 |
| 149 | 11.17 | 11.5 | 0.449 | 0.5427 | 0.3 |
| 150 | 11.31 | 11.4 | 0.496 | 0.5172 | 0.4 |
| 151 | 11.40 | 11.4 | 0.539 | 0.5640 | 0.4 |
| 152 | 11.52 | 11.3 | 0.619 | 0.5415 | 0.6 |
| 153 | 11.61 | 11.2 | 0.597 | 0.5474 | 0.5 |
| 154 | 11.86 | 11.1 | 1.314 | 0.5739 | 2.5 |
| 155 | 12.00 | 11.0 | 0.996 | 0.6023 | 1.2 |
| 156 | 12.16 | 10.9 | 1.173 | 0.6249 | 1.5 |
| 157 | 12.35 | 10.8 | 1.007 | 0.5388 | 1.7 |
| 158 | 12.52 | 10.8 | 0.832 | 0.5953 | 0.9 |
| 159 | 12.64 | 10.7 | 0.659 | 0.5964 | 0.7 |
| 160 | 12.76 | 10.6 | 0.339 | 0.5739 | 0.1 |
| 161 | 12.95 | 10.5 | 0.716 | 0.5961 | 0.7 |
| 162 | 13.12 | 10.4 | 0.464 | 0.5967 | 0.3 |
| 163 | 13.21 | 10.4 | 0.549 | 0.6853 | 0.4 |
| 164 | 13.34 | 10.3 | 0.467 | 0.6771 | 0.3 |
| 165 | 13.47 | 10.2 | 0.497 | 0.7520 | 0.3 |
| 166 | 13.62 | 10.2 | 0.470 | 0.6572 | 0.2 |
| 167 | 13.95 | 10.0 | 0.254 | 0.4813 | 0.1 |
| 168 | 14.14 | 9.9 | 0.357 | 0.5988 | 0.1 |
| 169 | 14.40 | 9.7 | 0.351 | 0.4734 | 0.2 |
| 170 | 14.60 | 9.6 | 0.709 | 0.6123 | 0.5 |
| 171 | 14.74 | 9.5 | 0.669 | 0.6054 | 0.4 |
| 172 | 14.86 | 9.5 | 0.771 | 0.5775 | 0.7 |
| 173 | 15.10 | 9.3 | 0.609 | 0.6578 | 0.4 |
| 174 | 15.22 | 9.3 | 0.792 | 0.6797 | 0.5 |
| 175 | 15.40 | 9.2 | 0.703 | 0.6325 | 0.5 |
| 176 | 15.58 | 9.1 | 0.834 | 0.5850 | 0.7 |
| 177 | 15.82 | 8.9 | 0.864 | 0.9089 | 0.6 |
| 178 | 16.00 | 8.8 | 0.712 | 0.9513 | 0.3 |
| 179 | 16.34 | 8.7 | 0.977 | 0.6449 | 1.2 |
| 180 | 16.67 | 8.5 | 0.886 | 0.6567 | 0.7 |

The heat capacity comes to 2.37 MJ/(m³ K), and the last column to 0.102 W/(m K). The mean mode moves at 0.39 km/s and has a width of 0.41 THz, against a mean spacing between branches of 16.94/180 = 0.094 THz. Weighted by the particle conductivity, the median speed is 0.93 km/s, the median lifetime 0.57 ps and the median mean free path 0.42 nm.

#### The conductivity

Conductivities are in W/(m K). x, y and z are the Cartesian axes in which the conventional cell's unit vectors are a = (1.000, 0.000, 0.000), b = (0.016, 1.000, −0.001), c = (0.263, 0.056, 0.963).

| T (K) | xx | yy | zz | yz | xz | xy | Mean as particles | Mean between branches | Mean in total | Width ÷ frequency, capped at 100%, mean by heat capacity |
| --- | --- | --- | --- | --- | --- | --- | --- | --- | --- | --- |
| 50 | 0.747 | 0.543 | 0.358 | −0.020 | 0.017 | 0.024 | 0.435 | 0.114 | 0.549 | 1.3% |
| 100 | 0.713 | 0.580 | 0.383 | −0.005 | 0.020 | 0.012 | 0.226 | 0.332 | 0.559 | 2.7% |
| 150 | 0.796 | 0.657 | 0.452 | −0.001 | 0.024 | 0.012 | 0.169 | 0.466 | 0.635 | 4.0% |
| 200 | 0.843 | 0.702 | 0.504 | 0.001 | 0.026 | 0.013 | 0.138 | 0.545 | 0.683 | 5.3% |
| 300 | 0.867 | 0.734 | 0.566 | 0.002 | 0.027 | 0.015 | 0.102 | 0.621 | 0.723 | 7.8% |
| 400 | 0.858 | 0.737 | 0.600 | 0.002 | 0.028 | 0.016 | 0.080 | 0.652 | 0.731 | 10.3% |
| 500 | 0.839 | 0.730 | 0.620 | 0.002 | 0.028 | 0.016 | 0.065 | 0.664 | 0.729 | 12.8% |
| 600 | 0.819 | 0.720 | 0.632 | 0.001 | 0.027 | 0.016 | 0.055 | 0.669 | 0.724 | 15.3% |
| 750 | 0.791 | 0.704 | 0.643 | 0.000 | 0.026 | 0.016 | 0.045 | 0.668 | 0.713 | 19.1% |
| 900 | 0.766 | 0.689 | 0.649 | −0.001 | 0.026 | 0.016 | 0.037 | 0.664 | 0.701 | 22.9% |

At 300 K the principal values are 0.564, 0.733 and 0.871, and the terms between branches give 86% of the mean. From 300 to 600 K the mean goes as T to the power 0.00, where particles with a classical heat capacity would give −1. The value at 50 K hangs on few modes, and is the least sure.

With the heat capacity C, the mean conductivity gives the diffusivity κ/C, which sets how fast a change of temperature spreads, and the effusivity √(κC), which sets how much heat a surface takes up.

| T (K) | κ (W/(m K)) | C (MJ/(m³ K)) | Diffusivity (mm²/s) | Effusivity (W √s/(m² K)) |
| --- | --- | --- | --- | --- |
| 100 | 0.559 | 1.37 | 0.408 | 870 |
| 300 | 0.723 | 2.37 | 0.304 | 1310 |
| 600 | 0.724 | 2.59 | 0.279 | 1370 |

#### Which phonons carry it

| Frequency (THz) | Particle conductivity at 300 K (mW/(m K)) |
| --- | --- |
| 0.00 to 0.85 | 29.2 |
| 0.85 to 1.69 | 11.4 |
| 1.69 to 2.54 | 7.2 |
| 2.54 to 3.38 | 5.4 |
| 3.38 to 4.23 | 4.0 |
| 4.23 to 5.08 | 4.0 |
| 5.08 to 5.92 | 4.6 |
| 5.92 to 6.77 | 3.4 |
| 6.77 to 7.61 | 3.8 |
| 7.61 to 8.46 | 3.0 |
| 8.46 to 9.31 | 1.7 |
| 9.31 to 10.15 | 2.0 |
| 10.15 to 11.00 | 1.8 |
| 11.00 to 11.84 | 3.4 |
| 11.84 to 12.69 | 7.3 |
| 12.69 to 13.54 | 2.0 |
| 13.54 to 14.38 | 0.7 |
| 14.38 to 15.23 | 2.6 |
| 15.23 to 16.07 | 2.1 |
| 16.07 to 16.92 | 2.0 |

| Mean free path up to (nm) | Share of the particle conductivity |
| --- | --- |
| 0.060 | 0.5% |
| 0.12 | 5.7% |
| 0.24 | 28.5% |
| 0.48 | 54.1% |
| 0.96 | 67.9% |
| 1.9 | 73.1% |
| 3.9 | 78.8% |
| 7.7 | 81.7% |

Walls a distance L apart add a rate of about v/L to each mode. This is the mean conductivity with them, taking the terms between branches as unchanged, beside that of an isotopically pure crystal.

| T (K) | Large crystal | L = 10 nm | L = 30 nm | L = 100 nm | L = 1,000 nm | No isotopes |
| --- | --- | --- | --- | --- | --- | --- |
| 100 | 0.559 | 0.474 | 0.505 | 0.533 | 0.555 | 0.560 |
| 300 | 0.723 | 0.707 | 0.715 | 0.720 | 0.722 | 0.723 |
| 600 | 0.724 | 0.719 | 0.722 | 0.723 | 0.724 | 0.724 |

#### Convergence

At 300 K, as means over directions in W/(m K):

| Run | Wave vectors | Range of the constants (Å) | As particles | Between branches | Total |
| --- | --- | --- | --- | --- | --- |
| Main | 60 | 5.26 | 0.102 | 0.621 | 0.723 |
| Coarser mesh | 24 | 5.26 | 0.078 | 0.621 | 0.698 |
| Coarser mesh and shorter range | 24 | 4.31 | 0.078 | 0.621 | 0.699 |

The runs' differences give an error bar on the mean at 300 K. Where the finer mesh gives more, what a mesh misses is taken to go as its spacing.

| Source | Arithmetic | Change (W/(m K)) |
| --- | --- | --- |
| Mesh, carried on to an endless one | (0.723 − 0.698)/(∛(60/24) − 1) | 0.070 |
| Range of the constants | 0.699 − 0.698 | 0.001 |

The root of the sum of their squares is 0.070 W/(m K).

A finite mesh misses the longest sound waves, and relaxation times treat collisions that keep the crystal momentum as if they resisted the flow. Both tend to make the value too low, and leaving out four-phonon scattering and defects makes it too high.

### Ordering F1-10

The structure (60 atoms in the primitive cell) is at rest in the potential, and its harmonic constants come from a supercell of 2940 atoms.

#### How anharmonic it is

Six supercells were drawn at each temperature from the harmonic phonons' own distribution of displacements, with zero-point motion and without modes under 0.3 THz. The measure is the rms of the force that the harmonic constants miss, over the rms of the whole force. The test's supercell is smaller than the phonons', and has harmonic constants of its own. Perturbation theory is taken here to be rough where that passes 0.4.

| T (K) | All atoms | F | Mg | K | Zn | Sn |
| --- | --- | --- | --- | --- | --- | --- |
| 100 | 0.249 | 0.233 | 0.246 | 0.265 | 0.230 | 0.291 |
| 300 | 0.449 | 0.445 | 0.294 | 0.459 | 0.359 | 0.545 |
| 600 | 0.767 | 0.751 | 0.440 | 0.652 | 0.437 | 0.905 |

#### Third-order force constants

Each atom of the primitive cell was moved by ±0.03 Å along each axis, together with each atom within 5.40 Å of it, in a supercell of 240 atoms. That took 94,824 supercells. From the force F on a third atom, Φ = −[F(+,+) − F(+,−) − F(−,+) + F(−,−)]/(4h²), where h is the step. The constants were kept for the 56,820 ordered sets of three atoms, the first in the primitive cell, that all lie within that range of one another. They should not depend on the order of the three, and averaging over the orders changed them by 0.76%. They should also sum to zero over any one atom, since moving the whole crystal costs nothing. The cut-off breaks that rule slightly, and restoring it changed them by 0.90%.

#### Widths

A mode decays into two others, or merges with one, at a rate given by the golden rule, and its width is that rate over 2π. The sum runs over a mesh of 60 wave vectors, of which 31 are distinct, with tetrahedra for the conservation of energy. Natural isotopes add a width that doesn't depend on temperature. Widths here are full widths in THz, and a lifetime is τ = 1/(2π × width). These are the optical modes at Γ. The rule fails for a mode that is wider than its frequency, and overstates the isotopes' width in a flat branch. No separate long-range electric term is added to the phonons, so the splitting of longitudinal from transverse optical modes is missing at Γ and rough near it.

| Mode | THz | Width at 100 K | 300 K | 600 K | From isotopes | Lifetime at 300 K (ps) |
| --- | --- | --- | --- | --- | --- | --- |
| 4 | 0.83 | 0.0639 | 0.2122 | 0.4294 | 0.0001 | 0.750 |
| 5 | 1.01 | 0.0922 | 0.3148 | 0.6398 | 0.0002 | 0.505 |
| 6 | 1.21 | 0.1098 | 0.3644 | 0.7374 | 0.0001 | 0.437 |
| 7 | 1.24 | 0.0616 | 0.2079 | 0.4219 | 0.0004 | 0.764 |
| 8 | 1.35 | 0.0339 | 0.1163 | 0.2363 | 0.0003 | 1.37 |
| 9 | 1.47 | 0.0452 | 0.1574 | 0.3204 | 0.0004 | 1.01 |
| 10 | 1.52 | 0.0552 | 0.1922 | 0.3914 | 0.0004 | 0.826 |
| 11 | 1.67 | 0.0810 | 0.2735 | 0.5549 | 0.0005 | 0.581 |
| 12 | 1.72 | 0.0982 | 0.3396 | 0.6908 | 0.0005 | 0.468 |
| 13 | 1.85 | 0.1024 | 0.3623 | 0.7394 | 0.0001 | 0.439 |
| 14 | 1.91 | 0.0534 | 0.1945 | 0.3978 | 0.0001 | 0.818 |
| 15 | 1.97 | 0.0652 | 0.2367 | 0.4843 | 0.0001 | 0.672 |
| 16 | 2.03 | 0.0547 | 0.1902 | 0.3875 | 0.0005 | 0.835 |
| 17 | 2.05 | 0.0999 | 0.3373 | 0.6853 | 0.0003 | 0.472 |
| 18 | 2.14 | 0.0942 | 0.3220 | 0.6544 | 0.0004 | 0.494 |
| 19 | 2.32 | 0.1106 | 0.3705 | 0.7515 | 0.0006 | 0.429 |
| 20 | 2.35 | 0.1145 | 0.3722 | 0.7520 | 0.0003 | 0.427 |
| 21 | 2.39 | 0.0680 | 0.2299 | 0.4672 | 0.0003 | 0.691 |
| 22 | 2.43 | 0.1177 | 0.3945 | 0.7997 | 0.0005 | 0.403 |
| 23 | 2.57 | 0.0876 | 0.2952 | 0.5991 | 0.0008 | 0.538 |
| 24 | 2.59 | 0.0995 | 0.3254 | 0.6579 | 0.0005 | 0.488 |
| 25 | 2.65 | 0.0775 | 0.2630 | 0.5342 | 0.0004 | 0.604 |
| 26 | 2.72 | 0.1036 | 0.3519 | 0.7147 | 0.0008 | 0.451 |
| 27 | 2.79 | 0.1084 | 0.3524 | 0.7123 | 0.0003 | 0.451 |
| 28 | 2.89 | 0.0959 | 0.3169 | 0.6419 | 0.0015 | 0.500 |
| 29 | 2.96 | 0.0820 | 0.2824 | 0.5751 | 0.0009 | 0.562 |
| 30 | 3.01 | 0.0783 | 0.2726 | 0.5553 | 0.0008 | 0.582 |
| 31 | 3.04 | 0.0782 | 0.2659 | 0.5407 | 0.0007 | 0.597 |
| 32 | 3.05 | 0.0783 | 0.2652 | 0.5389 | 0.0006 | 0.599 |
| 33 | 3.14 | 0.1039 | 0.3520 | 0.7151 | 0.0005 | 0.452 |
| 34 | 3.18 | 0.0763 | 0.2666 | 0.5443 | 0.0006 | 0.596 |
| 35 | 3.24 | 0.0771 | 0.2678 | 0.5465 | 0.0013 | 0.591 |
| 36 | 3.27 | 0.0716 | 0.2469 | 0.5028 | 0.0006 | 0.643 |
| 37 | 3.30 | 0.0687 | 0.2414 | 0.4924 | 0.0009 | 0.657 |
| 38 | 3.36 | 0.0945 | 0.3240 | 0.6596 | 0.0006 | 0.490 |
| 39 | 3.39 | 0.0647 | 0.2315 | 0.4739 | 0.0005 | 0.686 |
| 40 | 3.42 | 0.0788 | 0.2720 | 0.5556 | 0.0011 | 0.583 |
| 41 | 3.51 | 0.0872 | 0.3001 | 0.6130 | 0.0009 | 0.529 |
| 42 | 3.56 | 0.0872 | 0.2901 | 0.5889 | 0.0005 | 0.548 |
| 43 | 3.60 | 0.0855 | 0.2859 | 0.5808 | 0.0009 | 0.555 |
| 44 | 3.63 | 0.0613 | 0.2144 | 0.4376 | 0.0012 | 0.738 |
| 45 | 3.65 | 0.0680 | 0.2385 | 0.4869 | 0.0015 | 0.663 |
| 46 | 3.67 | 0.0675 | 0.2416 | 0.4954 | 0.0013 | 0.655 |
| 47 | 3.72 | 0.0717 | 0.2516 | 0.5147 | 0.0008 | 0.631 |
| 48 | 3.76 | 0.0706 | 0.2431 | 0.4955 | 0.0011 | 0.652 |
| 49 | 3.85 | 0.1198 | 0.4002 | 0.8127 | 0.0010 | 0.397 |
| 50 | 3.88 | 0.0866 | 0.2914 | 0.5927 | 0.0013 | 0.544 |
| 51 | 3.89 | 0.0993 | 0.3312 | 0.6736 | 0.0014 | 0.479 |
| 52 | 3.95 | 0.0867 | 0.2849 | 0.5780 | 0.0007 | 0.557 |
| 53 | 4.01 | 0.0661 | 0.2268 | 0.4630 | 0.0010 | 0.699 |
| 54 | 4.06 | 0.0618 | 0.2137 | 0.4372 | 0.0015 | 0.740 |
| 55 | 4.12 | 0.0812 | 0.2680 | 0.5436 | 0.0020 | 0.590 |
| 56 | 4.15 | 0.0777 | 0.2634 | 0.5369 | 0.0007 | 0.603 |
| 57 | 4.25 | 0.0980 | 0.3167 | 0.6417 | 0.0013 | 0.501 |
| 58 | 4.27 | 0.0759 | 0.2590 | 0.5278 | 0.0019 | 0.610 |
| 59 | 4.30 | 0.0778 | 0.2649 | 0.5404 | 0.0017 | 0.597 |
| 60 | 4.32 | 0.1030 | 0.3364 | 0.6820 | 0.0005 | 0.472 |
| 61 | 4.43 | 0.1096 | 0.3530 | 0.7148 | 0.0025 | 0.448 |
| 62 | 4.45 | 0.1096 | 0.3532 | 0.7150 | 0.0010 | 0.449 |
| 63 | 4.46 | 0.0920 | 0.3005 | 0.6092 | 0.0020 | 0.526 |
| 64 | 4.49 | 0.0912 | 0.3033 | 0.6164 | 0.0012 | 0.523 |
| 65 | 4.53 | 0.0828 | 0.2744 | 0.5581 | 0.0021 | 0.576 |
| 66 | 4.56 | 0.1069 | 0.3537 | 0.7187 | 0.0013 | 0.448 |
| 67 | 4.62 | 0.1128 | 0.3616 | 0.7318 | 0.0015 | 0.438 |
| 68 | 4.68 | 0.1321 | 0.4248 | 0.8598 | 0.0016 | 0.373 |
| 69 | 4.74 | 0.0996 | 0.3289 | 0.6679 | 0.0011 | 0.482 |
| 70 | 4.80 | 0.1171 | 0.3722 | 0.7525 | 0.0009 | 0.427 |
| 71 | 4.84 | 0.1191 | 0.3836 | 0.7769 | 0.0008 | 0.414 |
| 72 | 4.86 | 0.1026 | 0.3313 | 0.6715 | 0.0011 | 0.479 |
| 73 | 4.95 | 0.0956 | 0.3087 | 0.6263 | 0.0014 | 0.513 |
| 74 | 5.01 | 0.1302 | 0.4098 | 0.8283 | 0.0014 | 0.387 |
| 75 | 5.03 | 0.1061 | 0.3306 | 0.6673 | 0.0006 | 0.481 |
| 76 | 5.12 | 0.1343 | 0.4204 | 0.8482 | 0.0009 | 0.378 |
| 77 | 5.15 | 0.1208 | 0.3906 | 0.7923 | 0.0011 | 0.406 |
| 78 | 5.20 | 0.1048 | 0.3286 | 0.6636 | 0.0004 | 0.484 |
| 79 | 5.25 | 0.0996 | 0.3147 | 0.6369 | 0.0007 | 0.505 |
| 80 | 5.27 | 0.1095 | 0.3451 | 0.6979 | 0.0010 | 0.460 |
| 81 | 5.33 | 0.1216 | 0.3760 | 0.7584 | 0.0008 | 0.422 |
| 82 | 5.37 | 0.1615 | 0.4919 | 0.9901 | 0.0008 | 0.323 |
| 83 | 5.42 | 0.1275 | 0.4078 | 0.8261 | 0.0014 | 0.389 |
| 84 | 5.44 | 0.1357 | 0.4180 | 0.8426 | 0.0013 | 0.380 |
| 85 | 5.51 | 0.1295 | 0.4004 | 0.8084 | 0.0006 | 0.397 |
| 86 | 5.53 | 0.1333 | 0.4052 | 0.8155 | 0.0007 | 0.392 |
| 87 | 5.58 | 0.1098 | 0.3446 | 0.6974 | 0.0008 | 0.461 |
| 88 | 5.67 | 0.1368 | 0.4264 | 0.8617 | 0.0016 | 0.372 |
| 89 | 5.74 | 0.1246 | 0.3829 | 0.7727 | 0.0004 | 0.415 |
| 90 | 5.76 | 0.1206 | 0.3719 | 0.7507 | 0.0013 | 0.426 |
| 91 | 5.79 | 0.1400 | 0.4197 | 0.8438 | 0.0007 | 0.379 |
| 92 | 5.84 | 0.1262 | 0.3886 | 0.7842 | 0.0004 | 0.409 |
| 93 | 5.89 | 0.1211 | 0.3736 | 0.7549 | 0.0004 | 0.426 |
| 94 | 5.95 | 0.1583 | 0.4808 | 0.9684 | 0.0004 | 0.331 |
| 95 | 6.03 | 0.1259 | 0.3796 | 0.7639 | 0.0002 | 0.419 |
| 96 | 6.06 | 0.1379 | 0.4239 | 0.8566 | 0.0008 | 0.375 |
| 97 | 6.13 | 0.1246 | 0.3714 | 0.7475 | 0.0004 | 0.428 |
| 98 | 6.17 | 0.1269 | 0.3849 | 0.7762 | 0.0002 | 0.413 |
| 99 | 6.21 | 0.1293 | 0.3800 | 0.7624 | 0.0007 | 0.418 |
| 100 | 6.24 | 0.1432 | 0.4324 | 0.8709 | 0.0012 | 0.367 |
| 101 | 6.27 | 0.1255 | 0.3726 | 0.7490 | 0.0003 | 0.427 |
| 102 | 6.33 | 0.1003 | 0.3023 | 0.6093 | 0.0011 | 0.525 |
| 103 | 6.35 | 0.2012 | 0.5972 | 1.1989 | 0.0003 | 0.266 |
| 104 | 6.38 | 0.1466 | 0.4307 | 0.8645 | 0.0016 | 0.368 |
| 105 | 6.40 | 0.1358 | 0.4064 | 0.8182 | 0.0009 | 0.391 |
| 106 | 6.47 | 0.1367 | 0.4030 | 0.8084 | 0.0002 | 0.395 |
| 107 | 6.49 | 0.1627 | 0.4736 | 0.9496 | 0.0004 | 0.336 |
| 108 | 6.55 | 0.1512 | 0.4557 | 0.9180 | 0.0006 | 0.349 |
| 109 | 6.72 | 0.1712 | 0.5187 | 1.0460 | 0.0004 | 0.307 |
| 110 | 6.89 | 0.1728 | 0.5149 | 1.0358 | 0.0006 | 0.309 |
| 111 | 6.94 | 0.1681 | 0.4916 | 0.9873 | 0.0007 | 0.323 |
| 112 | 7.08 | 0.2330 | 0.6791 | 1.3624 | 0.0008 | 0.234 |
| 113 | 7.15 | 0.2015 | 0.5755 | 1.1511 | 0.0005 | 0.276 |
| 114 | 7.19 | 0.1447 | 0.4130 | 0.8270 | 0.0006 | 0.385 |
| 115 | 7.31 | 0.2118 | 0.6193 | 1.2418 | 0.0002 | 0.257 |
| 116 | 7.36 | 0.1444 | 0.4167 | 0.8383 | 0.0096 | 0.373 |
| 117 | 7.55 | 0.2326 | 0.6688 | 1.3389 | 0.0017 | 0.237 |
| 118 | 7.63 | 0.1691 | 0.4789 | 0.9570 | 0.0009 | 0.332 |
| 119 | 7.68 | 0.1771 | 0.5013 | 1.0018 | 0.0006 | 0.317 |
| 120 | 7.85 | 0.1497 | 0.4223 | 0.8447 | 0.0043 | 0.373 |
| 121 | 7.87 | 0.1971 | 0.5702 | 1.1428 | 0.0012 | 0.279 |
| 122 | 7.96 | 0.1769 | 0.5213 | 1.0479 | 0.0020 | 0.304 |
| 123 | 8.04 | 0.1688 | 0.4656 | 0.9277 | 0.0012 | 0.341 |
| 124 | 8.12 | 0.1577 | 0.4488 | 0.8990 | 0.0034 | 0.352 |
| 125 | 8.16 | 0.1217 | 0.3511 | 0.7054 | 0.0011 | 0.452 |
| 126 | 8.22 | 0.1392 | 0.3862 | 0.7705 | 0.0031 | 0.409 |
| 127 | 8.27 | 0.1777 | 0.4837 | 0.9628 | 0.0018 | 0.328 |
| 128 | 8.43 | 0.2161 | 0.5730 | 1.1347 | 0.0005 | 0.278 |
| 129 | 8.49 | 0.1967 | 0.5183 | 1.0256 | 0.0003 | 0.307 |
| 130 | 8.61 | 0.1811 | 0.4866 | 0.9670 | 0.0029 | 0.325 |
| 131 | 8.75 | 0.1674 | 0.4527 | 0.8995 | 0.0010 | 0.351 |
| 132 | 8.78 | 0.1593 | 0.4055 | 0.7989 | 0.0003 | 0.392 |
| 133 | 8.81 | 0.1783 | 0.4558 | 0.8987 | 0.0006 | 0.349 |
| 134 | 9.15 | 0.2203 | 0.6420 | 1.2913 | 0.0010 | 0.248 |
| 135 | 9.30 | 0.1779 | 0.5013 | 1.0039 | 0.0009 | 0.317 |
| 136 | 9.37 | 0.1746 | 0.5330 | 1.0812 | 0.0005 | 0.298 |
| 137 | 9.53 | 0.2199 | 0.6262 | 1.2573 | 0.0016 | 0.253 |
| 138 | 9.62 | 0.2551 | 0.7521 | 1.5135 | 0.0007 | 0.211 |
| 139 | 9.65 | 0.1812 | 0.5848 | 1.1951 | 0.0003 | 0.272 |
| 140 | 9.85 | 0.2290 | 0.6234 | 1.2425 | 0.0006 | 0.255 |
| 141 | 9.96 | 0.2050 | 0.6139 | 1.2399 | 0.0011 | 0.259 |
| 142 | 10.19 | 0.3812 | 1.0073 | 1.9945 | 0.0032 | 0.158 |
| 143 | 10.21 | 0.1838 | 0.5110 | 1.0218 | 0.0002 | 0.311 |
| 144 | 10.52 | 0.1928 | 0.5537 | 1.1130 | 0.0068 | 0.284 |
| 145 | 10.66 | 0.1001 | 0.2807 | 0.5640 | 0.0301 | 0.512 |
| 146 | 10.78 | 0.1632 | 0.4425 | 0.8806 | 0.0039 | 0.357 |
| 147 | 10.91 | 0.2083 | 0.5643 | 1.1229 | 0.0022 | 0.281 |
| 148 | 11.10 | 0.1488 | 0.4217 | 0.8462 | 0.0070 | 0.371 |
| 149 | 11.42 | 0.1823 | 0.4956 | 0.9859 | 0.0063 | 0.317 |
| 150 | 11.54 | 0.1484 | 0.3950 | 0.7833 | 0.0079 | 0.395 |
| 151 | 11.62 | 0.2022 | 0.5248 | 1.0359 | 0.0059 | 0.300 |
| 152 | 11.93 | 0.1666 | 0.4607 | 0.9189 | 0.0117 | 0.337 |
| 153 | 12.07 | 0.2049 | 0.5488 | 1.0887 | 0.0202 | 0.280 |
| 154 | 12.17 | 0.1845 | 0.4794 | 0.9463 | 0.0398 | 0.307 |
| 155 | 12.28 | 0.2025 | 0.5200 | 1.0248 | 0.0075 | 0.302 |
| 156 | 12.54 | 0.2341 | 0.5898 | 1.1594 | 0.0249 | 0.259 |
| 157 | 12.63 | 0.2311 | 0.5626 | 1.1000 | 0.0144 | 0.276 |
| 158 | 12.71 | 0.1670 | 0.4072 | 0.7960 | 0.0027 | 0.388 |
| 159 | 12.74 | 0.2971 | 0.7489 | 1.4719 | 0.0207 | 0.207 |
| 160 | 12.88 | 0.2807 | 0.7041 | 1.3862 | 0.0069 | 0.224 |
| 161 | 12.92 | 0.2522 | 0.6493 | 1.2807 | 0.0083 | 0.242 |
| 162 | 13.08 | 0.3140 | 0.8162 | 1.6115 | 0.0072 | 0.193 |
| 163 | 13.25 | 0.2576 | 0.6344 | 1.2417 | 0.0301 | 0.240 |
| 164 | 13.38 | 0.2920 | 0.7395 | 1.4553 | 0.0093 | 0.213 |
| 165 | 13.49 | 0.3062 | 0.7493 | 1.4670 | 0.0069 | 0.210 |
| 166 | 13.77 | 0.3556 | 0.8420 | 1.6351 | 0.0054 | 0.188 |
| 167 | 13.84 | 0.3050 | 0.7255 | 1.4111 | 0.0110 | 0.216 |
| 168 | 13.89 | 0.3290 | 0.8595 | 1.6998 | 0.0370 | 0.178 |
| 169 | 14.17 | 0.2930 | 0.7111 | 1.3872 | 0.0417 | 0.211 |
| 170 | 14.19 | 0.2242 | 0.5349 | 1.0401 | 0.0118 | 0.291 |
| 171 | 14.25 | 0.2424 | 0.6216 | 1.2250 | 0.0614 | 0.233 |
| 172 | 14.33 | 0.2372 | 0.5544 | 1.0729 | 0.0127 | 0.281 |
| 173 | 14.52 | 0.2515 | 0.5664 | 1.0898 | 0.0015 | 0.280 |
| 174 | 14.63 | 0.2199 | 0.4940 | 0.9497 | 0.0038 | 0.320 |
| 175 | 14.84 | 0.2902 | 0.6368 | 1.2193 | 0.0029 | 0.249 |
| 176 | 15.12 | 0.2986 | 0.6383 | 1.2166 | 0.0043 | 0.248 |
| 177 | 15.22 | 0.2665 | 0.5397 | 1.0183 | 0.0007 | 0.294 |
| 178 | 15.28 | 0.2281 | 0.4754 | 0.9012 | 0.0010 | 0.334 |
| 179 | 16.21 | 0.4106 | 0.8128 | 1.5229 | 0.0012 | 0.196 |
| 180 | 16.39 | 0.4024 | 0.8117 | 1.5250 | 0.0016 | 0.196 |

Over the whole mesh at 300 K, with the branches numbered by frequency and the means weighted by heat capacity:

| Branch | Mean THz | Heat capacity (kJ/(m³ K)) | Mean speed (km/s) | Mean width (THz) | Particle conductivity (mW/(m K)) |
| --- | --- | --- | --- | --- | --- |
| 1 | 0.75 | 14.6 | 0.810 | 0.1847 | 10.8 |
| 2 | 0.89 | 14.6 | 0.755 | 0.1377 | 14.7 |
| 3 | 1.03 | 14.6 | 0.586 | 0.1565 | 5.1 |
| 4 | 1.10 | 14.8 | 0.443 | 0.1475 | 1.8 |
| 5 | 1.21 | 14.8 | 0.466 | 0.2015 | 1.4 |
| 6 | 1.32 | 14.8 | 0.426 | 0.2147 | 1.1 |
| 7 | 1.40 | 14.8 | 0.421 | 0.2138 | 0.9 |
| 8 | 1.48 | 14.8 | 0.409 | 0.1990 | 0.9 |
| 9 | 1.57 | 14.8 | 0.445 | 0.1947 | 1.3 |
| 10 | 1.67 | 14.8 | 0.352 | 0.2129 | 0.6 |
| 11 | 1.75 | 14.8 | 0.476 | 0.2270 | 1.0 |
| 12 | 1.84 | 14.8 | 0.506 | 0.2590 | 1.1 |
| 13 | 1.95 | 14.8 | 0.466 | 0.2990 | 0.9 |
| 14 | 2.04 | 14.7 | 0.427 | 0.3135 | 0.7 |
| 15 | 2.09 | 14.7 | 0.403 | 0.3128 | 0.6 |
| 16 | 2.17 | 14.7 | 0.385 | 0.2894 | 0.6 |
| 17 | 2.23 | 14.7 | 0.445 | 0.3177 | 0.7 |
| 18 | 2.30 | 14.7 | 0.448 | 0.2989 | 0.7 |
| 19 | 2.38 | 14.7 | 0.405 | 0.3131 | 0.7 |
| 20 | 2.44 | 14.7 | 0.436 | 0.3091 | 0.7 |
| 21 | 2.51 | 14.7 | 0.340 | 0.3252 | 0.3 |
| 22 | 2.57 | 14.7 | 0.404 | 0.3070 | 0.5 |
| 23 | 2.64 | 14.7 | 0.346 | 0.2664 | 0.4 |
| 24 | 2.69 | 14.6 | 0.305 | 0.2736 | 0.3 |
| 25 | 2.75 | 14.6 | 0.388 | 0.2665 | 0.6 |
| 26 | 2.80 | 14.6 | 0.329 | 0.2897 | 0.4 |
| 27 | 2.87 | 14.6 | 0.373 | 0.2885 | 0.5 |
| 28 | 2.93 | 14.6 | 0.311 | 0.2671 | 0.4 |
| 29 | 2.98 | 14.6 | 0.245 | 0.2790 | 0.2 |
| 30 | 3.03 | 14.6 | 0.282 | 0.2758 | 0.3 |
| 31 | 3.08 | 14.6 | 0.272 | 0.2773 | 0.3 |
| 32 | 3.12 | 14.6 | 0.270 | 0.2729 | 0.3 |
| 33 | 3.18 | 14.6 | 0.304 | 0.2767 | 0.4 |
| 34 | 3.23 | 14.5 | 0.290 | 0.2758 | 0.3 |
| 35 | 3.27 | 14.5 | 0.269 | 0.2785 | 0.2 |
| 36 | 3.33 | 14.5 | 0.320 | 0.2748 | 0.4 |
| 37 | 3.38 | 14.5 | 0.284 | 0.2925 | 0.3 |
| 38 | 3.42 | 14.5 | 0.266 | 0.2806 | 0.2 |
| 39 | 3.47 | 14.5 | 0.264 | 0.2776 | 0.2 |
| 40 | 3.50 | 14.5 | 0.223 | 0.2861 | 0.2 |
| 41 | 3.55 | 14.5 | 0.259 | 0.3006 | 0.2 |
| 42 | 3.60 | 14.5 | 0.258 | 0.2970 | 0.2 |
| 43 | 3.63 | 14.5 | 0.244 | 0.2836 | 0.2 |
| 44 | 3.68 | 14.4 | 0.224 | 0.2724 | 0.2 |
| 45 | 3.71 | 14.4 | 0.255 | 0.2858 | 0.2 |
| 46 | 3.76 | 14.4 | 0.278 | 0.2751 | 0.3 |
| 47 | 3.79 | 14.4 | 0.258 | 0.2808 | 0.2 |
| 48 | 3.83 | 14.4 | 0.242 | 0.3022 | 0.2 |
| 49 | 3.87 | 14.4 | 0.252 | 0.2806 | 0.2 |
| 50 | 3.91 | 14.4 | 0.223 | 0.2765 | 0.2 |
| 51 | 3.95 | 14.4 | 0.224 | 0.2858 | 0.2 |
| 52 | 4.00 | 14.4 | 0.233 | 0.2914 | 0.2 |
| 53 | 4.05 | 14.4 | 0.243 | 0.2897 | 0.2 |
| 54 | 4.09 | 14.4 | 0.243 | 0.2855 | 0.2 |
| 55 | 4.13 | 14.3 | 0.213 | 0.2903 | 0.2 |
| 56 | 4.18 | 14.3 | 0.299 | 0.3007 | 0.3 |
| 57 | 4.21 | 14.3 | 0.249 | 0.2960 | 0.2 |
| 58 | 4.26 | 14.3 | 0.246 | 0.2984 | 0.2 |
| 59 | 4.30 | 14.3 | 0.222 | 0.3036 | 0.1 |
| 60 | 4.34 | 14.3 | 0.203 | 0.3000 | 0.1 |
| 61 | 4.38 | 14.3 | 0.244 | 0.3166 | 0.2 |
| 62 | 4.42 | 14.3 | 0.236 | 0.3108 | 0.2 |
| 63 | 4.46 | 14.3 | 0.254 | 0.3201 | 0.2 |
| 64 | 4.50 | 14.2 | 0.251 | 0.3229 | 0.2 |
| 65 | 4.53 | 14.2 | 0.225 | 0.3330 | 0.1 |
| 66 | 4.57 | 14.2 | 0.189 | 0.3362 | 0.1 |
| 67 | 4.61 | 14.2 | 0.225 | 0.3386 | 0.1 |
| 68 | 4.65 | 14.2 | 0.240 | 0.3483 | 0.2 |
| 69 | 4.70 | 14.2 | 0.275 | 0.3641 | 0.2 |
| 70 | 4.74 | 14.2 | 0.279 | 0.3673 | 0.2 |
| 71 | 4.78 | 14.2 | 0.278 | 0.3621 | 0.2 |
| 72 | 4.82 | 14.2 | 0.410 | 0.3489 | 0.5 |
| 73 | 4.87 | 14.1 | 0.289 | 0.3624 | 0.2 |
| 74 | 4.92 | 14.1 | 0.296 | 0.3537 | 0.2 |
| 75 | 4.95 | 14.1 | 0.293 | 0.3413 | 0.2 |
| 76 | 5.00 | 14.1 | 0.326 | 0.3685 | 0.3 |
| 77 | 5.04 | 14.1 | 0.328 | 0.3666 | 0.3 |
| 78 | 5.09 | 14.1 | 0.354 | 0.3561 | 0.3 |
| 79 | 5.14 | 14.1 | 0.356 | 0.3726 | 0.3 |
| 80 | 5.18 | 14.0 | 0.326 | 0.3685 | 0.3 |
| 81 | 5.23 | 14.0 | 0.355 | 0.3788 | 0.3 |
| 82 | 5.27 | 14.0 | 0.335 | 0.3913 | 0.3 |
| 83 | 5.32 | 14.0 | 0.375 | 0.3813 | 0.3 |
| 84 | 5.36 | 14.0 | 0.334 | 0.3846 | 0.3 |
| 85 | 5.41 | 14.0 | 0.399 | 0.3742 | 0.4 |
| 86 | 5.46 | 14.0 | 0.367 | 0.3741 | 0.3 |
| 87 | 5.51 | 13.9 | 0.361 | 0.3876 | 0.3 |
| 88 | 5.56 | 13.9 | 0.358 | 0.3996 | 0.3 |
| 89 | 5.61 | 13.9 | 0.349 | 0.3979 | 0.3 |
| 90 | 5.67 | 13.9 | 0.348 | 0.4033 | 0.3 |
| 91 | 5.73 | 13.9 | 0.306 | 0.4175 | 0.2 |
| 92 | 5.79 | 13.9 | 0.291 | 0.4249 | 0.2 |
| 93 | 5.89 | 13.8 | 0.472 | 0.4316 | 0.5 |
| 94 | 5.96 | 13.8 | 0.397 | 0.4089 | 0.3 |
| 95 | 6.02 | 13.8 | 0.448 | 0.4266 | 0.5 |
| 96 | 6.10 | 13.7 | 0.297 | 0.4548 | 0.2 |
| 97 | 6.16 | 13.7 | 0.338 | 0.4495 | 0.2 |
| 98 | 6.22 | 13.7 | 0.285 | 0.4941 | 0.1 |
| 99 | 6.27 | 13.7 | 0.357 | 0.4573 | 0.2 |
| 100 | 6.33 | 13.7 | 0.332 | 0.4492 | 0.2 |
| 101 | 6.38 | 13.6 | 0.365 | 0.4449 | 0.3 |
| 102 | 6.44 | 13.6 | 0.366 | 0.4363 | 0.3 |
| 103 | 6.51 | 13.6 | 0.391 | 0.4293 | 0.3 |
| 104 | 6.57 | 13.6 | 0.432 | 0.4276 | 0.4 |
| 105 | 6.63 | 13.5 | 0.437 | 0.4367 | 0.4 |
| 106 | 6.72 | 13.5 | 0.449 | 0.4558 | 0.5 |
| 107 | 6.79 | 13.5 | 0.520 | 0.4719 | 0.6 |
| 108 | 6.86 | 13.5 | 0.370 | 0.5075 | 0.3 |
| 109 | 6.93 | 13.4 | 0.500 | 0.4856 | 0.6 |
| 110 | 7.00 | 13.4 | 0.351 | 0.5146 | 0.2 |
| 111 | 7.06 | 13.4 | 0.286 | 0.5541 | 0.2 |
| 112 | 7.14 | 13.4 | 0.351 | 0.5055 | 0.3 |
| 113 | 7.20 | 13.3 | 0.334 | 0.4978 | 0.2 |
| 114 | 7.27 | 13.3 | 0.392 | 0.4768 | 0.4 |
| 115 | 7.35 | 13.3 | 0.358 | 0.4718 | 0.2 |
| 116 | 7.44 | 13.2 | 0.332 | 0.4987 | 0.2 |
| 117 | 7.54 | 13.2 | 0.279 | 0.5018 | 0.1 |
| 118 | 7.62 | 13.2 | 0.284 | 0.4837 | 0.2 |
| 119 | 7.71 | 13.1 | 0.381 | 0.5087 | 0.3 |
| 120 | 7.79 | 13.1 | 0.327 | 0.5009 | 0.2 |
| 121 | 7.85 | 13.1 | 0.368 | 0.5036 | 0.2 |
| 122 | 7.93 | 13.0 | 0.373 | 0.5034 | 0.2 |
| 123 | 8.03 | 13.0 | 0.394 | 0.5072 | 0.3 |
| 124 | 8.11 | 12.9 | 0.354 | 0.5139 | 0.2 |
| 125 | 8.19 | 12.9 | 0.281 | 0.4930 | 0.1 |
| 126 | 8.27 | 12.9 | 0.275 | 0.4878 | 0.1 |
| 127 | 8.36 | 12.8 | 0.385 | 0.5271 | 0.3 |
| 128 | 8.47 | 12.8 | 0.449 | 0.5710 | 0.3 |
| 129 | 8.56 | 12.7 | 0.379 | 0.5363 | 0.3 |
| 130 | 8.67 | 12.7 | 0.464 | 0.5125 | 0.4 |
| 131 | 8.81 | 12.6 | 0.470 | 0.5188 | 0.5 |
| 132 | 8.91 | 12.6 | 0.470 | 0.5242 | 0.4 |
| 133 | 9.06 | 12.5 | 0.569 | 0.4912 | 0.7 |
| 134 | 9.25 | 12.4 | 0.490 | 0.6106 | 0.3 |
| 135 | 9.40 | 12.4 | 0.389 | 0.5279 | 0.2 |
| 136 | 9.52 | 12.3 | 0.386 | 0.5180 | 0.3 |
| 137 | 9.62 | 12.3 | 0.314 | 0.5833 | 0.1 |
| 138 | 9.74 | 12.2 | 0.307 | 0.5952 | 0.1 |
| 139 | 9.86 | 12.1 | 0.366 | 0.5941 | 0.2 |
| 140 | 9.95 | 12.1 | 0.485 | 0.5745 | 0.3 |
| 141 | 10.07 | 12.0 | 0.436 | 0.5306 | 0.3 |
| 142 | 10.17 | 12.0 | 0.298 | 0.5540 | 0.1 |
| 143 | 10.35 | 11.9 | 0.665 | 0.6347 | 0.5 |
| 144 | 10.50 | 11.8 | 0.431 | 0.5840 | 0.2 |
| 145 | 10.63 | 11.8 | 0.362 | 0.4876 | 0.2 |
| 146 | 10.76 | 11.7 | 0.417 | 0.4787 | 0.3 |
| 147 | 10.85 | 11.6 | 0.402 | 0.4945 | 0.3 |
| 148 | 10.98 | 11.6 | 0.508 | 0.4762 | 0.4 |
| 149 | 11.14 | 11.5 | 0.744 | 0.5228 | 0.7 |
| 150 | 11.29 | 11.4 | 0.628 | 0.4677 | 0.7 |
| 151 | 11.47 | 11.3 | 0.747 | 0.5032 | 1.0 |
| 152 | 11.63 | 11.2 | 0.671 | 0.5373 | 0.7 |
| 153 | 11.76 | 11.2 | 0.827 | 0.5110 | 1.0 |
| 154 | 11.92 | 11.1 | 0.797 | 0.5354 | 0.9 |
| 155 | 12.04 | 11.0 | 1.090 | 0.5638 | 1.4 |
| 156 | 12.18 | 10.9 | 0.834 | 0.5421 | 1.0 |
| 157 | 12.33 | 10.9 | 0.841 | 0.5985 | 1.0 |
| 158 | 12.49 | 10.8 | 0.804 | 0.5912 | 1.0 |
| 159 | 12.61 | 10.7 | 0.408 | 0.6405 | 0.2 |
| 160 | 12.74 | 10.6 | 0.367 | 0.6274 | 0.2 |
| 161 | 12.87 | 10.6 | 0.795 | 0.6631 | 0.8 |
| 162 | 12.98 | 10.5 | 0.598 | 0.5907 | 0.5 |
| 163 | 13.14 | 10.4 | 0.670 | 0.6445 | 0.5 |
| 164 | 13.28 | 10.3 | 0.418 | 0.6686 | 0.2 |
| 165 | 13.40 | 10.3 | 0.530 | 0.6954 | 0.3 |
| 166 | 13.58 | 10.2 | 0.748 | 0.7450 | 0.5 |
| 167 | 13.84 | 10.0 | 0.260 | 0.6339 | 0.1 |
| 168 | 14.06 | 9.9 | 0.535 | 0.6824 | 0.4 |
| 169 | 14.22 | 9.8 | 0.565 | 0.6644 | 0.3 |
| 170 | 14.39 | 9.7 | 0.403 | 0.6213 | 0.2 |
| 171 | 14.52 | 9.7 | 0.572 | 0.6361 | 0.3 |
| 172 | 14.73 | 9.5 | 0.578 | 0.5843 | 0.4 |
| 173 | 14.88 | 9.5 | 0.649 | 0.6402 | 0.4 |
| 174 | 15.02 | 9.4 | 0.616 | 0.6604 | 0.4 |
| 175 | 15.30 | 9.2 | 0.854 | 0.6460 | 0.7 |
| 176 | 15.45 | 9.1 | 0.981 | 0.6314 | 1.0 |
| 177 | 15.65 | 9.0 | 0.786 | 0.5909 | 0.7 |
| 178 | 16.10 | 8.8 | 1.437 | 0.7759 | 2.1 |
| 179 | 16.40 | 8.6 | 0.709 | 0.8518 | 0.4 |
| 180 | 16.67 | 8.5 | 0.605 | 0.9352 | 0.3 |

The heat capacity comes to 2.37 MJ/(m³ K), and the last column to 0.102 W/(m K). The mean mode moves at 0.40 km/s and has a width of 0.41 THz, against a mean spacing between branches of 16.84/180 = 0.094 THz. Weighted by the particle conductivity, the median speed is 0.93 km/s, the median lifetime 0.55 ps and the median mean free path 0.39 nm.

#### The conductivity

Conductivities are in W/(m K). x, y and z are the Cartesian axes in which the conventional cell's unit vectors are a = (1.000, 0.000, 0.000), b = (0.017, 1.000, −0.001), c = (0.261, 0.060, 0.963).

| T (K) | xx | yy | zz | yz | xz | xy | Mean as particles | Mean between branches | Mean in total | Width ÷ frequency, capped at 100%, mean by heat capacity |
| --- | --- | --- | --- | --- | --- | --- | --- | --- | --- | --- |
| 50 | 0.745 | 0.547 | 0.322 | −0.005 | 0.004 | 0.020 | 0.424 | 0.114 | 0.538 | 1.4% |
| 100 | 0.686 | 0.611 | 0.376 | −0.004 | 0.012 | 0.013 | 0.224 | 0.334 | 0.558 | 2.8% |
| 150 | 0.755 | 0.702 | 0.455 | −0.003 | 0.017 | 0.015 | 0.168 | 0.470 | 0.638 | 4.0% |
| 200 | 0.800 | 0.751 | 0.511 | −0.002 | 0.020 | 0.016 | 0.138 | 0.549 | 0.687 | 5.3% |
| 300 | 0.828 | 0.782 | 0.575 | −0.001 | 0.023 | 0.018 | 0.102 | 0.627 | 0.729 | 7.8% |
| 400 | 0.824 | 0.780 | 0.609 | −0.001 | 0.024 | 0.018 | 0.080 | 0.658 | 0.738 | 10.3% |
| 500 | 0.811 | 0.769 | 0.627 | −0.001 | 0.024 | 0.018 | 0.066 | 0.670 | 0.736 | 12.8% |
| 600 | 0.795 | 0.755 | 0.639 | 0.000 | 0.024 | 0.017 | 0.055 | 0.674 | 0.730 | 15.4% |
| 750 | 0.772 | 0.735 | 0.648 | 0.000 | 0.024 | 0.017 | 0.045 | 0.673 | 0.718 | 19.2% |
| 900 | 0.750 | 0.715 | 0.651 | 0.000 | 0.023 | 0.016 | 0.038 | 0.668 | 0.706 | 23.0% |

At 300 K the principal values are 0.573, 0.776 and 0.836, and the terms between branches give 86% of the mean. From 300 to 600 K the mean goes as T to the power 0.00, where particles with a classical heat capacity would give −1. The value at 50 K hangs on few modes, and is the least sure.

With the heat capacity C, the mean conductivity gives the diffusivity κ/C, which sets how fast a change of temperature spreads, and the effusivity √(κC), which sets how much heat a surface takes up.

| T (K) | κ (W/(m K)) | C (MJ/(m³ K)) | Diffusivity (mm²/s) | Effusivity (W √s/(m² K)) |
| --- | --- | --- | --- | --- |
| 100 | 0.558 | 1.37 | 0.407 | 870 |
| 300 | 0.729 | 2.37 | 0.307 | 1320 |
| 600 | 0.730 | 2.59 | 0.282 | 1380 |

#### Which phonons carry it

| Frequency (THz) | Particle conductivity at 300 K (mW/(m K)) |
| --- | --- |
| 0.00 to 0.84 | 27.3 |
| 0.84 to 1.68 | 11.4 |
| 1.68 to 2.52 | 7.6 |
| 2.52 to 3.36 | 5.8 |
| 3.36 to 4.21 | 4.1 |
| 4.21 to 5.05 | 4.1 |
| 5.05 to 5.89 | 4.8 |
| 5.89 to 6.73 | 4.4 |
| 6.73 to 7.57 | 3.1 |
| 7.57 to 8.41 | 2.1 |
| 8.41 to 9.25 | 2.7 |
| 9.25 to 10.09 | 1.6 |
| 10.09 to 10.93 | 2.0 |
| 10.93 to 11.78 | 4.1 |
| 11.78 to 12.62 | 5.8 |
| 12.62 to 13.46 | 2.6 |
| 13.46 to 14.30 | 1.2 |
| 14.30 to 15.14 | 1.9 |
| 15.14 to 15.98 | 3.4 |
| 15.98 to 16.82 | 1.7 |

| Mean free path up to (nm) | Share of the particle conductivity |
| --- | --- |
| 0.060 | 0.5% |
| 0.12 | 5.7% |
| 0.24 | 28.4% |
| 0.48 | 57.3% |
| 0.96 | 68.6% |
| 1.9 | 74.8% |
| 3.9 | 79.9% |
| 7.7 | 84.9% |

Walls a distance L apart add a rate of about v/L to each mode. This is the mean conductivity with them, taking the terms between branches as unchanged, beside that of an isotopically pure crystal.

| T (K) | Large crystal | L = 10 nm | L = 30 nm | L = 100 nm | L = 1,000 nm | No isotopes |
| --- | --- | --- | --- | --- | --- | --- |
| 100 | 0.558 | 0.477 | 0.508 | 0.535 | 0.555 | 0.559 |
| 300 | 0.729 | 0.714 | 0.721 | 0.726 | 0.728 | 0.729 |
| 600 | 0.730 | 0.725 | 0.728 | 0.729 | 0.730 | 0.730 |

#### Convergence

At 300 K, as means over directions in W/(m K):

| Run | Wave vectors | Range of the constants (Å) | As particles | Between branches | Total |
| --- | --- | --- | --- | --- | --- |
| Main | 60 | 5.40 | 0.102 | 0.627 | 0.729 |
| Coarser mesh | 24 | 5.40 | 0.077 | 0.626 | 0.703 |
| Coarser mesh and shorter range | 24 | 4.43 | 0.077 | 0.625 | 0.703 |

The runs' differences give an error bar on the mean at 300 K. Where the finer mesh gives more, what a mesh misses is taken to go as its spacing.

| Source | Arithmetic | Change (W/(m K)) |
| --- | --- | --- |
| Mesh, carried on to an endless one | (0.729 − 0.703)/(∛(60/24) − 1) | 0.073 |
| Range of the constants | 0.703 − 0.703 | 0.000 |

The root of the sum of their squares is 0.073 W/(m K).

A finite mesh misses the longest sound waves, and relaxation times treat collisions that keep the crystal momentum as if they resisted the flow. Both tend to make the value too low, and leaving out four-phonon scattering and defects makes it too high.

### The polymorph's values

| T (K) | Mean over directions (W/(m K)) | Share from coherence between branches | Spread among orderings |
| --- | --- | --- | --- |
| 100 | 0.561 | 58% | 0.0029 |
| 200 | 0.683 | 79% | 0.0076 |
| 300 | 0.724 | 86% | 0.0075 |
| 600 | 0.727 | 92% | 0.0057 |
| 900 | 0.704 | 95% | 0.0045 |

At 300 K the mean is 0.72 ± 0.07 W/(m K). That bar is the mean's alone, and covers the mesh and the range of the third-order constants, but those constants weren't tested against DFT for ordering F1-7, ordering F1-1, ordering F1-2 or ordering F1-10. It doesn't cover the harmonic supercell's size, four-phonon scattering, the shift of frequencies with temperature or defects, which may matter more.

At 300 K ordering F1-7 conducts 0.848, 0.767 and 0.606 W/(m K) along its conventional axes a, b and c. Half of its particle part comes from mean free paths under 0.39 nm, and grains of 30 nm would bring the average over the orderings down to 0.716 W/(m K).

The error bar is the weighted mean of the orderings' own, which are 0.070 for ordering F1-7, 0.067 for ordering F1-1, 0.070 for ordering F1-2 and 0.073 for ordering F1-10. In ordering F1-7 44% of the rms force at 300 K isn't harmonic, so its values at that temperature and above are rough. In ordering F1-1 67% of the rms force at 600 K isn't harmonic, so its values at that temperature and above are rough. For K in ordering F1-1 46% of the rms force isn't harmonic at 300 K, so that element's motion is rough from there. In ordering F1-2 42% of the rms force at 300 K isn't harmonic, so its values at that temperature and above are rough. In ordering F1-10 45% of the rms force at 300 K isn't harmonic, so its values at that temperature and above are rough. No separate long-range electric term is added to the phonons, so the splitting of longitudinal from transverse optical modes is missing at Γ and rough near it. The values are for a perfect crystal, and assume that the phase survives at each temperature.

The mesh misses the longest sound waves, which its part of the bar doesn't cover. In other structures that left the conductivity too low as a rule, most of all when cold. The Lorentzian lines also overstate the terms between branches, by up to 4% of the mean at 300 K in a rough test with damped oscillators, and by more when hot.



## Inelastic neutron scattering of polymorph F1

The phonons here are calculated in the learned interatomic potential that was used for the structure search.

A neutron that creates a phonon loses that phonon's energy, so the scattering at each momentum transfer Q maps the spectrum. For one mode of angular frequency ω and eigenvector e, the strength is |Σ b·exp(−Q·U·Q/2)·(Q·e)/√m|²·(n + 1)·ħ/(2ω). Σ runs over the primitive cell's N atoms, b is the natural element's coherent scattering length in pymatgen's table, U the atom's mean square displacement, m its mass and n the mode's occupation. The dynamical matrix is taken at Q with the atoms' positions in its phases, so e already holds the phase factor through which the atoms interfere. S(Q, E) is the sum of the strengths in an energy bin, averaged over the directions of Q, and divided by N and by the bin's width. Modes under 0.1 THz are left out.

Polymorph F1 is an ensemble of orderings. This covers ordering F1-7 (P1, 60 atoms), ordering F1-1 (P1, 60 atoms), ordering F1-2 (P1, 60 atoms) and ordering F1-10 (P1, 60 atoms), which stand for 52%, 19%, 14% and 7% of its weight at 300 K, each for itself and for any uncalculated orderings that are assigned to it.

### Ordering F1-7

The phonons are the learned potential's, from a supercell of 2940 atoms. In each of 40 shells of Q, 0.25 1/Å thick, 100 vectors were drawn at random. The table gives S(Q, E) in thousandths of fm² per meV and atom, averaged over ranges of Q in 1/Å. Empty rows are skipped. Below the optical modes the scattering comes from few of the vectors, and is the least sure. Warming fills the low modes, but its thermal factor also weakens every one-phonon line, so the warm spectrum can lie under the cold one at high energies.

| Energy (meV) | 20 K, Q 0 to 2 | 20 K, Q 2 to 4 | 20 K, Q 4 to 6 | 20 K, Q 6 to 8 | 20 K, Q 8 to 10 | 300 K, Q 2 to 10 |
| --- | --- | --- | --- | --- | --- | --- |
| 0.0 to 1.8 | 0.7 | 2.7 | 9.4 | 40.0 | 75.8 | 164.4 |
| 1.8 to 3.7 | 1.7 | 24.3 | 59.8 | 92.4 | 132.0 | 259.6 |
| 3.7 to 5.5 | 3.6 | 43.0 | 95.9 | 186.6 | 235.9 | 300.6 |
| 5.5 to 7.3 | 3.2 | 39.9 | 94.1 | 164.6 | 219.8 | 228.8 |
| 7.3 to 9.1 | 2.5 | 36.0 | 87.5 | 156.0 | 201.2 | 182.9 |
| 9.1 to 11.0 | 2.6 | 34.3 | 84.5 | 149.1 | 197.0 | 160.3 |
| 11.0 to 12.8 | 2.6 | 34.5 | 91.5 | 154.9 | 203.9 | 153.1 |
| 12.8 to 14.6 | 2.7 | 33.1 | 88.0 | 151.9 | 201.3 | 140.9 |
| 14.6 to 16.4 | 3.1 | 34.6 | 89.0 | 158.2 | 213.7 | 135.2 |
| 16.4 to 18.3 | 2.8 | 31.5 | 79.6 | 140.5 | 188.5 | 111.8 |
| 18.3 to 20.1 | 3.2 | 32.5 | 76.6 | 142.3 | 189.6 | 104.2 |
| 20.1 to 21.9 | 3.4 | 29.8 | 71.6 | 128.5 | 174.4 | 91.3 |
| 21.9 to 23.8 | 3.7 | 27.2 | 66.4 | 115.9 | 161.1 | 78.2 |
| 23.8 to 25.6 | 2.6 | 19.9 | 43.0 | 79.4 | 109.5 | 52.5 |
| 25.6 to 27.4 | 3.7 | 23.0 | 55.6 | 97.3 | 136.9 | 61.6 |
| 27.4 to 29.2 | 3.3 | 18.3 | 44.7 | 78.8 | 111.4 | 47.1 |
| 29.2 to 31.1 | 2.9 | 15.1 | 37.1 | 65.2 | 88.8 | 36.4 |
| 31.1 to 32.9 | 2.9 | 15.3 | 34.2 | 64.2 | 93.7 | 36.7 |
| 32.9 to 34.7 | 2.7 | 13.7 | 32.3 | 60.1 | 83.4 | 33.0 |
| 34.7 to 36.5 | 1.9 | 8.9 | 21.7 | 39.3 | 56.7 | 21.4 |
| 36.5 to 38.4 | 1.3 | 7.2 | 17.6 | 31.6 | 43.2 | 17.6 |
| 38.4 to 40.2 | 0.8 | 6.6 | 16.1 | 32.7 | 45.4 | 18.0 |
| 40.2 to 42.0 | 0.8 | 8.1 | 20.7 | 37.0 | 50.5 | 20.9 |
| 42.0 to 43.8 | 0.7 | 5.7 | 15.8 | 28.5 | 41.4 | 16.5 |
| 43.8 to 45.7 | 0.8 | 6.5 | 16.7 | 30.6 | 44.2 | 17.5 |
| 45.7 to 47.5 | 0.7 | 5.5 | 14.4 | 24.7 | 37.4 | 14.1 |
| 47.5 to 49.3 | 0.6 | 4.3 | 11.7 | 20.1 | 28.7 | 11.5 |
| 49.3 to 51.2 | 0.7 | 4.3 | 12.5 | 19.6 | 32.1 | 11.5 |
| 51.2 to 53.0 | 1.0 | 5.7 | 16.0 | 24.8 | 38.2 | 13.1 |
| 53.0 to 54.8 | 1.0 | 5.0 | 13.3 | 21.5 | 34.1 | 11.7 |
| 54.8 to 56.6 | 1.0 | 3.8 | 11.3 | 15.4 | 28.3 | 9.9 |
| 56.6 to 58.5 | 0.7 | 2.9 | 7.5 | 12.1 | 19.2 | 6.2 |
| 58.5 to 60.3 | 0.7 | 2.7 | 6.8 | 11.6 | 18.7 | 5.9 |
| 60.3 to 62.1 | 1.2 | 4.4 | 12.2 | 18.4 | 29.9 | 9.9 |
| 62.1 to 63.9 | 0.6 | 2.5 | 6.6 | 9.4 | 16.0 | 5.4 |
| 63.9 to 65.8 | 0.9 | 2.9 | 8.9 | 13.8 | 23.1 | 7.5 |
| 65.8 to 67.6 | 0.3 | 1.1 | 3.4 | 4.9 | 9.0 | 3.2 |
| 67.6 to 69.4 | 0.6 | 1.9 | 5.6 | 8.7 | 14.3 | 5.1 |
| 69.4 to 71.3 | 0.0 | 0.2 | 0.6 | 0.9 | 1.3 | 0.5 |

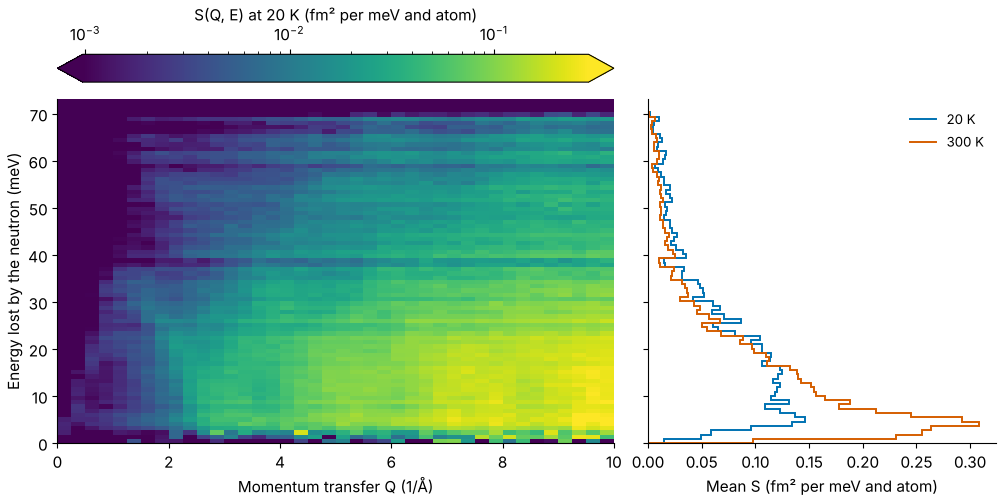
The coherent one-phonon scattering by a powder of ordering F1-7 at 20 K (left, on a logarithmic scale), and its mean over Q from 2 to 10 1/Å at two temperatures (right). The speckle comes from sampling 100 vectors in each shell of Q.

These are the peaks of the mean spectrum at 20 K. A peak is a bin, 0.91 meV wide, that stands over three combined standard errors above the dip between it and any higher one. The search starts after the first bin that lies wholly above 0.1 THz, and at most the ten highest are listed.

| Energy (meV) | THz | S (fm² per meV and atom) | Standard error of S over ten batches of directions |
| --- | --- | --- | --- |
| 5.0 | 1.21 | 0.1466 | ±0.0018 |
| 8.7 | 2.10 | 0.1316 | ±0.0010 |
| 15.1 | 3.64 | 0.1250 | ±0.0015 |
| 18.7 | 4.53 | 0.1144 | ±0.0014 |
| 22.4 | 5.41 | 0.1041 | ±0.0012 |
| 26.0 | 6.30 | 0.0861 | ±0.0011 |
| 28.8 | 6.96 | 0.0671 | ±0.0010 |
| 31.5 | 7.62 | 0.0524 | ±0.0006 |
| 39.7 | 9.61 | 0.0355 | ±0.0007 |
| 44.3 | 10.71 | 0.0272 | ±0.0005 |

### Ordering F1-1

The phonons are the learned potential's, from a supercell of 2940 atoms. In each of 40 shells of Q, 0.25 1/Å thick, 100 vectors were drawn at random. The table gives S(Q, E) in thousandths of fm² per meV and atom, averaged over ranges of Q in 1/Å. Empty rows are skipped. Below the optical modes the scattering comes from few of the vectors, and is the least sure. Warming fills the low modes, but its thermal factor also weakens every one-phonon line, so the warm spectrum can lie under the cold one at high energies.

| Energy (meV) | 20 K, Q 0 to 2 | 20 K, Q 2 to 4 | 20 K, Q 4 to 6 | 20 K, Q 6 to 8 | 20 K, Q 8 to 10 | 300 K, Q 2 to 10 |
| --- | --- | --- | --- | --- | --- | --- |
| 0.0 to 1.8 | 0.7 | 2.4 | 9.7 | 34.1 | 76.9 | 156.7 |
| 1.8 to 3.6 | 1.5 | 22.4 | 54.9 | 83.9 | 121.0 | 247.8 |
| 3.6 to 5.5 | 3.7 | 44.5 | 98.6 | 192.4 | 244.2 | 311.4 |
| 5.5 to 7.3 | 3.2 | 39.0 | 92.4 | 162.2 | 216.6 | 225.1 |
| 7.3 to 9.1 | 2.5 | 36.3 | 90.9 | 155.6 | 200.6 | 185.1 |
| 9.1 to 10.9 | 2.6 | 34.5 | 84.3 | 152.4 | 197.3 | 161.5 |
| 10.9 to 12.7 | 2.5 | 32.4 | 84.3 | 146.8 | 194.4 | 144.3 |
| 12.7 to 14.6 | 2.6 | 32.5 | 85.3 | 146.1 | 194.4 | 137.4 |
| 14.6 to 16.4 | 3.1 | 34.9 | 92.0 | 160.7 | 216.3 | 139.1 |
| 16.4 to 18.2 | 2.8 | 32.2 | 79.8 | 143.9 | 190.4 | 114.9 |
| 18.2 to 20.0 | 3.2 | 32.4 | 77.8 | 144.8 | 193.8 | 107.1 |
| 20.0 to 21.8 | 3.3 | 28.8 | 68.8 | 122.3 | 167.3 | 88.2 |
| 21.8 to 23.7 | 3.4 | 27.9 | 66.2 | 116.1 | 161.2 | 78.9 |
| 23.7 to 25.5 | 3.1 | 22.5 | 51.8 | 95.1 | 128.8 | 62.5 |
| 25.5 to 27.3 | 3.3 | 21.5 | 51.0 | 88.3 | 124.4 | 56.7 |
| 27.3 to 29.1 | 3.1 | 18.6 | 44.1 | 79.6 | 112.0 | 48.4 |
| 29.1 to 30.9 | 3.0 | 15.4 | 38.3 | 69.0 | 94.7 | 38.6 |
| 30.9 to 32.8 | 3.0 | 14.2 | 34.6 | 62.0 | 90.8 | 35.1 |
| 32.8 to 34.6 | 2.9 | 14.0 | 33.2 | 59.3 | 86.5 | 33.0 |
| 34.6 to 36.4 | 2.2 | 9.7 | 23.0 | 41.0 | 57.1 | 22.3 |
| 36.4 to 38.2 | 1.0 | 5.8 | 13.3 | 26.5 | 38.0 | 14.5 |
| 38.2 to 40.0 | 0.9 | 7.5 | 19.1 | 37.8 | 50.4 | 20.6 |
| 40.0 to 41.9 | 0.7 | 7.3 | 17.9 | 32.1 | 45.4 | 18.7 |
| 41.9 to 43.7 | 0.7 | 6.3 | 16.0 | 30.4 | 41.5 | 17.4 |
| 43.7 to 45.5 | 0.9 | 8.1 | 21.9 | 39.3 | 55.5 | 23.1 |
| 45.5 to 47.3 | 0.8 | 5.8 | 15.8 | 26.8 | 41.6 | 15.9 |
| 47.3 to 49.1 | 0.7 | 4.5 | 12.0 | 21.2 | 30.5 | 12.0 |
| 49.1 to 51.0 | 0.7 | 3.9 | 11.3 | 17.6 | 28.4 | 10.2 |
| 51.0 to 52.8 | 1.0 | 5.4 | 15.4 | 24.0 | 36.5 | 12.8 |
| 52.8 to 54.6 | 0.9 | 4.8 | 13.6 | 21.6 | 34.2 | 11.3 |
| 54.6 to 56.4 | 0.7 | 3.5 | 9.6 | 13.5 | 25.2 | 8.8 |
| 56.4 to 58.2 | 0.8 | 2.7 | 7.2 | 11.0 | 18.6 | 6.0 |
| 58.2 to 60.1 | 0.7 | 2.8 | 6.9 | 11.6 | 18.6 | 5.7 |
| 60.1 to 61.9 | 1.0 | 3.7 | 9.9 | 14.9 | 25.2 | 8.2 |
| 61.9 to 63.7 | 0.9 | 3.6 | 10.2 | 14.6 | 24.7 | 8.5 |
| 63.7 to 65.5 | 0.8 | 2.6 | 7.7 | 12.1 | 19.8 | 6.5 |
| 65.5 to 67.3 | 0.6 | 2.0 | 5.9 | 8.5 | 15.4 | 5.4 |
| 67.3 to 69.2 | 0.5 | 1.8 | 5.3 | 8.5 | 13.4 | 4.9 |
| 69.2 to 71.0 | 0.1 | 0.2 | 0.8 | 1.1 | 1.9 | 0.7 |

These are the peaks of the mean spectrum at 20 K. A peak is a bin, 0.91 meV wide, that stands over three combined standard errors above the dip between it and any higher one. The search starts after the first bin that lies wholly above 0.1 THz, and at most the ten highest are listed.

| Energy (meV) | THz | S (fm² per meV and atom) | Standard error of S over ten batches of directions |
| --- | --- | --- | --- |
| 5.0 | 1.21 | 0.1466 | ±0.0019 |
| 8.6 | 2.09 | 0.1374 | ±0.0013 |
| 15.0 | 3.63 | 0.1280 | ±0.0014 |
| 18.7 | 4.51 | 0.1187 | ±0.0012 |
| 22.3 | 5.39 | 0.1040 | ±0.0013 |
| 25.9 | 6.27 | 0.0786 | ±0.0010 |
| 39.6 | 9.57 | 0.0350 | ±0.0009 |
| 44.1 | 10.67 | 0.0352 | ±0.0004 |
| 46.9 | 11.33 | 0.0244 | ±0.0006 |
| 51.4 | 12.43 | 0.0237 | ±0.0005 |

### Ordering F1-2

The phonons are the learned potential's, from a supercell of 2940 atoms. In each of 40 shells of Q, 0.25 1/Å thick, 100 vectors were drawn at random. The table gives S(Q, E) in thousandths of fm² per meV and atom, averaged over ranges of Q in 1/Å. Empty rows are skipped. Below the optical modes the scattering comes from few of the vectors, and is the least sure. Warming fills the low modes, but its thermal factor also weakens every one-phonon line, so the warm spectrum can lie under the cold one at high energies.

| Energy (meV) | 20 K, Q 0 to 2 | 20 K, Q 2 to 4 | 20 K, Q 4 to 6 | 20 K, Q 6 to 8 | 20 K, Q 8 to 10 | 300 K, Q 2 to 10 |
| --- | --- | --- | --- | --- | --- | --- |
| 0.0 to 1.8 | 0.7 | 2.4 | 10.8 | 42.2 | 112.6 | 209.4 |
| 1.8 to 3.6 | 1.9 | 26.9 | 63.5 | 99.8 | 134.0 | 267.7 |
| 3.6 to 5.5 | 3.9 | 46.0 | 102.1 | 195.0 | 248.4 | 305.9 |
| 5.5 to 7.3 | 3.0 | 37.4 | 88.1 | 159.9 | 210.4 | 213.7 |
| 7.3 to 9.1 | 2.5 | 36.5 | 90.9 | 155.6 | 202.9 | 182.4 |
| 9.1 to 10.9 | 2.5 | 32.9 | 82.0 | 146.5 | 187.8 | 153.4 |
| 10.9 to 12.8 | 2.5 | 33.1 | 84.7 | 150.6 | 196.8 | 144.8 |
| 12.8 to 14.6 | 2.5 | 32.9 | 86.4 | 146.1 | 193.7 | 136.0 |
| 14.6 to 16.4 | 3.1 | 35.9 | 92.9 | 163.0 | 220.1 | 139.4 |
| 16.4 to 18.2 | 2.9 | 31.4 | 78.9 | 140.5 | 187.2 | 111.2 |
| 18.2 to 20.0 | 3.3 | 32.5 | 78.1 | 144.2 | 192.9 | 105.8 |
| 20.0 to 21.9 | 3.3 | 28.9 | 69.7 | 124.8 | 171.1 | 89.0 |
| 21.9 to 23.7 | 3.3 | 27.7 | 65.1 | 114.4 | 156.3 | 76.7 |
| 23.7 to 25.5 | 3.2 | 22.5 | 50.6 | 92.3 | 127.5 | 60.6 |
| 25.5 to 27.3 | 3.6 | 22.7 | 53.6 | 95.3 | 132.8 | 59.0 |
| 27.3 to 29.1 | 2.9 | 16.5 | 39.7 | 70.4 | 97.5 | 41.7 |
| 29.1 to 31.0 | 3.1 | 16.5 | 40.8 | 72.3 | 100.9 | 41.2 |
| 31.0 to 32.8 | 2.8 | 13.9 | 34.8 | 61.8 | 90.5 | 34.9 |
| 32.8 to 34.6 | 2.8 | 14.0 | 33.3 | 60.3 | 86.8 | 33.5 |
| 34.6 to 36.4 | 2.3 | 10.9 | 25.4 | 46.0 | 66.5 | 24.9 |
| 36.4 to 38.3 | 1.1 | 6.2 | 14.2 | 28.2 | 38.4 | 15.1 |
| 38.3 to 40.1 | 0.8 | 6.8 | 16.2 | 31.3 | 43.6 | 17.3 |
| 40.1 to 41.9 | 0.9 | 7.4 | 19.0 | 34.5 | 48.0 | 19.4 |
| 41.9 to 43.7 | 0.7 | 6.1 | 15.9 | 29.0 | 40.0 | 16.5 |
| 43.7 to 45.5 | 0.7 | 6.3 | 17.6 | 30.5 | 43.2 | 17.7 |
| 45.5 to 47.4 | 0.9 | 6.1 | 16.5 | 29.9 | 43.7 | 16.6 |
| 47.4 to 49.2 | 0.8 | 5.2 | 14.6 | 24.9 | 37.6 | 14.6 |
| 49.2 to 51.0 | 0.5 | 3.2 | 8.8 | 14.6 | 22.0 | 8.2 |
| 51.0 to 52.8 | 1.0 | 5.5 | 15.0 | 23.3 | 37.0 | 12.0 |
| 52.8 to 54.7 | 0.9 | 4.7 | 12.9 | 19.2 | 31.3 | 10.5 |
| 54.7 to 56.5 | 1.0 | 4.3 | 12.6 | 18.5 | 31.9 | 11.5 |
| 56.5 to 58.3 | 0.6 | 2.2 | 5.9 | 9.2 | 14.9 | 4.5 |
| 58.3 to 60.1 | 0.9 | 3.3 | 8.2 | 13.7 | 22.0 | 6.7 |
| 60.1 to 61.9 | 1.0 | 3.6 | 9.7 | 14.7 | 24.7 | 8.0 |
| 61.9 to 63.8 | 0.9 | 3.3 | 9.1 | 14.0 | 22.2 | 7.7 |
| 63.8 to 65.6 | 0.8 | 2.6 | 8.1 | 11.2 | 20.4 | 6.4 |
| 65.6 to 67.4 | 0.7 | 1.9 | 5.7 | 9.1 | 14.7 | 5.3 |
| 67.4 to 69.2 | 0.5 | 1.7 | 5.0 | 7.6 | 12.7 | 4.5 |
| 69.2 to 71.0 | 0.1 | 0.3 | 0.9 | 1.3 | 2.2 | 0.8 |

These are the peaks of the mean spectrum at 20 K. A peak is a bin, 0.91 meV wide, that stands over three combined standard errors above the dip between it and any higher one. The search starts after the first bin that lies wholly above 0.1 THz, and at most the ten highest are listed.

| Energy (meV) | THz | S (fm² per meV and atom) | Standard error of S over ten batches of directions |
| --- | --- | --- | --- |
| 4.1 | 0.99 | 0.1557 | ±0.0026 |
| 8.7 | 2.09 | 0.1369 | ±0.0011 |
| 15.0 | 3.63 | 0.1305 | ±0.0013 |
| 18.7 | 4.51 | 0.1195 | ±0.0015 |
| 26.0 | 6.28 | 0.0809 | ±0.0011 |
| 29.6 | 7.16 | 0.0597 | ±0.0006 |
| 34.2 | 8.26 | 0.0511 | ±0.0010 |
| 39.6 | 9.58 | 0.0345 | ±0.0005 |
| 44.2 | 10.68 | 0.0249 | ±0.0004 |
| 46.9 | 11.34 | 0.0266 | ±0.0005 |

### Ordering F1-10

The phonons are the learned potential's, from a supercell of 2940 atoms. In each of 40 shells of Q, 0.25 1/Å thick, 100 vectors were drawn at random. The table gives S(Q, E) in thousandths of fm² per meV and atom, averaged over ranges of Q in 1/Å. Empty rows are skipped. Below the optical modes the scattering comes from few of the vectors, and is the least sure. Warming fills the low modes, but its thermal factor also weakens every one-phonon line, so the warm spectrum can lie under the cold one at high energies.

| Energy (meV) | 20 K, Q 0 to 2 | 20 K, Q 2 to 4 | 20 K, Q 4 to 6 | 20 K, Q 6 to 8 | 20 K, Q 8 to 10 | 300 K, Q 2 to 10 |
| --- | --- | --- | --- | --- | --- | --- |
| 0.0 to 1.8 | 0.7 | 2.7 | 9.7 | 48.9 | 79.8 | 189.0 |
| 1.8 to 3.6 | 1.7 | 25.6 | 61.4 | 92.5 | 136.9 | 268.6 |
| 3.6 to 5.4 | 3.7 | 43.9 | 98.0 | 189.6 | 243.9 | 305.3 |
| 5.4 to 7.2 | 3.2 | 40.3 | 96.7 | 169.9 | 227.8 | 234.6 |
| 7.2 to 9.1 | 2.5 | 36.7 | 88.6 | 153.6 | 200.9 | 182.0 |
| 9.1 to 10.9 | 2.6 | 33.5 | 82.6 | 150.0 | 191.8 | 156.4 |
| 10.9 to 12.7 | 2.6 | 33.2 | 85.7 | 148.9 | 194.9 | 144.5 |
| 12.7 to 14.5 | 2.6 | 33.3 | 87.5 | 148.7 | 201.1 | 139.0 |
| 14.5 to 16.3 | 3.0 | 34.4 | 90.7 | 157.5 | 213.1 | 135.5 |
| 16.3 to 18.1 | 2.8 | 31.1 | 77.1 | 138.8 | 182.6 | 109.7 |
| 18.1 to 19.9 | 3.3 | 32.8 | 79.1 | 141.5 | 191.7 | 104.9 |
| 19.9 to 21.7 | 3.4 | 29.6 | 71.1 | 130.6 | 177.1 | 92.5 |
| 21.7 to 23.5 | 3.4 | 27.5 | 66.2 | 115.9 | 160.6 | 78.5 |
| 23.5 to 25.4 | 2.9 | 21.3 | 48.4 | 89.8 | 119.0 | 57.7 |
| 25.4 to 27.2 | 3.8 | 23.4 | 54.7 | 97.1 | 137.6 | 60.8 |
| 27.2 to 29.0 | 3.0 | 17.4 | 43.5 | 76.0 | 106.7 | 45.9 |
| 29.0 to 30.8 | 3.2 | 16.5 | 40.5 | 70.2 | 101.0 | 40.9 |
| 30.8 to 32.6 | 2.9 | 14.5 | 33.8 | 61.8 | 85.9 | 34.6 |
| 32.6 to 34.4 | 2.6 | 13.4 | 32.0 | 58.0 | 83.7 | 32.8 |
| 34.4 to 36.2 | 2.1 | 10.2 | 23.1 | 43.4 | 60.7 | 23.0 |
| 36.2 to 38.0 | 1.2 | 7.3 | 17.5 | 33.0 | 45.8 | 18.1 |
| 38.0 to 39.8 | 1.0 | 7.2 | 17.7 | 34.4 | 46.8 | 18.6 |
| 39.8 to 41.6 | 0.9 | 8.4 | 21.4 | 39.2 | 54.4 | 22.1 |
| 41.6 to 43.5 | 0.7 | 6.4 | 16.1 | 29.7 | 43.6 | 17.0 |
| 43.5 to 45.3 | 0.8 | 6.8 | 18.9 | 33.6 | 48.0 | 19.1 |
| 45.3 to 47.1 | 0.6 | 4.6 | 11.9 | 21.2 | 30.8 | 12.2 |
| 47.1 to 48.9 | 0.7 | 5.0 | 13.5 | 22.7 | 33.5 | 13.0 |
| 48.9 to 50.7 | 0.7 | 4.6 | 13.1 | 21.2 | 32.0 | 12.2 |
| 50.7 to 52.5 | 1.0 | 5.1 | 14.4 | 22.6 | 37.4 | 12.6 |
| 52.5 to 54.3 | 0.9 | 4.9 | 13.2 | 20.6 | 32.6 | 11.0 |
| 54.3 to 56.1 | 1.1 | 4.6 | 13.3 | 19.1 | 33.0 | 11.4 |
| 56.1 to 57.9 | 0.7 | 2.6 | 7.2 | 11.0 | 18.3 | 6.0 |
| 57.9 to 59.8 | 1.0 | 3.8 | 9.8 | 15.5 | 25.7 | 8.4 |
| 59.8 to 61.6 | 1.0 | 3.6 | 10.1 | 15.4 | 25.2 | 8.1 |
| 61.6 to 63.4 | 0.9 | 3.3 | 9.2 | 13.3 | 22.4 | 7.7 |
| 63.4 to 65.2 | 0.7 | 2.5 | 6.5 | 10.5 | 16.4 | 5.2 |
| 65.2 to 67.0 | 0.3 | 1.0 | 3.2 | 5.0 | 7.5 | 2.6 |
| 67.0 to 68.8 | 0.6 | 2.0 | 5.9 | 8.6 | 15.9 | 5.2 |
| 68.8 to 70.6 | 0.3 | 0.8 | 2.4 | 3.9 | 6.1 | 2.3 |

These are the peaks of the mean spectrum at 20 K. A peak is a bin, 0.91 meV wide, that stands over three combined standard errors above the dip between it and any higher one. The search starts after the first bin that lies wholly above 0.1 THz, and at most the ten highest are listed.

| Energy (meV) | THz | S (fm² per meV and atom) | Standard error of S over ten batches of directions |
| --- | --- | --- | --- |
| 5.0 | 1.20 | 0.1515 | ±0.0024 |
| 8.6 | 2.08 | 0.1357 | ±0.0015 |
| 15.8 | 3.83 | 0.1261 | ±0.0019 |
| 18.6 | 4.49 | 0.1152 | ±0.0019 |
| 25.8 | 6.24 | 0.0818 | ±0.0010 |
| 29.4 | 7.12 | 0.0639 | ±0.0009 |
| 32.1 | 7.77 | 0.0502 | ±0.0005 |
| 34.0 | 8.21 | 0.0495 | ±0.0007 |
| 41.2 | 9.96 | 0.0321 | ±0.0007 |
| 44.8 | 10.84 | 0.0294 | ±0.0006 |

### Limits

As a test, six supercells were drawn from the harmonic phonons' own distribution of displacements, with zero-point motion. This is the rms force that the harmonic constants miss in them, as a share of the whole, at the first of 100, 300 and 600 K where it passes 40%. The test's supercell is smaller than the phonons', and has harmonic constants of its own. A large share need not shift an element's mean frequency much.

| T (K) | All atoms of ordering F1-7 | F | Mg | K | Zn | Sn |
| --- | --- | --- | --- | --- | --- | --- |
| 300 | 44% | 43% | 30% | 56% | 43% | 46% |

| T (K) | All atoms of ordering F1-1 | F | Mg | K | Zn | Sn |
| --- | --- | --- | --- | --- | --- | --- |
| 300 | 38% | 36% | 27% | 46% | 34% | 44% |
| 600 | 67% | 66% | 38% | 67% | 43% | 78% |

| T (K) | All atoms of ordering F1-2 | F | Mg | K | Zn | Sn |
| --- | --- | --- | --- | --- | --- | --- |
| 300 | 42% | 41% | 27% | 49% | 31% | 51% |

| T (K) | All atoms of ordering F1-10 | F | Mg | K | Zn | Sn |
| --- | --- | --- | --- | --- | --- | --- |
| 300 | 45% | 45% | 29% | 46% | 36% | 54% |

The bars cover the sampling alone. Incoherent scattering, absorption, scattering by several phonons and the modes' widths are left out, as is which Q and E an instrument can reach. In ordering F1-7 44% of the rms force at 300 K isn't harmonic, so its values at that temperature and above are rough. In ordering F1-1 67% of the rms force at 600 K isn't harmonic, so its values at that temperature and above are rough. For K in ordering F1-1 46% of the rms force isn't harmonic at 300 K, so that element's motion is rough from there. In ordering F1-2 42% of the rms force at 300 K isn't harmonic, so its values at that temperature and above are rough. In ordering F1-10 45% of the rms force at 300 K isn't harmonic, so its values at that temperature and above are rough. No separate long-range electric term is added to the phonons, so the splitting of longitudinal from transverse optical modes is missing at Γ and rough near it.

## Powder patterns and thermal motion of polymorph F1

DFT here is VASP in r²SCAN+rVV10.

The phonons here are calculated in the learned interatomic potential that was used for the structure search.

A powder pattern is how a laboratory would recognise the phase. The lines' places follow from the cell by Bragg's law, λ = 2d sin θ, and their strengths from the structure factor F = Σ f·exp(−2π² g·U·g)·exp(2πi g·r), summed over the atoms. Here g is the reciprocal vector of length 1/d, r an atom's place, U its tensor of mean square displacements, and f its scattering strength. For X-rays f starts at the atomic number and falls with sin θ/λ, and for neutrons it's a fixed length, which doesn't grow with the atomic number. Both come from standard tables for neutral, natural atoms. The wavelength is set to λ = 1.5406 Å (copper Kα₁) throughout.

Polymorph F1 is an ensemble of orderings. Patterns were simulated for ordering F1-7 (P1, 60 atoms), ordering F1-1 (P1, 60 atoms), ordering F1-2 (P1, 60 atoms) and ordering F1-10 (P1, 60 atoms), which stand for 52%, 19%, 14% and 7% of its weight at 300 K, each for itself and for any uncalculated orderings that are assigned to it. The drawn pattern is their sum with those weights. Each is a periodic ordering, so disorder within a crystal isn't included.

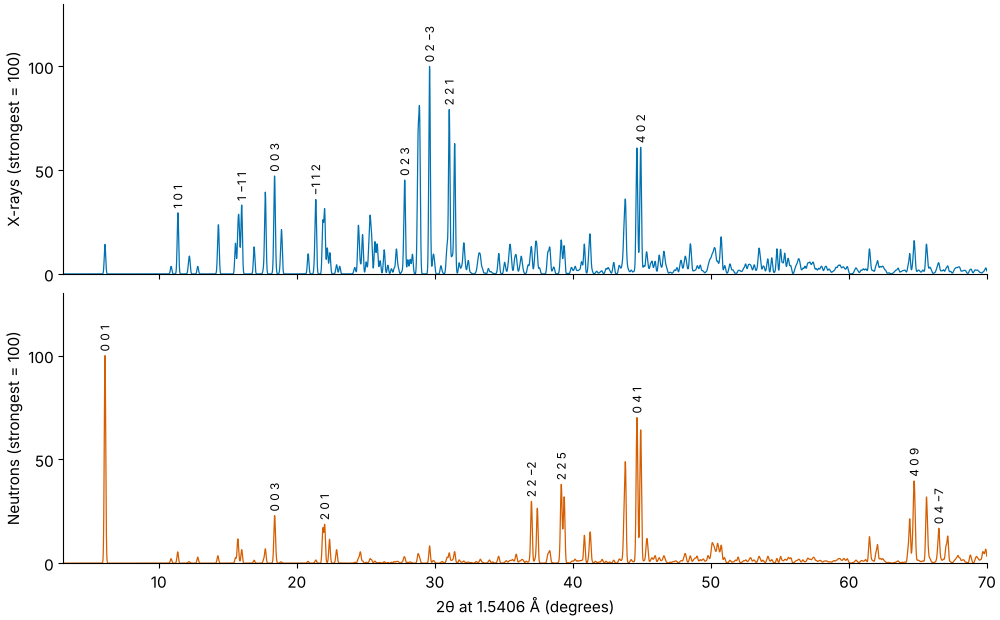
The calculated powder pattern of ordering F1-7, ordering F1-1, ordering F1-2 and ordering F1-10, added by their weights as separate crystallites, for X-rays (top) and neutrons (bottom). Lines are given a full width of 0.12°, and some strong peaks are labelled, in the conventional cell of ordering F1-7, by the reflection that adds the most at their top.

### Ordering F1-7

DFT's static cell, in P1, has a = 8.007, b = 8.071 and c = 14.825 Å, with α = 85.9°, β = 74.5° and γ = 89.1°. The thermal strain comes from the learned potential's phonons in twelve strained cells. To first order it is the elastic compliance times Σ E·γ/V, where E is a mode's energy with its zero-point part, γ its Grüneisen tensor and V the volume. At 300 K that gives 0.72%, 0.77% and 1.28% along a, b and c. The cell then has a = 8.065, b = 8.133 and c = 15.015 Å, with α = 86.4°, β = 74.6° and γ = 89.3°, which is 2.9% larger in volume. The fractional coordinates are left as DFT's.

#### Thermal motion

An atom of mass m has U = Σ E·e·e*/(m·ω²), averaged over the mesh's wave vectors and summed over the branches, where E is a mode's energy with its zero-point part and e the atom's part of its eigenvector. These come from the learned potential's harmonic phonons, on a mesh of 8×8×4. A finite mesh misses a little of the longest waves' motion. At 300 K the distinct sites have the following, in Å², with B = 8π²U for the mean.

| Element and Wyckoff letter | x | y | z | Least U | Middle | Greatest | Mean U | B |
| --- | --- | --- | --- | --- | --- | --- | --- | --- |
| F a | 0.7512 | 0.0041 | 0.9429 | 0.0126 | 0.0172 | 0.0325 | 0.0208 | 1.64 |
| F a | 0.9004 | 0.5375 | 0.6654 | 0.0094 | 0.0150 | 0.0165 | 0.0136 | 1.08 |
| F a | 0.1974 | 0.2318 | 0.0823 | 0.0140 | 0.0239 | 0.0374 | 0.0251 | 1.98 |
| F a | 0.3936 | 0.0261 | 0.6838 | 0.0139 | 0.0158 | 0.0176 | 0.0158 | 1.25 |
| F a | 0.3393 | 0.7612 | 0.8169 | 0.0081 | 0.0237 | 0.0340 | 0.0219 | 1.73 |
| F a | 0.8389 | 0.2724 | 0.8009 | 0.0074 | 0.0177 | 0.0191 | 0.0147 | 1.16 |
| F a | 0.8348 | 0.7682 | 0.8052 | 0.0083 | 0.0153 | 0.0165 | 0.0134 | 1.06 |
| F a | 0.3531 | 0.2890 | 0.7833 | 0.0072 | 0.0206 | 0.0334 | 0.0204 | 1.61 |
| F a | 0.0804 | 0.0087 | 0.7999 | 0.0073 | 0.0226 | 0.0270 | 0.0190 | 1.50 |
| F a | 0.6025 | 0.0228 | 0.7932 | 0.0069 | 0.0240 | 0.0345 | 0.0218 | 1.72 |
| F a | 0.0970 | 0.5280 | 0.7952 | 0.0072 | 0.0180 | 0.0244 | 0.0165 | 1.30 |
| F a | 0.5856 | 0.5174 | 0.8163 | 0.0082 | 0.0172 | 0.0206 | 0.0153 | 1.21 |
| F a | 0.5405 | 0.5618 | 0.3893 | 0.0112 | 0.0209 | 0.0222 | 0.0181 | 1.43 |
| F a | 0.8074 | 0.4921 | 0.9399 | 0.0109 | 0.0155 | 0.0335 | 0.0199 | 1.57 |
| F a | 0.7678 | 0.7794 | 0.2353 | 0.0155 | 0.0348 | 0.0692 | 0.0398 | 3.15 |
| F a | 0.9578 | 0.4972 | 0.0876 | 0.0158 | 0.0233 | 0.0500 | 0.0297 | 2.34 |
| F a | 0.2418 | 0.4793 | 0.9388 | 0.0106 | 0.0265 | 0.0494 | 0.0288 | 2.28 |
| F a | 0.0507 | 0.0597 | 0.3860 | 0.0130 | 0.0210 | 0.0250 | 0.0197 | 1.55 |
| F a | 0.7021 | 0.7470 | 0.0800 | 0.0136 | 0.0146 | 0.0300 | 0.0194 | 1.53 |
| F a | 0.1531 | 0.3275 | 0.2603 | 0.0162 | 0.0193 | 0.0934 | 0.0429 | 3.39 |
| F a | 0.8982 | 0.1124 | 0.2349 | 0.0173 | 0.0226 | 0.0751 | 0.0383 | 3.02 |
| F a | 0.4577 | 0.5114 | 0.0904 | 0.0168 | 0.0234 | 0.0459 | 0.0287 | 2.26 |
| F a | 0.0056 | 0.9185 | 0.0856 | 0.0183 | 0.0252 | 0.0676 | 0.0370 | 2.92 |
| F a | 0.4147 | 0.7238 | 0.2284 | 0.0162 | 0.0274 | 0.0430 | 0.0289 | 2.28 |
| F a | 0.9097 | 0.0429 | 0.6654 | 0.0095 | 0.0151 | 0.0159 | 0.0135 | 1.07 |
| F a | 0.5388 | 0.0828 | 0.3891 | 0.0149 | 0.0204 | 0.0233 | 0.0195 | 1.54 |
| F a | 0.4213 | 0.5603 | 0.6666 | 0.0091 | 0.0183 | 0.0202 | 0.0159 | 1.25 |
| F a | 0.0469 | 0.5976 | 0.3823 | 0.0110 | 0.0223 | 0.0278 | 0.0204 | 1.61 |
| F a | 0.9802 | 0.3037 | 0.5203 | 0.0074 | 0.0145 | 0.0197 | 0.0139 | 1.10 |
| F a | 0.4770 | 0.8117 | 0.5297 | 0.0076 | 0.0157 | 0.0186 | 0.0139 | 1.10 |
| F a | 0.4692 | 0.3037 | 0.5401 | 0.0074 | 0.0150 | 0.0216 | 0.0147 | 1.16 |
| F a | 0.9754 | 0.8130 | 0.5307 | 0.0072 | 0.0152 | 0.0179 | 0.0135 | 1.06 |
| F a | 0.7293 | 0.5556 | 0.5243 | 0.0067 | 0.0180 | 0.0237 | 0.0161 | 1.27 |
| F a | 0.2239 | 0.5564 | 0.5313 | 0.0068 | 0.0158 | 0.0202 | 0.0143 | 1.13 |
| F a | 0.7288 | 0.0605 | 0.5297 | 0.0071 | 0.0146 | 0.0209 | 0.0142 | 1.12 |
| F a | 0.2216 | 0.0580 | 0.5314 | 0.0070 | 0.0155 | 0.0199 | 0.0141 | 1.12 |
| Mg a | 0.8452 | 0.5169 | 0.8029 | 0.0073 | 0.0078 | 0.0096 | 0.0082 | 0.65 |
| Mg a | 0.8363 | 0.0262 | 0.8063 | 0.0069 | 0.0082 | 0.0105 | 0.0085 | 0.67 |
| Mg a | 0.9779 | 0.0572 | 0.5268 | 0.0069 | 0.0070 | 0.0094 | 0.0078 | 0.61 |
| Mg a | 0.3424 | 0.5242 | 0.8015 | 0.0071 | 0.0079 | 0.0095 | 0.0082 | 0.65 |
| K a | 0.5436 | 0.2809 | 0.9667 | 0.0161 | 0.0237 | 0.0257 | 0.0218 | 1.72 |
| K a | 0.9977 | 0.7519 | 0.9434 | 0.0148 | 0.0152 | 0.0235 | 0.0178 | 1.41 |
| K a | 0.5457 | 0.7368 | 0.9483 | 0.0150 | 0.0176 | 0.0215 | 0.0180 | 1.42 |
| K a | 0.1558 | 0.7895 | 0.6645 | 0.0119 | 0.0140 | 0.0143 | 0.0134 | 1.06 |
| K a | 0.1293 | 0.6238 | 0.1908 | 0.0204 | 0.0240 | 0.0362 | 0.0269 | 2.12 |
| K a | 0.2977 | 0.3286 | 0.3982 | 0.0144 | 0.0172 | 0.0194 | 0.0170 | 1.34 |
| K a | 0.7848 | 0.8308 | 0.3985 | 0.0133 | 0.0165 | 0.0206 | 0.0168 | 1.33 |
| K a | 0.3047 | 0.8205 | 0.3951 | 0.0138 | 0.0167 | 0.0195 | 0.0167 | 1.32 |
| K a | 0.6629 | 0.7908 | 0.6653 | 0.0125 | 0.0135 | 0.0157 | 0.0139 | 1.10 |
| K a | 0.1506 | 0.2900 | 0.6644 | 0.0128 | 0.0139 | 0.0155 | 0.0141 | 1.11 |
| K a | 0.6679 | 0.2944 | 0.6619 | 0.0120 | 0.0142 | 0.0148 | 0.0136 | 1.08 |
| K a | 0.7969 | 0.3217 | 0.3835 | 0.0189 | 0.0202 | 0.0277 | 0.0223 | 1.76 |
| Zn a | 0.4786 | 0.5575 | 0.5267 | 0.0063 | 0.0074 | 0.0094 | 0.0077 | 0.60 |
| Zn a | 0.4759 | 0.0595 | 0.5281 | 0.0065 | 0.0067 | 0.0156 | 0.0096 | 0.76 |
| Zn a | 0.9791 | 0.5607 | 0.5209 | 0.0062 | 0.0074 | 0.0099 | 0.0078 | 0.62 |
| Sn a | 0.3235 | 0.0329 | 0.8351 | 0.0071 | 0.0084 | 0.0113 | 0.0089 | 0.70 |
| Sn a | 0.0242 | 0.3198 | 0.9933 | 0.0151 | 0.0188 | 0.0265 | 0.0201 | 1.59 |
| Sn a | 0.6052 | 0.5521 | 0.1849 | 0.0135 | 0.0196 | 0.0259 | 0.0197 | 1.55 |
| Sn a | 0.1632 | 0.0947 | 0.2175 | 0.0127 | 0.0244 | 0.0280 | 0.0217 | 1.71 |
| Sn a | 0.7514 | 0.9789 | 0.1409 | 0.0174 | 0.0248 | 0.0266 | 0.0230 | 1.81 |

| T (K) | Mean U of F | Mean U of Mg | Mean U of K | Mean U of Zn | Mean U of Sn |
| --- | --- | --- | --- | --- | --- |
| 0 | 0.0050 | 0.0025 | 0.0037 | 0.0017 | 0.0020 |
| 100 | 0.0085 | 0.0038 | 0.0068 | 0.0033 | 0.0065 |
| 200 | 0.0145 | 0.0058 | 0.0121 | 0.0057 | 0.0125 |
| 300 | 0.0209 | 0.0082 | 0.0177 | 0.0084 | 0.0187 |
| 400 | 0.0275 | 0.0106 | 0.0234 | 0.0110 | 0.0248 |
| 600 | 0.0408 | 0.0156 | 0.0349 | 0.0164 | 0.0372 |
| 900 | 0.0610 | 0.0231 | 0.0522 | 0.0246 | 0.0557 |

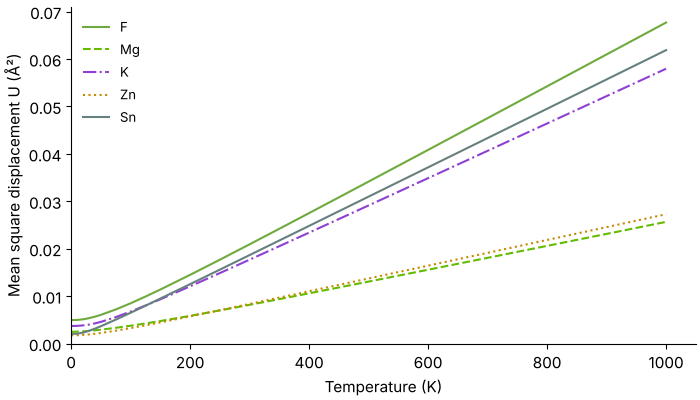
The harmonic mean square displacement along one direction in ordering F1-7, averaged over directions and over each element's atoms. What remains at 0 K is zero-point motion.

#### The strongest X-ray line, worked through

For 0 2 −3, d = 3.0136 Å, so 2θ = 29.62° and sin θ/λ = 0.1659 per Å. Each element's sum is over its atoms in the calculated cell of 60, and holds their phases and thermal factors.

| Element | f (electrons) | Sum, real part | Imaginary part |
| --- | --- | --- | --- |
| F | 7.30 | 8.251 | 1.036 |
| Mg | 9.23 | −2.917 | −2.405 |
| K | 14.76 | −9.057 | −4.552 |
| Zn | 25.52 | −2.827 | −0.779 |
| Sn | 42.33 | −4.204 | −1.895 |

Adding f times each sum gives |F| = 394.9 electrons. The line's strength is |F|² times the number of equivalent reflections, 2, times the Lorentz and polarisation factor (1 + cos²2θ)/(sin²θ·cos θ) = 27.8. Neutrons have the same form without the factor 1 + cos²2θ.

#### Lines

From 2θ = 3.1° to 70°, 397 distinct reflections reach 1% of the strongest for X-rays or for neutrons. These are the 150 strongest. Reflections that overlap are listed apart.

| h k l | d (Å) | 2θ (°) | Equivalents | X-ray F (electrons) | X-ray strength (strongest = 100) | Neutron F (fm) | Neutron strength (strongest = 100) |
| --- | --- | --- | --- | --- | --- | --- | --- |
| 0 0 1 | 14.4493 | 6.11 | 2 | 24.1 | 9.4 | 43.5 | 100.0 |
| 1 0 0 | 7.7762 | 11.37 | 2 | 15.4 | 1.1 | 17.4 | 4.7 |
| 1 0 1 | 7.7594 | 11.39 | 2 | 80.9 | 30.2 | 8.1 | 1.0 |
| 0 1 1 | 7.2703 | 12.16 | 2 | 29.8 | 3.6 | 6.3 | 0.5 |
| 0 0 2 | 7.2246 | 12.24 | 2 | 48.9 | 9.6 | 5.1 | 0.3 |
| 1 0 −1 | 6.1964 | 14.28 | 2 | 50.1 | 7.3 | 18.7 | 3.4 |
| 1 0 2 | 6.1710 | 14.34 | 2 | 83.4 | 20.1 | 5.0 | 0.2 |
| 1 1 1 | 5.6896 | 15.56 | 2 | 72.2 | 12.8 | 17.8 | 2.6 |
| 1 −1 0 | 5.6289 | 15.73 | 2 | 81.2 | 15.8 | 38.0 | 11.7 |
| 1 1 0 | 5.6017 | 15.81 | 2 | 85.6 | 17.4 | 6.7 | 0.4 |
| 0 1 2 | 5.5694 | 15.90 | 2 | 51.5 | 6.2 | 8.0 | 0.5 |
| 1 −1 1 | 5.5315 | 16.01 | 2 | 111.4 | 28.7 | 28.8 | 6.5 |
| 0 1 −2 | 5.2389 | 16.91 | 2 | 91.1 | 17.1 | 14.3 | 1.4 |
| −1 1 1 | 4.9987 | 17.73 | 2 | 142.9 | 38.3 | 33.2 | 7.0 |
| 0 0 3 | 4.8164 | 18.41 | 2 | 167.1 | 48.5 | 61.6 | 22.5 |
| 1 −1 2 | 4.8011 | 18.47 | 2 | 35.3 | 2.2 | 26.8 | 4.2 |
| 1 0 −2 | 4.7071 | 18.84 | 2 | 58.6 | 5.7 | 9.2 | 0.5 |
| 1 0 3 | 4.6886 | 18.91 | 2 | 112.0 | 20.6 | 7.2 | 0.3 |
| 0 1 3 | 4.2587 | 20.84 | 2 | 89.1 | 10.7 | 13.9 | 0.9 |
| 1 1 3 | 4.1640 | 21.32 | 2 | 55.3 | 3.9 | 5.5 | 0.1 |
| −1 1 2 | 4.1502 | 21.39 | 2 | 163.0 | 33.8 | 18.9 | 1.6 |
| 0 2 0 | 4.0585 | 21.88 | 2 | 138.8 | 23.4 | 62.3 | 16.5 |
| 0 1 −3 | 4.0346 | 22.01 | 2 | 71.3 | 6.1 | 14.5 | 0.9 |
| 2 0 1 | 4.0323 | 22.03 | 2 | 138.4 | 22.9 | 65.5 | 18.0 |
| 1 1 −2 | 3.9980 | 22.22 | 2 | 97.7 | 11.2 | 7.8 | 0.3 |
| 0 2 1 | 3.9714 | 22.37 | 2 | 57.0 | 3.8 | 50.9 | 10.5 |
| 1 −1 3 | 3.9633 | 22.41 | 2 | 76.4 | 6.7 | 20.0 | 1.6 |
| 2 0 2 | 3.8797 | 22.90 | 2 | 63.6 | 4.5 | 36.0 | 5.1 |
| 0 2 −1 | 3.8462 | 23.11 | 2 | 61.6 | 4.1 | 3.8 | 0.1 |
| 1 2 1 | 3.6387 | 24.44 | 2 | 74.6 | 5.4 | 19.3 | 1.3 |
| 0 2 2 | 3.6352 | 24.47 | 2 | 98.6 | 9.3 | 13.0 | 0.6 |
| 2 1 1 | 3.6289 | 24.51 | 2 | 82.2 | 6.5 | 13.9 | 0.7 |
| 0 0 4 | 3.6123 | 24.62 | 2 | 66.7 | 4.2 | 41.6 | 5.9 |
| 2 −1 1 | 3.5939 | 24.75 | 2 | 91.9 | 7.9 | 1.1 | 0.0 |
| 1 2 0 | 3.5908 | 24.77 | 2 | 115.3 | 12.4 | 17.4 | 1.0 |
| 1 −2 1 | 3.5553 | 25.03 | 2 | 86.5 | 6.9 | 11.3 | 0.4 |
| 2 0 −1 | 3.5273 | 25.23 | 2 | 105.3 | 10.0 | 7.6 | 0.2 |
| 2 0 3 | 3.5148 | 25.32 | 2 | 108.0 | 10.4 | 23.3 | 1.7 |
| 2 −1 0 | 3.5132 | 25.33 | 2 | 122.2 | 13.3 | 10.1 | 0.3 |
| 2 1 0 | 3.5000 | 25.43 | 2 | 143.9 | 18.4 | 21.2 | 1.4 |
| 1 2 2 | 3.4693 | 25.66 | 2 | 125.6 | 13.7 | 16.8 | 0.9 |
| 0 2 −2 | 3.4490 | 25.81 | 2 | 105.1 | 9.5 | 9.1 | 0.3 |
| −1 2 1 | 3.4431 | 25.86 | 2 | 78.9 | 5.3 | 1.0 | 0.0 |
| −1 1 3 | 3.4164 | 26.06 | 2 | 83.5 | 5.9 | 5.3 | 0.1 |
| 0 1 4 | 3.3784 | 26.36 | 2 | 124.2 | 12.7 | 16.9 | 0.8 |
| 1 2 −1 | 3.3490 | 26.60 | 2 | 73.9 | 4.4 | 11.2 | 0.4 |
| 2 1 3 | 3.2741 | 27.22 | 2 | 103.7 | 8.3 | 13.5 | 0.5 |
| 1 −1 4 | 3.2700 | 27.25 | 2 | 79.6 | 4.8 | 11.3 | 0.4 |
| 2 1 −1 | 3.2123 | 27.75 | 2 | 69.0 | 3.5 | 25.1 | 1.7 |
| 0 2 3 | 3.2022 | 27.84 | 2 | 250.3 | 45.8 | 31.2 | 2.6 |
| 2 −1 3 | 3.1788 | 28.05 | 2 | 107.6 | 8.3 | 12.5 | 0.4 |
| 1 2 3 | 3.1589 | 28.23 | 2 | 102.1 | 7.4 | 15.6 | 0.6 |
| −1 2 2 | 3.1413 | 28.39 | 2 | 120.0 | 10.1 | 7.0 | 0.1 |
| 2 0 −2 | 3.0982 | 28.79 | 2 | 303.5 | 62.7 | 43.0 | 4.6 |
| 2 0 4 | 3.0855 | 28.91 | 2 | 330.9 | 73.9 | 33.3 | 2.8 |
| 0 2 −3 | 3.0136 | 29.62 | 2 | 394.9 | 100.0 | 59.8 | 8.5 |
| 1 0 −4 | 2.9875 | 29.88 | 2 | 107.2 | 7.2 | 17.8 | 0.7 |
| 1 0 5 | 2.9789 | 29.97 | 2 | 106.0 | 7.0 | 18.3 | 0.8 |
| 0 0 5 | 2.8899 | 30.92 | 2 | 152.8 | 13.6 | 38.7 | 3.3 |
| 2 2 1 | 2.8780 | 31.05 | 2 | 365.9 | 77.6 | 47.4 | 4.9 |
| 2 1 −2 | 2.8658 | 31.18 | 2 | 92.4 | 4.9 | 21.5 | 1.0 |
| 1 1 5 | 2.8539 | 31.32 | 2 | 106.6 | 6.5 | 15.5 | 0.5 |
| 2 −2 1 | 2.8433 | 31.44 | 2 | 326.5 | 60.1 | 46.2 | 4.5 |
| 2 −2 0 | 2.8144 | 31.77 | 2 | 98.6 | 5.4 | 27.5 | 1.6 |
| 0 2 4 | 2.7847 | 32.12 | 2 | 162.4 | 14.2 | 22.6 | 1.0 |
| 0 1 5 | 2.7770 | 32.21 | 2 | 105.7 | 6.0 | 11.3 | 0.3 |
| 1 1 −4 | 2.7569 | 32.45 | 2 | 105.1 | 5.8 | 15.4 | 0.5 |
| 2 0 −3 | 2.6962 | 33.20 | 2 | 129.3 | 8.4 | 10.0 | 0.2 |
| 0 3 1 | 2.6895 | 33.29 | 2 | 90.0 | 4.0 | 6.6 | 0.1 |
| 0 3 2 | 2.5866 | 34.65 | 2 | 106.1 | 5.1 | 21.4 | 0.8 |
| 1 −3 0 | 2.5592 | 35.03 | 2 | 91.4 | 3.7 | 7.8 | 0.1 |
| 3 −1 1 | 2.5381 | 35.34 | 2 | 100.6 | 4.4 | 16.5 | 0.5 |
| 1 −3 1 | 2.5327 | 35.41 | 2 | 108.5 | 5.1 | 14.8 | 0.4 |
| 2 1 −3 | 2.5303 | 35.45 | 2 | 101.5 | 4.5 | 20.0 | 0.7 |
| 3 −1 2 | 2.5278 | 35.48 | 2 | 103.1 | 4.6 | 12.0 | 0.2 |
| 1 3 2 | 2.5235 | 35.55 | 2 | 102.3 | 4.5 | 20.1 | 0.7 |
| −1 3 1 | 2.5075 | 35.78 | 2 | 98.4 | 4.1 | 14.8 | 0.4 |
| 1 0 −5 | 2.5010 | 35.88 | 2 | 110.3 | 5.2 | 12.4 | 0.3 |
| −2 2 2 | 2.4994 | 35.90 | 2 | 88.1 | 3.3 | 48.6 | 3.9 |
| 1 0 6 | 2.4949 | 35.97 | 2 | 94.8 | 3.8 | 27.2 | 1.2 |
| 1 2 5 | 2.4752 | 36.26 | 2 | 129.6 | 6.9 | 14.6 | 0.3 |
| 1 1 6 | 2.4275 | 37.00 | 2 | 123.4 | 6.0 | 22.8 | 0.8 |
| 2 2 −2 | 2.4275 | 37.00 | 2 | 97.6 | 3.8 | 133.3 | 27.9 |
| 0 0 6 | 2.4082 | 37.31 | 2 | 195.4 | 14.8 | 40.9 | 2.6 |
| 1 3 3 | 2.4035 | 37.39 | 2 | 146.5 | 8.3 | 35.5 | 1.9 |
| 2 −2 4 | 2.4006 | 37.43 | 2 | 116.0 | 5.2 | 130.1 | 26.1 |
| 1 1 −5 | 2.3541 | 38.20 | 2 | 150.9 | 8.4 | 47.0 | 3.3 |
| −3 1 1 | 2.3476 | 38.31 | 2 | 146.1 | 7.8 | 49.0 | 3.5 |
| 1 −1 6 | 2.3442 | 38.37 | 2 | 120.2 | 5.3 | 43.2 | 2.8 |
| 2 2 5 | 2.2969 | 39.19 | 2 | 217.8 | 16.5 | 173.6 | 42.7 |
| −2 2 3 | 2.2859 | 39.39 | 2 | 180.1 | 11.2 | 157.2 | 34.7 |
| 2 −1 6 | 2.2188 | 40.63 | 2 | 132.7 | 5.7 | 26.8 | 1.0 |
| 2 2 −3 | 2.2076 | 40.84 | 2 | 201.1 | 12.9 | 101.8 | 13.6 |
| 1 2 6 | 2.1869 | 41.25 | 2 | 160.4 | 8.0 | 42.6 | 2.3 |
| 2 −2 5 | 2.1858 | 41.27 | 2 | 173.1 | 9.3 | 100.2 | 13.0 |
| 2 −3 3 | 2.1032 | 42.97 | 2 | 135.2 | 5.2 | 29.3 | 1.0 |
| 2 0 −5 | 2.0714 | 43.66 | 2 | 130.3 | 4.6 | 34.3 | 1.4 |
| 0 0 7 | 2.0642 | 43.82 | 2 | 372.2 | 37.6 | 233.2 | 63.2 |
| 2 0 7 | 2.0638 | 43.83 | 2 | 132.1 | 4.7 | 38.6 | 1.7 |
| 0 4 0 | 2.0292 | 44.62 | 2 | 409.8 | 43.8 | 199.1 | 44.6 |
| 0 4 1 | 2.0268 | 44.68 | 2 | 286.1 | 21.3 | 182.0 | 37.3 |
| 0 2 −6 | 2.0173 | 44.90 | 2 | 182.5 | 8.6 | 67.0 | 5.0 |
| 4 0 2 | 2.0162 | 44.92 | 2 | 479.8 | 59.1 | 250.9 | 70.1 |
| 2 2 −4 | 1.9990 | 45.33 | 2 | 128.5 | 4.2 | 39.3 | 1.7 |
| 4 0 1 | 1.9980 | 45.36 | 2 | 152.5 | 5.8 | 85.4 | 8.0 |
| 4 0 3 | 1.9957 | 45.41 | 2 | 109.0 | 3.0 | 72.9 | 5.8 |
| 2 −2 6 | 1.9817 | 45.75 | 2 | 146.1 | 5.3 | 47.4 | 2.4 |
| 2 3 5 | 1.9593 | 46.30 | 2 | 135.8 | 4.4 | 38.4 | 1.6 |
| 4 1 3 | 1.9472 | 46.61 | 2 | 122.5 | 3.5 | 41.0 | 1.8 |
| 1 4 3 | 1.9022 | 47.78 | 2 | 127.3 | 3.6 | 24.2 | 0.6 |
| 4 1 4 | 1.8989 | 47.87 | 2 | 153.6 | 5.2 | 28.4 | 0.8 |
| −1 3 5 | 1.8889 | 48.13 | 2 | 153.0 | 5.1 | 45.2 | 2.0 |
| 0 2 7 | 1.8874 | 48.17 | 2 | 104.0 | 2.4 | 59.8 | 3.5 |
| 2 2 7 | 1.8850 | 48.24 | 2 | 134.5 | 4.0 | 37.1 | 1.4 |
| 4 −1 4 | 1.8748 | 48.52 | 2 | 139.8 | 4.2 | 25.8 | 0.7 |
| 1 0 8 | 1.8721 | 48.59 | 2 | 131.7 | 3.7 | 21.3 | 0.4 |
| 3 2 6 | 1.8719 | 48.60 | 2 | 135.7 | 4.0 | 26.4 | 0.7 |
| −3 1 4 | 1.8487 | 49.25 | 2 | 131.0 | 3.6 | 30.7 | 0.9 |
| 0 4 −3 | 1.8302 | 49.78 | 2 | 118.5 | 2.9 | 63.2 | 3.7 |
| −3 3 1 | 1.8262 | 49.90 | 2 | 131.0 | 3.5 | 27.5 | 0.7 |
| 3 1 −4 | 1.8199 | 50.08 | 2 | 131.7 | 3.5 | 32.8 | 1.0 |
| 0 4 4 | 1.8176 | 50.15 | 2 | 118.7 | 2.8 | 70.1 | 4.5 |
| −2 3 4 | 1.8148 | 50.23 | 2 | 136.7 | 3.7 | 32.5 | 1.0 |
| 4 2 2 | 1.8144 | 50.24 | 2 | 99.3 | 2.0 | 67.9 | 4.2 |
| 2 2 −5 | 1.8111 | 50.34 | 2 | 197.5 | 7.7 | 45.0 | 1.9 |
| 0 0 8 | 1.8062 | 50.49 | 2 | 137.8 | 3.7 | 97.5 | 8.7 |
| 2 −2 7 | 1.7973 | 50.76 | 2 | 242.5 | 11.4 | 60.1 | 3.3 |
| 4 −1 5 | 1.7967 | 50.77 | 2 | 135.6 | 3.6 | 37.7 | 1.3 |
| 4 2 5 | 1.7114 | 53.50 | 2 | 202.1 | 7.1 | 41.9 | 1.5 |
| −2 2 6 | 1.7082 | 53.61 | 2 | 205.2 | 7.2 | 45.4 | 1.7 |
| −4 2 1 | 1.7009 | 53.86 | 2 | 158.2 | 4.3 | 29.3 | 0.7 |
| 0 3 7 | 1.6921 | 54.16 | 2 | 157.8 | 4.2 | 48.1 | 1.9 |
| 4 2 −1 | 1.6848 | 54.41 | 2 | 217.0 | 7.8 | 43.3 | 1.5 |
| 2 4 −2 | 1.6745 | 54.78 | 2 | 277.1 | 12.6 | 54.8 | 2.4 |
| 4 −2 5 | 1.6668 | 55.05 | 2 | 233.0 | 8.8 | 51.1 | 2.1 |
| 2 −4 4 | 1.6588 | 55.34 | 2 | 243.2 | 9.5 | 38.7 | 1.2 |
| −2 4 3 | 1.6516 | 55.60 | 2 | 194.3 | 6.0 | 35.9 | 1.0 |
| −4 2 2 | 1.6291 | 56.44 | 2 | 190.6 | 5.6 | 38.8 | 1.1 |
| 4 0 8 | 1.5427 | 59.91 | 2 | 171.8 | 3.9 | 55.8 | 2.2 |
| 0 4 −6 | 1.5068 | 61.49 | 2 | 308.5 | 12.0 | 146.5 | 14.4 |
| 0 4 7 | 1.4938 | 62.09 | 2 | 225.2 | 6.3 | 129.4 | 11.0 |
| 4 0 −5 | 1.4453 | 64.41 | 2 | 318.2 | 11.5 | 206.5 | 26.6 |
| 4 0 9 | 1.4393 | 64.71 | 2 | 227.2 | 5.8 | 189.3 | 22.2 |
| 4 4 2 | 1.4390 | 64.73 | 2 | 290.4 | 9.5 | 174.9 | 19.0 |
| 4 4 3 | 1.4377 | 64.79 | 2 | 194.1 | 4.2 | 164.6 | 16.8 |
| 4 −4 2 | 1.4216 | 65.62 | 2 | 276.9 | 8.4 | 170.3 | 17.6 |
| 4 −4 1 | 1.4212 | 65.64 | 2 | 252.2 | 7.0 | 180.3 | 19.8 |
| 0 4 −7 | 1.4045 | 66.52 | 2 | 197.4 | 4.1 | 180.2 | 19.4 |
| 0 4 8 | 1.3924 | 67.18 | 2 | 187.5 | 3.7 | 178.5 | 18.8 |
| 4 0 −6 | 1.3481 | 69.70 | 2 | 82.9 | 0.7 | 99.0 | 5.5 |

### Ordering F1-1

DFT's static cell, in P1, has a = 8.012, b = 8.070 and c = 14.861 Å, with α = 85.8°, β = 74.5° and γ = 89.1°. The thermal strain comes from the learned potential's phonons in twelve strained cells. To first order it is the elastic compliance times Σ E·γ/V, where E is a mode's energy with its zero-point part, γ its Grüneisen tensor and V the volume. At 300 K that gives 0.77%, 0.75% and 1.20% along a, b and c. The cell then has a = 8.074, b = 8.130 and c = 15.040 Å, with α = 86.3°, β = 74.7° and γ = 89.3°, which is 2.9% larger in volume. The fractional coordinates are left as DFT's.

#### Thermal motion

An atom of mass m has U = Σ E·e·e*/(m·ω²), averaged over the mesh's wave vectors and summed over the branches, where E is a mode's energy with its zero-point part and e the atom's part of its eigenvector. These come from the learned potential's harmonic phonons, on a mesh of 8×8×4. A finite mesh misses a little of the longest waves' motion. At 300 K the distinct sites have the following, in Å², with B = 8π²U for the mean.

| Element and Wyckoff letter | x | y | z | Least U | Middle | Greatest | Mean U | B |
| --- | --- | --- | --- | --- | --- | --- | --- | --- |
| F a | 0.7530 | 0.0025 | 0.9425 | 0.0128 | 0.0172 | 0.0325 | 0.0208 | 1.65 |
| F a | 0.9023 | 0.5380 | 0.6629 | 0.0097 | 0.0157 | 0.0169 | 0.0141 | 1.11 |
| F a | 0.1989 | 0.2311 | 0.0823 | 0.0138 | 0.0230 | 0.0355 | 0.0241 | 1.90 |
| F a | 0.3946 | 0.0269 | 0.6825 | 0.0130 | 0.0158 | 0.0174 | 0.0154 | 1.21 |
| F a | 0.3420 | 0.7621 | 0.8149 | 0.0081 | 0.0250 | 0.0332 | 0.0221 | 1.75 |
| F a | 0.8384 | 0.2687 | 0.8008 | 0.0072 | 0.0193 | 0.0218 | 0.0161 | 1.27 |
| F a | 0.8316 | 0.7726 | 0.8046 | 0.0081 | 0.0169 | 0.0175 | 0.0142 | 1.12 |
| F a | 0.3497 | 0.2887 | 0.7822 | 0.0071 | 0.0216 | 0.0315 | 0.0201 | 1.58 |
| F a | 0.0806 | 0.0076 | 0.7978 | 0.0075 | 0.0228 | 0.0272 | 0.0192 | 1.51 |
| F a | 0.6006 | 0.0254 | 0.7937 | 0.0070 | 0.0244 | 0.0337 | 0.0217 | 1.71 |
| F a | 0.0994 | 0.5322 | 0.7956 | 0.0073 | 0.0203 | 0.0263 | 0.0179 | 1.42 |
| F a | 0.5805 | 0.5153 | 0.8161 | 0.0082 | 0.0191 | 0.0226 | 0.0166 | 1.31 |
| F a | 0.5393 | 0.5634 | 0.3931 | 0.0109 | 0.0190 | 0.0199 | 0.0166 | 1.31 |
| F a | 0.8052 | 0.4918 | 0.9426 | 0.0112 | 0.0158 | 0.0370 | 0.0213 | 1.69 |
| F a | 0.7666 | 0.7824 | 0.2347 | 0.0157 | 0.0349 | 0.0655 | 0.0387 | 3.06 |
| F a | 0.9614 | 0.4967 | 0.0870 | 0.0159 | 0.0231 | 0.0510 | 0.0300 | 2.37 |
| F a | 0.2445 | 0.4791 | 0.9381 | 0.0105 | 0.0278 | 0.0490 | 0.0291 | 2.30 |
| F a | 0.0498 | 0.0605 | 0.3858 | 0.0126 | 0.0214 | 0.0255 | 0.0198 | 1.57 |
| F a | 0.7021 | 0.7468 | 0.0799 | 0.0138 | 0.0145 | 0.0298 | 0.0194 | 1.53 |
| F a | 0.1504 | 0.3286 | 0.2609 | 0.0159 | 0.0190 | 0.0956 | 0.0435 | 3.44 |
| F a | 0.8992 | 0.1125 | 0.2337 | 0.0176 | 0.0223 | 0.0733 | 0.0377 | 2.98 |
| F a | 0.4600 | 0.5085 | 0.0915 | 0.0168 | 0.0231 | 0.0460 | 0.0287 | 2.26 |
| F a | 0.0073 | 0.9161 | 0.0847 | 0.0182 | 0.0250 | 0.0682 | 0.0371 | 2.93 |
| F a | 0.4142 | 0.7228 | 0.2282 | 0.0162 | 0.0269 | 0.0429 | 0.0287 | 2.26 |
| F a | 0.9076 | 0.0436 | 0.6647 | 0.0095 | 0.0149 | 0.0157 | 0.0134 | 1.06 |
| F a | 0.5365 | 0.0831 | 0.3908 | 0.0137 | 0.0196 | 0.0217 | 0.0183 | 1.45 |
| F a | 0.4193 | 0.5585 | 0.6648 | 0.0088 | 0.0171 | 0.0186 | 0.0148 | 1.17 |
| F a | 0.0443 | 0.5989 | 0.3819 | 0.0107 | 0.0222 | 0.0276 | 0.0201 | 1.59 |
| F a | 0.9794 | 0.3050 | 0.5194 | 0.0073 | 0.0143 | 0.0197 | 0.0138 | 1.09 |
| F a | 0.4751 | 0.8075 | 0.5296 | 0.0075 | 0.0143 | 0.0169 | 0.0129 | 1.02 |
| F a | 0.4693 | 0.3088 | 0.5392 | 0.0074 | 0.0138 | 0.0194 | 0.0135 | 1.07 |
| F a | 0.9748 | 0.8137 | 0.5299 | 0.0071 | 0.0150 | 0.0179 | 0.0134 | 1.05 |
| F a | 0.7240 | 0.5569 | 0.5255 | 0.0068 | 0.0159 | 0.0208 | 0.0145 | 1.14 |
| F a | 0.2276 | 0.5578 | 0.5300 | 0.0070 | 0.0142 | 0.0183 | 0.0132 | 1.04 |
| F a | 0.7271 | 0.0609 | 0.5295 | 0.0071 | 0.0144 | 0.0202 | 0.0139 | 1.10 |
| F a | 0.2203 | 0.0593 | 0.5317 | 0.0069 | 0.0152 | 0.0196 | 0.0139 | 1.10 |
| Mg a | 0.4772 | 0.5576 | 0.5283 | 0.0067 | 0.0075 | 0.0092 | 0.0078 | 0.61 |
| Mg a | 0.8355 | 0.0250 | 0.8058 | 0.0071 | 0.0076 | 0.0107 | 0.0084 | 0.67 |
| Mg a | 0.9767 | 0.0580 | 0.5263 | 0.0068 | 0.0070 | 0.0093 | 0.0077 | 0.61 |
| Mg a | 0.3425 | 0.5245 | 0.7998 | 0.0071 | 0.0077 | 0.0094 | 0.0081 | 0.64 |
| K a | 0.5453 | 0.2796 | 0.9663 | 0.0159 | 0.0234 | 0.0258 | 0.0217 | 1.71 |
| K a | 0.9976 | 0.7510 | 0.9423 | 0.0148 | 0.0153 | 0.0237 | 0.0179 | 1.41 |
| K a | 0.5454 | 0.7344 | 0.9483 | 0.0153 | 0.0179 | 0.0217 | 0.0183 | 1.44 |
| K a | 0.1538 | 0.7895 | 0.6636 | 0.0118 | 0.0140 | 0.0143 | 0.0134 | 1.06 |
| K a | 0.1290 | 0.6248 | 0.1910 | 0.0198 | 0.0238 | 0.0343 | 0.0259 | 2.05 |
| K a | 0.2983 | 0.3304 | 0.3980 | 0.0139 | 0.0172 | 0.0191 | 0.0167 | 1.32 |
| K a | 0.7817 | 0.8309 | 0.3983 | 0.0131 | 0.0162 | 0.0197 | 0.0163 | 1.29 |
| K a | 0.3053 | 0.8209 | 0.3947 | 0.0135 | 0.0164 | 0.0193 | 0.0164 | 1.29 |
| K a | 0.6621 | 0.7908 | 0.6652 | 0.0123 | 0.0135 | 0.0156 | 0.0138 | 1.09 |
| K a | 0.1485 | 0.2916 | 0.6640 | 0.0128 | 0.0137 | 0.0153 | 0.0140 | 1.10 |
| K a | 0.6674 | 0.2946 | 0.6620 | 0.0118 | 0.0141 | 0.0147 | 0.0135 | 1.07 |
| K a | 0.7938 | 0.3227 | 0.3837 | 0.0185 | 0.0201 | 0.0268 | 0.0218 | 1.72 |
| Zn a | 0.8436 | 0.5166 | 0.8034 | 0.0070 | 0.0075 | 0.0096 | 0.0080 | 0.63 |
| Zn a | 0.4738 | 0.0597 | 0.5292 | 0.0064 | 0.0069 | 0.0136 | 0.0090 | 0.71 |
| Zn a | 0.9784 | 0.5618 | 0.5194 | 0.0066 | 0.0072 | 0.0096 | 0.0078 | 0.62 |
| Sn a | 0.3222 | 0.0330 | 0.8341 | 0.0071 | 0.0084 | 0.0107 | 0.0087 | 0.69 |
| Sn a | 0.0286 | 0.3190 | 0.9936 | 0.0153 | 0.0192 | 0.0256 | 0.0200 | 1.58 |
| Sn a | 0.6063 | 0.5531 | 0.1855 | 0.0137 | 0.0196 | 0.0267 | 0.0200 | 1.58 |
| Sn a | 0.1627 | 0.0958 | 0.2187 | 0.0127 | 0.0240 | 0.0258 | 0.0208 | 1.64 |
| Sn a | 0.7542 | 0.9795 | 0.1384 | 0.0174 | 0.0248 | 0.0266 | 0.0229 | 1.81 |

| T (K) | Mean U of F | Mean U of Mg | Mean U of K | Mean U of Zn | Mean U of Sn |
| --- | --- | --- | --- | --- | --- |
| 0 | 0.0049 | 0.0025 | 0.0037 | 0.0017 | 0.0020 |
| 100 | 0.0085 | 0.0037 | 0.0067 | 0.0032 | 0.0064 |
| 200 | 0.0144 | 0.0057 | 0.0119 | 0.0057 | 0.0124 |
| 300 | 0.0208 | 0.0080 | 0.0175 | 0.0083 | 0.0185 |
| 400 | 0.0273 | 0.0104 | 0.0231 | 0.0109 | 0.0246 |
| 600 | 0.0406 | 0.0152 | 0.0344 | 0.0162 | 0.0368 |
| 900 | 0.0606 | 0.0226 | 0.0515 | 0.0243 | 0.0552 |

#### The strongest X-ray line, worked through

For 0 2 −3, d = 3.0117 Å, so 2θ = 29.64° and sin θ/λ = 0.1660 per Å. Each element's sum is over its atoms in the calculated cell of 60, and holds their phases and thermal factors.

| Element | f (electrons) | Sum, real part | Imaginary part |
| --- | --- | --- | --- |
| F | 7.29 | 8.245 | 1.161 |
| Mg | 9.22 | −3.161 | −1.931 |
| K | 14.76 | −9.056 | −4.625 |
| Zn | 25.52 | −2.561 | −1.272 |
| Sn | 42.33 | −4.201 | −1.949 |

Adding f times each sum gives |F| = 395.8 electrons. The line's strength is |F|² times the number of equivalent reflections, 2, times the Lorentz and polarisation factor (1 + cos²2θ)/(sin²θ·cos θ) = 27.8. Neutrons have the same form without the factor 1 + cos²2θ.

#### Lines

From 2θ = 3.1° to 70°, 390 distinct reflections reach 1% of the strongest for X-rays or for neutrons. These are the 150 strongest. Reflections that overlap are listed apart.

| h k l | d (Å) | 2θ (°) | Equivalents | X-ray F (electrons) | X-ray strength (strongest = 100) | Neutron F (fm) | Neutron strength (strongest = 100) |
| --- | --- | --- | --- | --- | --- | --- | --- |
| 0 0 1 | 14.4740 | 6.10 | 2 | 34.1 | 18.8 | 43.8 | 100.0 |
| 1 0 0 | 7.7860 | 11.36 | 2 | 46.0 | 9.8 | 17.1 | 4.5 |
| 1 0 1 | 7.7670 | 11.38 | 2 | 55.4 | 14.1 | 8.2 | 1.0 |
| 1 0 −1 | 6.2063 | 14.26 | 2 | 42.5 | 5.3 | 19.4 | 3.7 |
| 1 0 2 | 6.1775 | 14.33 | 2 | 81.6 | 19.2 | 4.9 | 0.2 |
| 1 1 1 | 5.6930 | 15.55 | 2 | 81.9 | 16.4 | 18.6 | 2.8 |
| 1 −1 0 | 5.6329 | 15.72 | 2 | 56.3 | 7.6 | 38.7 | 11.9 |
| 1 1 0 | 5.6025 | 15.81 | 2 | 109.5 | 28.4 | 6.1 | 0.3 |
| 1 −1 1 | 5.5314 | 16.01 | 2 | 139.6 | 44.9 | 28.6 | 6.3 |
| 0 1 −2 | 5.2372 | 16.92 | 2 | 58.0 | 6.9 | 14.6 | 1.5 |
| 1 1 2 | 5.0382 | 17.59 | 2 | 44.1 | 3.7 | 15.3 | 1.5 |
| −1 1 1 | 5.0065 | 17.70 | 2 | 156.9 | 46.1 | 32.7 | 6.7 |
| 0 0 3 | 4.8247 | 18.37 | 2 | 161.9 | 45.5 | 61.6 | 22.2 |
| 1 −1 2 | 4.8003 | 18.47 | 2 | 30.1 | 1.6 | 27.0 | 4.2 |
| 1 0 3 | 4.6943 | 18.89 | 2 | 97.2 | 15.5 | 7.7 | 0.3 |
| 0 1 3 | 4.2681 | 20.80 | 2 | 72.1 | 7.0 | 14.3 | 0.9 |
| 1 1 3 | 4.1709 | 21.29 | 2 | 71.1 | 6.5 | 5.5 | 0.1 |
| −1 1 2 | 4.1587 | 21.35 | 2 | 176.8 | 39.8 | 18.4 | 1.5 |
| 0 2 0 | 4.0566 | 21.89 | 2 | 137.7 | 22.9 | 61.9 | 16.0 |
| 2 0 1 | 4.0366 | 22.00 | 2 | 139.9 | 23.4 | 66.1 | 18.0 |
| 0 1 −3 | 4.0353 | 22.01 | 2 | 80.4 | 7.7 | 14.2 | 0.8 |
| 1 1 −2 | 3.9997 | 22.21 | 2 | 121.6 | 17.4 | 7.9 | 0.3 |
| 0 2 1 | 3.9725 | 22.36 | 2 | 44.4 | 2.3 | 51.4 | 10.6 |
| 1 −1 3 | 3.9634 | 22.41 | 2 | 92.5 | 9.8 | 20.2 | 1.6 |
| 2 0 2 | 3.8835 | 22.88 | 2 | 40.3 | 1.8 | 36.2 | 5.0 |
| 1 0 4 | 3.6736 | 24.21 | 2 | 68.8 | 4.6 | 12.2 | 0.5 |
| 1 2 1 | 3.6390 | 24.44 | 2 | 98.6 | 9.3 | 19.3 | 1.3 |
| 0 2 2 | 3.6390 | 24.44 | 2 | 122.6 | 14.4 | 12.7 | 0.5 |
| 2 1 1 | 3.6317 | 24.49 | 2 | 86.3 | 7.1 | 14.5 | 0.7 |
| 0 0 4 | 3.6185 | 24.58 | 2 | 54.9 | 2.9 | 42.0 | 5.9 |
| 2 −1 1 | 3.5966 | 24.73 | 2 | 85.5 | 6.8 | 1.1 | 0.0 |
| 1 2 0 | 3.5896 | 24.78 | 2 | 96.3 | 8.6 | 17.2 | 1.0 |
| 1 −2 1 | 3.5539 | 25.04 | 2 | 64.4 | 3.8 | 11.5 | 0.4 |
| 2 0 −1 | 3.5324 | 25.19 | 2 | 113.3 | 11.6 | 7.5 | 0.2 |
| 2 0 3 | 3.5182 | 25.29 | 2 | 135.4 | 16.4 | 23.3 | 1.7 |
| 2 −1 0 | 3.5173 | 25.30 | 2 | 99.5 | 8.8 | 10.1 | 0.3 |
| 2 1 0 | 3.5025 | 25.41 | 2 | 122.3 | 13.2 | 21.8 | 1.5 |
| 1 2 2 | 3.4717 | 25.64 | 2 | 115.6 | 11.6 | 17.6 | 1.0 |
| 2 −1 2 | 3.4642 | 25.70 | 2 | 81.1 | 5.7 | 6.9 | 0.1 |
| 0 2 −2 | 3.4461 | 25.83 | 2 | 108.6 | 10.1 | 9.2 | 0.3 |
| −1 2 1 | 3.4459 | 25.83 | 2 | 72.0 | 4.4 | 1.5 | 0.0 |
| −1 1 3 | 3.4240 | 26.00 | 2 | 78.8 | 5.2 | 4.6 | 0.1 |
| 0 1 4 | 3.3860 | 26.30 | 2 | 122.8 | 12.4 | 17.3 | 0.9 |
| 1 2 −1 | 3.3474 | 26.61 | 2 | 73.9 | 4.4 | 11.8 | 0.4 |
| 2 1 3 | 3.2780 | 27.18 | 2 | 83.0 | 5.3 | 13.4 | 0.5 |
| 1 −1 4 | 3.2710 | 27.24 | 2 | 97.5 | 7.3 | 11.4 | 0.4 |
| −2 1 1 | 3.2633 | 27.31 | 2 | 68.5 | 3.6 | 18.0 | 0.9 |
| 2 1 −1 | 3.2147 | 27.73 | 2 | 98.1 | 7.1 | 24.4 | 1.6 |
| 0 2 3 | 3.2073 | 27.79 | 2 | 238.5 | 41.6 | 30.7 | 2.5 |
| 2 −1 3 | 3.1799 | 28.04 | 2 | 84.0 | 5.1 | 12.5 | 0.4 |
| 1 2 3 | 3.1627 | 28.19 | 2 | 90.9 | 5.9 | 15.5 | 0.6 |
| −1 2 2 | 3.1457 | 28.35 | 2 | 110.7 | 8.6 | 7.6 | 0.1 |
| 2 0 −2 | 3.1032 | 28.75 | 2 | 296.9 | 60.0 | 42.8 | 4.5 |
| 2 0 4 | 3.0887 | 28.88 | 2 | 324.6 | 71.0 | 32.2 | 2.5 |
| 0 2 −3 | 3.0117 | 29.64 | 2 | 395.8 | 100.0 | 59.8 | 8.3 |
| 1 0 −4 | 2.9929 | 29.83 | 2 | 99.4 | 6.2 | 18.2 | 0.8 |
| 1 0 5 | 2.9832 | 29.93 | 2 | 99.3 | 6.2 | 18.4 | 0.8 |
| 2 1 4 | 2.9360 | 30.42 | 2 | 89.0 | 4.8 | 8.7 | 0.2 |
| 0 0 5 | 2.8948 | 30.86 | 2 | 168.9 | 16.7 | 39.4 | 3.3 |
| 2 2 1 | 2.8789 | 31.04 | 2 | 362.8 | 76.1 | 47.4 | 4.8 |
| 1 1 5 | 2.8595 | 31.26 | 2 | 130.5 | 9.7 | 15.1 | 0.5 |
| 2 −2 1 | 2.8441 | 31.43 | 2 | 322.6 | 58.6 | 45.5 | 4.3 |
| 2 −2 0 | 2.8165 | 31.75 | 2 | 101.8 | 5.7 | 28.5 | 1.7 |
| 0 2 4 | 2.7902 | 32.05 | 2 | 168.5 | 15.3 | 22.9 | 1.1 |
| 0 1 5 | 2.7832 | 32.13 | 2 | 100.3 | 5.4 | 10.1 | 0.2 |
| 1 1 −4 | 2.7592 | 32.42 | 2 | 128.2 | 8.7 | 15.5 | 0.5 |
| 2 0 −3 | 2.7008 | 33.14 | 2 | 137.7 | 9.5 | 10.4 | 0.2 |
| 0 3 2 | 2.5880 | 34.63 | 2 | 103.6 | 4.9 | 20.6 | 0.7 |
| 1 −3 0 | 2.5590 | 35.04 | 2 | 91.3 | 3.7 | 10.6 | 0.2 |
| 3 1 2 | 2.5571 | 35.06 | 2 | 98.4 | 4.3 | 11.1 | 0.2 |
| 3 −1 1 | 2.5407 | 35.30 | 2 | 109.4 | 5.2 | 16.7 | 0.5 |
| 1 −3 1 | 2.5315 | 35.43 | 2 | 126.8 | 7.0 | 13.0 | 0.3 |
| 3 −1 2 | 2.5298 | 35.45 | 2 | 116.4 | 5.9 | 12.0 | 0.2 |
| 1 3 2 | 2.5243 | 35.53 | 2 | 120.6 | 6.3 | 20.7 | 0.7 |
| −1 3 1 | 2.5085 | 35.77 | 2 | 114.7 | 5.6 | 14.7 | 0.4 |
| 1 0 −5 | 2.5056 | 35.81 | 2 | 104.1 | 4.6 | 11.9 | 0.2 |
| −2 2 2 | 2.5033 | 35.84 | 2 | 73.7 | 2.3 | 47.1 | 3.6 |
| 1 2 5 | 2.4798 | 36.19 | 2 | 122.3 | 6.2 | 13.0 | 0.3 |
| 3 −1 0 | 2.4758 | 36.25 | 2 | 101.9 | 4.3 | 31.8 | 1.6 |
| 1 1 6 | 2.4323 | 36.93 | 2 | 125.1 | 6.2 | 22.8 | 0.8 |
| 2 2 −2 | 2.4279 | 37.00 | 2 | 93.5 | 3.5 | 133.5 | 27.5 |
| 0 0 6 | 2.4123 | 37.24 | 2 | 175.6 | 12.0 | 37.6 | 2.2 |
| 1 3 3 | 2.4053 | 37.36 | 2 | 155.1 | 9.3 | 36.9 | 2.1 |
| 2 −2 4 | 2.4002 | 37.44 | 2 | 113.3 | 4.9 | 130.9 | 25.9 |
| 1 1 −5 | 2.3565 | 38.16 | 2 | 160.6 | 9.5 | 46.8 | 3.2 |
| −3 1 1 | 2.3511 | 38.25 | 2 | 156.0 | 8.9 | 46.4 | 3.1 |
| 1 −1 6 | 2.3458 | 38.34 | 2 | 128.9 | 6.1 | 45.1 | 3.0 |
| 3 1 −1 | 2.3306 | 38.60 | 2 | 107.0 | 4.1 | 2.9 | 0.0 |
| 2 2 5 | 2.3003 | 39.13 | 2 | 212.1 | 15.7 | 172.8 | 41.7 |
| −2 2 3 | 2.2902 | 39.31 | 2 | 180.2 | 11.2 | 157.7 | 34.4 |
| 3 0 −2 | 2.2605 | 39.85 | 2 | 106.3 | 3.8 | 24.4 | 0.8 |
| 2 −1 6 | 2.2201 | 40.60 | 2 | 111.7 | 4.0 | 27.1 | 1.0 |
| 2 2 −3 | 2.2083 | 40.83 | 2 | 197.7 | 12.4 | 102.5 | 13.6 |
| 1 2 6 | 2.1913 | 41.16 | 2 | 158.5 | 7.8 | 41.6 | 2.2 |
| 2 −2 5 | 2.1856 | 41.27 | 2 | 160.0 | 7.9 | 97.5 | 12.1 |
| 2 2 6 | 2.0854 | 43.35 | 2 | 113.7 | 3.6 | 39.4 | 1.8 |
| −2 2 4 | 2.0793 | 43.49 | 2 | 117.2 | 3.8 | 31.9 | 1.2 |
| 0 0 7 | 2.0677 | 43.74 | 2 | 377.6 | 38.7 | 234.0 | 62.7 |
| −1 3 4 | 2.0636 | 43.84 | 2 | 137.0 | 5.1 | 21.5 | 0.5 |
| 0 4 0 | 2.0283 | 44.64 | 2 | 403.7 | 42.3 | 197.2 | 43.0 |
| 0 4 1 | 2.0265 | 44.68 | 2 | 292.9 | 22.2 | 184.7 | 37.7 |
| 4 0 2 | 2.0183 | 44.87 | 2 | 475.2 | 57.9 | 249.8 | 68.3 |
| 0 2 −6 | 2.0177 | 44.89 | 2 | 167.2 | 7.2 | 65.4 | 4.7 |
| 4 0 1 | 2.0003 | 45.30 | 2 | 166.3 | 6.9 | 88.6 | 8.5 |
| 2 2 −4 | 1.9998 | 45.31 | 2 | 137.3 | 4.7 | 40.8 | 1.8 |
| 4 0 3 | 1.9977 | 45.36 | 2 | 100.2 | 2.5 | 73.6 | 5.8 |
| 2 −2 6 | 1.9817 | 45.75 | 2 | 170.2 | 7.1 | 50.1 | 2.7 |
| 2 −1 7 | 1.9740 | 45.94 | 2 | 132.6 | 4.3 | 44.0 | 2.0 |
| 2 3 5 | 1.9617 | 46.24 | 2 | 143.2 | 4.9 | 40.6 | 1.7 |
| −2 3 3 | 1.9499 | 46.54 | 2 | 123.8 | 3.6 | 28.1 | 0.8 |
| 4 1 3 | 1.9492 | 46.56 | 2 | 143.8 | 4.9 | 41.4 | 1.8 |
| 4 1 4 | 1.9009 | 47.81 | 2 | 131.0 | 3.8 | 29.5 | 0.9 |
| −1 3 5 | 1.8925 | 48.04 | 2 | 141.3 | 4.4 | 44.7 | 1.9 |
| 0 2 7 | 1.8917 | 48.06 | 2 | 111.1 | 2.7 | 60.5 | 3.6 |
| 3 −3 0 | 1.8776 | 48.44 | 2 | 128.0 | 3.5 | 33.7 | 1.1 |
| 1 0 8 | 1.8750 | 48.51 | 2 | 132.8 | 3.8 | 21.7 | 0.4 |
| 3 2 6 | 1.8745 | 48.53 | 2 | 133.1 | 3.8 | 27.5 | 0.7 |
| 0 4 −3 | 1.8286 | 49.83 | 2 | 118.5 | 2.8 | 63.7 | 3.7 |
| 3 1 −4 | 1.8221 | 50.02 | 2 | 137.3 | 3.8 | 33.1 | 1.0 |
| 0 4 4 | 1.8195 | 50.09 | 2 | 122.6 | 3.0 | 70.4 | 4.5 |
| −2 1 6 | 1.8183 | 50.13 | 2 | 134.1 | 3.6 | 37.7 | 1.3 |
| 2 1 8 | 1.8159 | 50.20 | 2 | 141.1 | 4.0 | 35.7 | 1.2 |
| 4 2 2 | 1.8158 | 50.20 | 2 | 102.2 | 2.1 | 68.7 | 4.3 |
| 2 2 −5 | 1.8120 | 50.31 | 2 | 187.0 | 6.9 | 42.8 | 1.7 |
| 0 0 8 | 1.8092 | 50.40 | 2 | 135.7 | 3.6 | 98.8 | 8.8 |
| 3 3 −1 | 1.7994 | 50.69 | 2 | 140.1 | 3.8 | 40.9 | 1.5 |
| 4 −1 5 | 1.7979 | 50.74 | 2 | 142.3 | 3.9 | 36.9 | 1.2 |
| 2 −2 7 | 1.7976 | 50.75 | 2 | 236.9 | 10.9 | 59.9 | 3.2 |
| 4 2 5 | 1.7132 | 53.44 | 2 | 191.3 | 6.3 | 41.2 | 1.4 |
| −2 2 6 | 1.7120 | 53.48 | 2 | 204.2 | 7.2 | 45.1 | 1.7 |
| −4 2 1 | 1.7033 | 53.78 | 2 | 145.1 | 3.6 | 30.7 | 0.8 |
| 0 3 7 | 1.6956 | 54.04 | 2 | 172.9 | 5.0 | 49.6 | 2.0 |
| 4 2 −1 | 1.6860 | 54.37 | 2 | 211.1 | 7.4 | 40.7 | 1.3 |
| 2 4 −2 | 1.6737 | 54.81 | 2 | 277.7 | 12.6 | 55.4 | 2.4 |
| 4 −2 5 | 1.6674 | 55.03 | 2 | 231.8 | 8.7 | 51.5 | 2.1 |
| 2 −4 4 | 1.6577 | 55.38 | 2 | 245.3 | 9.6 | 39.2 | 1.2 |
| −2 4 3 | 1.6535 | 55.53 | 2 | 196.6 | 6.1 | 36.0 | 1.0 |
| −4 2 2 | 1.6317 | 56.34 | 2 | 193.2 | 5.7 | 38.4 | 1.1 |
| 0 4 −6 | 1.5059 | 61.53 | 2 | 311.3 | 12.2 | 148.5 | 14.5 |
| 0 4 7 | 1.4965 | 61.96 | 2 | 218.3 | 5.9 | 127.4 | 10.5 |
| 4 0 −5 | 1.4477 | 64.29 | 2 | 320.6 | 11.7 | 206.5 | 26.2 |
| 4 0 9 | 1.4409 | 64.63 | 2 | 223.4 | 5.6 | 188.3 | 21.7 |
| 4 4 2 | 1.4395 | 64.71 | 2 | 284.0 | 9.1 | 174.5 | 18.6 |
| 4 4 3 | 1.4383 | 64.76 | 2 | 197.6 | 4.4 | 165.8 | 16.7 |
| 4 −4 2 | 1.4221 | 65.60 | 2 | 268.6 | 7.9 | 167.0 | 16.7 |
| 4 −4 1 | 1.4219 | 65.60 | 2 | 256.9 | 7.2 | 183.6 | 20.2 |
| 0 4 −7 | 1.4039 | 66.55 | 2 | 196.4 | 4.1 | 179.4 | 18.9 |
| 0 4 8 | 1.3951 | 67.03 | 2 | 190.9 | 3.8 | 180.9 | 19.0 |
| 4 0 −6 | 1.3504 | 69.56 | 2 | 102.3 | 1.0 | 104.7 | 6.1 |
| 4 0 10 | 1.3440 | 69.94 | 2 | 153.1 | 2.2 | 112.4 | 6.9 |

### Ordering F1-2

DFT's static cell, in P1, has a = 8.006, b = 8.061 and c = 14.853 Å, with α = 86.3°, β = 74.5° and γ = 89.1°. The thermal strain comes from the learned potential's phonons in twelve strained cells. To first order it is the elastic compliance times Σ E·γ/V, where E is a mode's energy with its zero-point part, γ its Grüneisen tensor and V the volume. At 300 K that gives 0.64%, 0.79% and 1.36% along a, b and c. The cell then has a = 8.057, b = 8.124 and c = 15.055 Å, with α = 86.4°, β = 74.6° and γ = 89.3°, which is 2.9% larger in volume. The fractional coordinates are left as DFT's.

#### Thermal motion

An atom of mass m has U = Σ E·e·e*/(m·ω²), averaged over the mesh's wave vectors and summed over the branches, where E is a mode's energy with its zero-point part and e the atom's part of its eigenvector. These come from the learned potential's harmonic phonons, on a mesh of 8×8×4. A finite mesh misses a little of the longest waves' motion. At 300 K the distinct sites have the following, in Å², with B = 8π²U for the mean.

| Element and Wyckoff letter | x | y | z | Least U | Middle | Greatest | Mean U | B |
| --- | --- | --- | --- | --- | --- | --- | --- | --- |
| F a | 0.7488 | 0.0054 | 0.9438 | 0.0131 | 0.0174 | 0.0328 | 0.0211 | 1.66 |
| F a | 0.9035 | 0.5370 | 0.6616 | 0.0096 | 0.0154 | 0.0160 | 0.0137 | 1.08 |
| F a | 0.2028 | 0.2332 | 0.0796 | 0.0146 | 0.0220 | 0.0362 | 0.0243 | 1.92 |
| F a | 0.3930 | 0.0268 | 0.6831 | 0.0136 | 0.0159 | 0.0178 | 0.0158 | 1.24 |
| F a | 0.3415 | 0.7633 | 0.8147 | 0.0081 | 0.0257 | 0.0348 | 0.0229 | 1.81 |
| F a | 0.8378 | 0.2698 | 0.8011 | 0.0073 | 0.0195 | 0.0218 | 0.0162 | 1.28 |
| F a | 0.8323 | 0.7736 | 0.8054 | 0.0081 | 0.0172 | 0.0178 | 0.0144 | 1.13 |
| F a | 0.3509 | 0.2892 | 0.7828 | 0.0072 | 0.0217 | 0.0324 | 0.0205 | 1.62 |
| F a | 0.0797 | 0.0090 | 0.8005 | 0.0075 | 0.0232 | 0.0277 | 0.0195 | 1.54 |
| F a | 0.6018 | 0.0254 | 0.7928 | 0.0070 | 0.0244 | 0.0344 | 0.0219 | 1.73 |
| F a | 0.1004 | 0.5322 | 0.7944 | 0.0073 | 0.0207 | 0.0272 | 0.0184 | 1.45 |
| F a | 0.5814 | 0.5176 | 0.8155 | 0.0083 | 0.0192 | 0.0226 | 0.0167 | 1.32 |
| F a | 0.5410 | 0.5611 | 0.3930 | 0.0109 | 0.0188 | 0.0200 | 0.0166 | 1.31 |
| F a | 0.8063 | 0.4942 | 0.9422 | 0.0115 | 0.0159 | 0.0388 | 0.0220 | 1.74 |
| F a | 0.7721 | 0.7861 | 0.2339 | 0.0162 | 0.0367 | 0.0719 | 0.0416 | 3.28 |
| F a | 0.9626 | 0.4995 | 0.0871 | 0.0161 | 0.0235 | 0.0512 | 0.0303 | 2.39 |
| F a | 0.2443 | 0.4829 | 0.9375 | 0.0107 | 0.0290 | 0.0515 | 0.0304 | 2.40 |
| F a | 0.0500 | 0.0550 | 0.3824 | 0.0149 | 0.0230 | 0.0268 | 0.0216 | 1.70 |
| F a | 0.7025 | 0.7486 | 0.0800 | 0.0145 | 0.0150 | 0.0309 | 0.0201 | 1.59 |
| F a | 0.1662 | 0.3215 | 0.2578 | 0.0167 | 0.0207 | 0.1058 | 0.0477 | 3.77 |
| F a | 0.8983 | 0.1253 | 0.2304 | 0.0187 | 0.0233 | 0.0655 | 0.0358 | 2.83 |
| F a | 0.4600 | 0.5110 | 0.0907 | 0.0173 | 0.0232 | 0.0477 | 0.0294 | 2.32 |
| F a | 0.0024 | 0.9287 | 0.0828 | 0.0180 | 0.0247 | 0.0741 | 0.0389 | 3.07 |
| F a | 0.4164 | 0.7244 | 0.2287 | 0.0159 | 0.0280 | 0.0433 | 0.0291 | 2.29 |
| F a | 0.9094 | 0.0410 | 0.6669 | 0.0099 | 0.0158 | 0.0168 | 0.0142 | 1.12 |
| F a | 0.5398 | 0.0789 | 0.3902 | 0.0146 | 0.0202 | 0.0222 | 0.0190 | 1.50 |
| F a | 0.4205 | 0.5573 | 0.6647 | 0.0089 | 0.0174 | 0.0188 | 0.0150 | 1.18 |
| F a | 0.0444 | 0.5903 | 0.3855 | 0.0107 | 0.0211 | 0.0256 | 0.0191 | 1.51 |
| F a | 0.9808 | 0.3099 | 0.5198 | 0.0074 | 0.0144 | 0.0202 | 0.0140 | 1.10 |
| F a | 0.4755 | 0.8051 | 0.5300 | 0.0075 | 0.0143 | 0.0172 | 0.0130 | 1.03 |
| F a | 0.4707 | 0.3075 | 0.5389 | 0.0074 | 0.0139 | 0.0197 | 0.0137 | 1.08 |
| F a | 0.9750 | 0.8032 | 0.5300 | 0.0073 | 0.0149 | 0.0183 | 0.0135 | 1.07 |
| F a | 0.7283 | 0.5549 | 0.5256 | 0.0069 | 0.0149 | 0.0188 | 0.0135 | 1.07 |
| F a | 0.2251 | 0.5553 | 0.5301 | 0.0071 | 0.0135 | 0.0173 | 0.0127 | 1.00 |
| F a | 0.7239 | 0.0582 | 0.5311 | 0.0070 | 0.0155 | 0.0227 | 0.0151 | 1.19 |
| F a | 0.2247 | 0.0572 | 0.5315 | 0.0069 | 0.0163 | 0.0217 | 0.0150 | 1.18 |
| Mg a | 0.4783 | 0.5557 | 0.5283 | 0.0071 | 0.0074 | 0.0092 | 0.0079 | 0.62 |
| Mg a | 0.8348 | 0.0258 | 0.8077 | 0.0071 | 0.0077 | 0.0109 | 0.0086 | 0.68 |
| Mg a | 0.3431 | 0.5255 | 0.7995 | 0.0071 | 0.0078 | 0.0095 | 0.0082 | 0.64 |
| Mg a | 0.9784 | 0.5584 | 0.5215 | 0.0070 | 0.0072 | 0.0098 | 0.0080 | 0.63 |
| K a | 0.5452 | 0.2828 | 0.9653 | 0.0158 | 0.0226 | 0.0258 | 0.0214 | 1.69 |
| K a | 0.9979 | 0.7532 | 0.9434 | 0.0151 | 0.0154 | 0.0249 | 0.0185 | 1.46 |
| K a | 0.5444 | 0.7357 | 0.9488 | 0.0156 | 0.0180 | 0.0218 | 0.0185 | 1.46 |
| K a | 0.1547 | 0.7899 | 0.6641 | 0.0119 | 0.0138 | 0.0146 | 0.0134 | 1.06 |
| K a | 0.1298 | 0.6180 | 0.1950 | 0.0205 | 0.0260 | 0.0379 | 0.0281 | 2.22 |
| K a | 0.3007 | 0.3260 | 0.3976 | 0.0141 | 0.0177 | 0.0192 | 0.0170 | 1.34 |
| K a | 0.7827 | 0.8255 | 0.3991 | 0.0133 | 0.0162 | 0.0191 | 0.0162 | 1.28 |
| K a | 0.3042 | 0.8176 | 0.3954 | 0.0135 | 0.0167 | 0.0193 | 0.0165 | 1.30 |
| K a | 0.6624 | 0.7904 | 0.6654 | 0.0125 | 0.0135 | 0.0156 | 0.0139 | 1.09 |
| K a | 0.1496 | 0.2895 | 0.6643 | 0.0128 | 0.0138 | 0.0156 | 0.0141 | 1.11 |
| K a | 0.6680 | 0.2929 | 0.6622 | 0.0122 | 0.0141 | 0.0147 | 0.0137 | 1.08 |
| K a | 0.7963 | 0.3193 | 0.3844 | 0.0182 | 0.0203 | 0.0268 | 0.0218 | 1.72 |
| Zn a | 0.8446 | 0.5185 | 0.8025 | 0.0070 | 0.0076 | 0.0098 | 0.0081 | 0.64 |
| Zn a | 0.9779 | 0.0552 | 0.5253 | 0.0064 | 0.0070 | 0.0095 | 0.0076 | 0.60 |
| Zn a | 0.4752 | 0.0580 | 0.5288 | 0.0061 | 0.0070 | 0.0149 | 0.0094 | 0.74 |
| Sn a | 0.3231 | 0.0339 | 0.8349 | 0.0071 | 0.0085 | 0.0111 | 0.0089 | 0.70 |
| Sn a | 0.0287 | 0.3214 | 0.9925 | 0.0158 | 0.0202 | 0.0288 | 0.0216 | 1.71 |
| Sn a | 0.6080 | 0.5535 | 0.1843 | 0.0142 | 0.0198 | 0.0290 | 0.0210 | 1.66 |
| Sn a | 0.1616 | 0.0908 | 0.2130 | 0.0131 | 0.0251 | 0.0299 | 0.0227 | 1.79 |
| Sn a | 0.7475 | 0.9829 | 0.1406 | 0.0182 | 0.0259 | 0.0283 | 0.0241 | 1.91 |

| T (K) | Mean U of F | Mean U of Mg | Mean U of K | Mean U of Zn | Mean U of Sn |
| --- | --- | --- | --- | --- | --- |
| 0 | 0.0050 | 0.0025 | 0.0037 | 0.0017 | 0.0021 |
| 100 | 0.0086 | 0.0038 | 0.0068 | 0.0033 | 0.0068 |
| 200 | 0.0147 | 0.0058 | 0.0121 | 0.0057 | 0.0132 |
| 300 | 0.0213 | 0.0082 | 0.0178 | 0.0084 | 0.0197 |
| 400 | 0.0280 | 0.0106 | 0.0235 | 0.0110 | 0.0262 |
| 600 | 0.0415 | 0.0155 | 0.0350 | 0.0164 | 0.0392 |
| 900 | 0.0620 | 0.0231 | 0.0523 | 0.0246 | 0.0587 |

#### The strongest X-ray line, worked through

For 0 2 −3, d = 3.0156 Å, so 2θ = 29.60° and sin θ/λ = 0.1658 per Å. Each element's sum is over its atoms in the calculated cell of 60, and holds their phases and thermal factors.

| Element | f (electrons) | Sum, real part | Imaginary part |
| --- | --- | --- | --- |
| F | 7.30 | 8.366 | 0.623 |
| Mg | 9.23 | −3.141 | −1.993 |
| K | 14.77 | −9.111 | −4.293 |
| Zn | 25.53 | −2.592 | −1.107 |
| Sn | 42.34 | −4.129 | −2.033 |

Adding f times each sum gives |F| = 393.3 electrons. The line's strength is |F|² times the number of equivalent reflections, 2, times the Lorentz and polarisation factor (1 + cos²2θ)/(sin²θ·cos θ) = 27.8. Neutrons have the same form without the factor 1 + cos²2θ.

#### Lines

From 2θ = 3.1° to 70°, 400 distinct reflections reach 1% of the strongest for X-rays or for neutrons. These are the 150 strongest. Reflections that overlap are listed apart.

| h k l | d (Å) | 2θ (°) | Equivalents | X-ray F (electrons) | X-ray strength (strongest = 100) | Neutron F (fm) | Neutron strength (strongest = 100) |
| --- | --- | --- | --- | --- | --- | --- | --- |
| 0 0 1 | 14.4866 | 6.10 | 2 | 35.9 | 21.1 | 43.7 | 100.0 |
| 0 1 0 | 8.1085 | 10.90 | 2 | 49.2 | 12.3 | 11.0 | 2.0 |
| 1 0 0 | 7.7672 | 11.38 | 2 | 44.1 | 9.0 | 16.6 | 4.2 |
| 1 0 1 | 7.7568 | 11.40 | 2 | 55.4 | 14.2 | 8.3 | 1.0 |
| 0 1 1 | 7.2673 | 12.17 | 2 | 32.7 | 4.4 | 6.2 | 0.5 |
| 0 0 2 | 7.2433 | 12.21 | 2 | 32.5 | 4.3 | 5.8 | 0.4 |
| 0 1 −1 | 6.8982 | 12.82 | 2 | 49.5 | 9.0 | 14.0 | 2.3 |
| 1 0 −1 | 6.1945 | 14.29 | 2 | 38.2 | 4.3 | 18.7 | 3.4 |
| 1 0 2 | 6.1787 | 14.32 | 2 | 80.4 | 18.9 | 5.4 | 0.3 |
| 1 1 1 | 5.6866 | 15.57 | 2 | 84.4 | 17.6 | 17.8 | 2.6 |
| 1 −1 0 | 5.6210 | 15.75 | 2 | 85.0 | 17.4 | 38.2 | 11.6 |
| 1 1 0 | 5.5972 | 15.82 | 2 | 96.7 | 22.3 | 6.7 | 0.4 |
| 0 1 2 | 5.5737 | 15.89 | 2 | 50.6 | 6.0 | 8.7 | 0.6 |
| 1 −1 1 | 5.5270 | 16.02 | 2 | 117.9 | 32.3 | 29.2 | 6.5 |
| −1 1 1 | 4.9940 | 17.75 | 2 | 139.7 | 36.8 | 33.6 | 7.1 |
| 0 0 3 | 4.8289 | 18.36 | 2 | 166.1 | 48.5 | 62.2 | 22.8 |
| 1 −1 2 | 4.8029 | 18.46 | 2 | 26.4 | 1.2 | 27.0 | 4.2 |
| 1 0 3 | 4.6985 | 18.87 | 2 | 95.4 | 15.1 | 7.6 | 0.3 |
| 0 1 3 | 4.2650 | 20.81 | 2 | 82.3 | 9.2 | 13.9 | 0.9 |
| 1 1 3 | 4.1695 | 21.29 | 2 | 57.4 | 4.3 | 5.7 | 0.1 |
| −1 1 2 | 4.1497 | 21.40 | 2 | 173.0 | 38.3 | 18.7 | 1.5 |
| 0 2 0 | 4.0542 | 21.91 | 2 | 142.6 | 24.8 | 63.3 | 16.7 |
| 0 1 −3 | 4.0417 | 21.97 | 2 | 108.0 | 14.1 | 13.6 | 0.8 |
| 2 0 1 | 4.0283 | 22.05 | 2 | 141.6 | 24.1 | 65.3 | 17.6 |
| 1 1 −2 | 3.9999 | 22.21 | 2 | 97.4 | 11.3 | 7.3 | 0.2 |
| 1 −1 3 | 3.9685 | 22.38 | 2 | 93.3 | 10.1 | 19.2 | 1.5 |
| 0 2 1 | 3.9677 | 22.39 | 2 | 38.3 | 1.7 | 49.4 | 9.8 |
| 2 0 2 | 3.8784 | 22.91 | 2 | 35.9 | 1.4 | 36.8 | 5.2 |
| 1 0 4 | 3.6777 | 24.18 | 2 | 65.9 | 4.3 | 11.7 | 0.5 |
| 1 2 1 | 3.6358 | 24.46 | 2 | 92.0 | 8.2 | 17.8 | 1.1 |
| 0 2 2 | 3.6337 | 24.48 | 2 | 123.6 | 14.8 | 12.1 | 0.5 |
| 2 1 1 | 3.6258 | 24.53 | 2 | 115.1 | 12.7 | 13.5 | 0.6 |
| 0 0 4 | 3.6217 | 24.56 | 2 | 58.2 | 3.3 | 40.9 | 5.6 |
| 2 −1 1 | 3.5896 | 24.78 | 2 | 93.6 | 8.3 | 1.7 | 0.0 |
| 1 2 0 | 3.5878 | 24.80 | 2 | 90.3 | 7.7 | 16.4 | 0.9 |
| 2 0 −1 | 3.5244 | 25.25 | 2 | 116.9 | 12.4 | 6.8 | 0.1 |
| 2 0 3 | 3.5166 | 25.31 | 2 | 135.3 | 16.5 | 23.2 | 1.7 |
| 2 −1 0 | 3.5084 | 25.37 | 2 | 84.6 | 6.4 | 10.6 | 0.4 |
| 2 1 0 | 3.4968 | 25.45 | 2 | 87.3 | 6.8 | 21.5 | 1.4 |
| 1 2 2 | 3.4681 | 25.67 | 2 | 110.3 | 10.6 | 17.6 | 0.9 |
| 2 −1 2 | 3.4606 | 25.72 | 2 | 102.1 | 9.1 | 7.9 | 0.2 |
| 0 2 −2 | 3.4491 | 25.81 | 2 | 115.2 | 11.5 | 11.1 | 0.4 |
| −1 2 1 | 3.4391 | 25.89 | 2 | 70.5 | 4.3 | 1.8 | 0.0 |
| −1 1 3 | 3.4184 | 26.05 | 2 | 79.7 | 5.4 | 5.1 | 0.1 |
| 0 1 4 | 3.3847 | 26.31 | 2 | 123.2 | 12.6 | 16.7 | 0.8 |
| 1 2 −1 | 3.3473 | 26.61 | 2 | 70.7 | 4.1 | 11.1 | 0.4 |
| 1 −1 4 | 3.2761 | 27.20 | 2 | 85.6 | 5.7 | 11.2 | 0.3 |
| 2 1 3 | 3.2752 | 27.21 | 2 | 71.7 | 4.0 | 12.7 | 0.4 |
| −2 1 1 | 3.2546 | 27.38 | 2 | 88.8 | 6.0 | 16.4 | 0.7 |
| 2 1 −1 | 3.2103 | 27.77 | 2 | 123.2 | 11.3 | 23.3 | 1.4 |
| 0 2 3 | 3.2029 | 27.83 | 2 | 250.0 | 46.1 | 31.0 | 2.5 |
| 1 2 3 | 3.1597 | 28.22 | 2 | 90.2 | 5.8 | 15.8 | 0.6 |
| −1 2 2 | 3.1391 | 28.41 | 2 | 109.9 | 8.5 | 7.4 | 0.1 |
| 2 0 −2 | 3.0972 | 28.80 | 2 | 302.4 | 62.7 | 43.7 | 4.7 |
| 2 0 4 | 3.0893 | 28.88 | 2 | 329.0 | 73.8 | 32.9 | 2.7 |
| 0 2 −3 | 3.0156 | 29.60 | 2 | 393.3 | 100.0 | 60.4 | 8.5 |
| 1 0 −4 | 2.9921 | 29.84 | 2 | 97.1 | 6.0 | 17.6 | 0.7 |
| 1 0 5 | 2.9868 | 29.89 | 2 | 89.9 | 5.1 | 17.6 | 0.7 |
| 2 1 4 | 2.9349 | 30.43 | 2 | 96.9 | 5.7 | 7.4 | 0.1 |
| 0 0 5 | 2.8973 | 30.84 | 2 | 179.7 | 19.1 | 41.5 | 3.7 |
| 2 2 1 | 2.8757 | 31.07 | 2 | 368.5 | 79.1 | 49.0 | 5.1 |
| 2 1 −2 | 2.8653 | 31.19 | 2 | 79.7 | 3.7 | 21.5 | 1.0 |
| 1 1 5 | 2.8602 | 31.25 | 2 | 120.3 | 8.3 | 14.5 | 0.4 |
| 2 −1 4 | 2.8412 | 31.46 | 2 | 84.2 | 4.0 | 11.8 | 0.3 |
| 2 −2 1 | 2.8397 | 31.48 | 2 | 331.7 | 62.3 | 47.2 | 4.6 |
| 2 −2 0 | 2.8105 | 31.81 | 2 | 86.1 | 4.1 | 27.8 | 1.6 |
| 0 2 4 | 2.7869 | 32.09 | 2 | 156.8 | 13.4 | 23.4 | 1.1 |
| 0 1 5 | 2.7828 | 32.14 | 2 | 82.3 | 3.7 | 9.7 | 0.2 |
| 1 1 −4 | 2.7607 | 32.40 | 2 | 103.2 | 5.7 | 14.3 | 0.4 |
| 0 3 0 | 2.7028 | 33.12 | 2 | 92.0 | 4.3 | 9.0 | 0.2 |
| 2 0 −3 | 2.6967 | 33.19 | 2 | 131.9 | 8.8 | 10.0 | 0.2 |
| 0 3 2 | 2.5845 | 34.68 | 2 | 99.9 | 4.6 | 17.9 | 0.6 |
| 1 −3 0 | 2.5561 | 35.08 | 2 | 87.9 | 3.5 | 10.7 | 0.2 |
| 3 −1 1 | 2.5349 | 35.38 | 2 | 104.6 | 4.8 | 17.1 | 0.5 |
| 1 −3 1 | 2.5300 | 35.45 | 2 | 119.0 | 6.2 | 14.9 | 0.4 |
| 3 −1 2 | 2.5254 | 35.52 | 2 | 117.5 | 6.0 | 14.3 | 0.3 |
| 1 3 2 | 2.5218 | 35.57 | 2 | 111.9 | 5.4 | 19.6 | 0.6 |
| 1 0 −5 | 2.5055 | 35.81 | 2 | 110.2 | 5.2 | 14.3 | 0.3 |
| −2 2 2 | 2.4970 | 35.94 | 2 | 68.7 | 2.0 | 50.1 | 4.1 |
| 1 2 5 | 2.4784 | 36.22 | 2 | 118.3 | 5.8 | 12.6 | 0.3 |
| 1 1 6 | 2.4333 | 36.91 | 2 | 133.1 | 7.1 | 23.9 | 0.9 |
| 2 2 −2 | 2.4269 | 37.01 | 2 | 88.6 | 3.1 | 129.8 | 26.1 |
| 0 0 6 | 2.4144 | 37.21 | 2 | 183.8 | 13.3 | 40.6 | 2.5 |
| 1 3 3 | 2.4027 | 37.40 | 2 | 149.8 | 8.7 | 36.5 | 2.0 |
| 2 −2 4 | 2.4015 | 37.42 | 2 | 104.6 | 4.3 | 127.6 | 24.7 |
| −1 3 2 | 2.3883 | 37.63 | 2 | 98.3 | 3.7 | 4.2 | 0.0 |
| 1 1 −5 | 2.3580 | 38.13 | 2 | 143.4 | 7.7 | 43.6 | 2.8 |
| 1 −1 6 | 2.3498 | 38.27 | 2 | 97.2 | 3.5 | 40.0 | 2.3 |
| −3 1 1 | 2.3449 | 38.36 | 2 | 161.4 | 9.6 | 49.0 | 3.5 |
| 3 1 −1 | 2.3265 | 38.67 | 2 | 101.5 | 3.7 | 3.3 | 0.0 |
| 2 2 5 | 2.2990 | 39.15 | 2 | 219.6 | 17.0 | 173.0 | 41.8 |
| −2 2 3 | 2.2847 | 39.41 | 2 | 186.0 | 12.0 | 158.3 | 34.6 |
| 2 2 −3 | 2.2079 | 40.84 | 2 | 205.5 | 13.5 | 106.8 | 14.8 |
| 1 2 6 | 2.1905 | 41.18 | 2 | 163.8 | 8.4 | 41.5 | 2.2 |
| 2 −2 5 | 2.1878 | 41.23 | 2 | 173.6 | 9.4 | 103.7 | 13.7 |
| 2 2 6 | 2.0847 | 43.37 | 2 | 123.0 | 4.2 | 40.1 | 1.9 |
| 2 0 −5 | 2.0733 | 43.62 | 2 | 112.1 | 3.5 | 34.0 | 1.3 |
| 0 0 7 | 2.0695 | 43.70 | 2 | 368.6 | 37.4 | 232.5 | 62.1 |
| 2 0 7 | 2.0686 | 43.73 | 2 | 121.1 | 4.0 | 38.1 | 1.7 |
| −1 3 4 | 2.0598 | 43.92 | 2 | 115.5 | 3.6 | 18.6 | 0.4 |
| 0 4 0 | 2.0271 | 44.67 | 2 | 423.0 | 46.8 | 206.2 | 47.0 |
| 0 4 1 | 2.0246 | 44.73 | 2 | 269.6 | 19.0 | 176.1 | 34.3 |
| 0 2 −6 | 2.0209 | 44.81 | 2 | 174.1 | 7.9 | 65.4 | 4.7 |
| 4 0 2 | 2.0141 | 44.97 | 2 | 482.9 | 60.1 | 250.7 | 68.8 |
| 2 2 −4 | 2.0000 | 45.31 | 2 | 143.7 | 5.2 | 41.5 | 1.9 |
| 4 0 1 | 1.9957 | 45.41 | 2 | 157.3 | 6.2 | 86.0 | 7.9 |
| 4 0 3 | 1.9942 | 45.44 | 2 | 93.3 | 2.2 | 73.3 | 5.8 |
| 2 −2 6 | 1.9843 | 45.69 | 2 | 175.3 | 7.6 | 51.0 | 2.8 |
| 2 −1 7 | 1.9767 | 45.87 | 2 | 147.2 | 5.3 | 41.8 | 1.8 |
| 2 3 5 | 1.9600 | 46.28 | 2 | 137.1 | 4.5 | 37.4 | 1.5 |
| 4 1 3 | 1.9460 | 46.64 | 2 | 157.8 | 5.9 | 37.2 | 1.4 |
| −2 3 3 | 1.9454 | 46.65 | 2 | 136.5 | 4.4 | 27.4 | 0.8 |
| 1 4 3 | 1.9010 | 47.81 | 2 | 125.7 | 3.5 | 25.9 | 0.7 |
| −1 3 5 | 1.8892 | 48.13 | 2 | 165.5 | 6.1 | 46.6 | 2.1 |
| 3 2 6 | 1.8735 | 48.56 | 2 | 126.5 | 3.5 | 25.6 | 0.6 |
| −3 1 4 | 1.8483 | 49.26 | 2 | 143.6 | 4.3 | 31.2 | 0.9 |
| 0 4 −3 | 1.8296 | 49.80 | 2 | 124.4 | 3.2 | 64.7 | 3.8 |
| −3 3 1 | 1.8237 | 49.97 | 2 | 148.0 | 4.4 | 29.9 | 0.8 |
| 2 1 8 | 1.8170 | 50.17 | 2 | 142.9 | 4.1 | 32.9 | 1.0 |
| 0 4 4 | 1.8168 | 50.17 | 2 | 112.8 | 2.6 | 69.3 | 4.4 |
| −2 1 6 | 1.8161 | 50.19 | 2 | 147.2 | 4.4 | 37.5 | 1.3 |
| 4 2 2 | 1.8129 | 50.29 | 2 | 110.9 | 2.5 | 70.1 | 4.4 |
| 2 2 −5 | 1.8125 | 50.30 | 2 | 184.8 | 6.8 | 41.4 | 1.5 |
| 0 0 8 | 1.8108 | 50.35 | 2 | 146.0 | 4.3 | 99.7 | 9.0 |
| 2 −2 7 | 1.8002 | 50.67 | 2 | 235.9 | 11.0 | 59.5 | 3.2 |
| 4 −1 5 | 1.7967 | 50.78 | 2 | 140.5 | 3.9 | 36.0 | 1.2 |
| 4 −2 2 | 1.7948 | 50.83 | 2 | 80.0 | 1.2 | 62.2 | 3.4 |
| 4 2 5 | 1.7114 | 53.50 | 2 | 200.4 | 7.0 | 42.0 | 1.4 |
| −2 2 6 | 1.7092 | 53.57 | 2 | 197.9 | 6.8 | 44.9 | 1.6 |
| −4 2 1 | 1.6987 | 53.93 | 2 | 142.7 | 3.5 | 27.1 | 0.6 |
| 0 3 7 | 1.6939 | 54.10 | 2 | 184.8 | 5.8 | 48.7 | 1.9 |
| 4 2 −1 | 1.6835 | 54.46 | 2 | 214.0 | 7.6 | 41.4 | 1.4 |
| 2 4 −2 | 1.6737 | 54.81 | 2 | 275.9 | 12.5 | 54.9 | 2.4 |
| 4 −2 5 | 1.6665 | 55.06 | 2 | 242.2 | 9.6 | 56.2 | 2.5 |
| 2 −4 4 | 1.6582 | 55.36 | 2 | 245.6 | 9.7 | 37.3 | 1.1 |
| −2 4 3 | 1.6500 | 55.66 | 2 | 188.0 | 5.6 | 33.1 | 0.8 |
| −4 2 2 | 1.6273 | 56.51 | 2 | 191.1 | 5.6 | 40.1 | 1.2 |
| 4 0 8 | 1.5447 | 59.83 | 2 | 165.6 | 3.7 | 54.8 | 2.1 |
| 0 4 −6 | 1.5078 | 61.45 | 2 | 299.0 | 11.4 | 140.7 | 13.0 |
| 0 4 7 | 1.4945 | 62.05 | 2 | 225.0 | 6.3 | 135.4 | 11.9 |
| 4 0 −5 | 1.4453 | 64.41 | 2 | 314.3 | 11.3 | 204.5 | 25.7 |
| 4 0 9 | 1.4415 | 64.60 | 2 | 222.8 | 5.7 | 188.4 | 21.7 |
| 4 4 2 | 1.4379 | 64.79 | 2 | 296.3 | 9.9 | 181.2 | 20.0 |
| 4 4 3 | 1.4367 | 64.85 | 2 | 184.5 | 3.8 | 158.1 | 15.2 |
| 4 −4 2 | 1.4199 | 65.71 | 2 | 273.6 | 8.2 | 171.3 | 17.5 |
| 4 −4 1 | 1.4193 | 65.74 | 2 | 248.6 | 6.8 | 179.1 | 19.2 |
| 0 4 −7 | 1.4058 | 66.45 | 2 | 203.2 | 4.4 | 183.6 | 19.8 |
| 0 4 8 | 1.3934 | 67.12 | 2 | 182.9 | 3.5 | 176.6 | 18.1 |
| 4 0 −6 | 1.3483 | 69.68 | 2 | 103.1 | 1.0 | 103.5 | 5.9 |
| 4 0 10 | 1.3449 | 69.89 | 2 | 150.0 | 2.2 | 111.4 | 6.8 |

### Ordering F1-10

DFT's static cell, in P1, has a = 7.999, b = 8.073 and c = 14.832 Å, with α = 85.9°, β = 74.5° and γ = 89.1°. The thermal strain comes from the learned potential's phonons in twelve strained cells. To first order it is the elastic compliance times Σ E·γ/V, where E is a mode's energy with its zero-point part, γ its Grüneisen tensor and V the volume. At 300 K that gives 0.76%, 0.73% and 1.32% along a, b and c. The cell then has a = 8.061, b = 8.132 and c = 15.026 Å, with α = 86.2°, β = 74.6° and γ = 89.3°, which is 2.9% larger in volume. The fractional coordinates are left as DFT's.

#### Thermal motion

An atom of mass m has U = Σ E·e·e*/(m·ω²), averaged over the mesh's wave vectors and summed over the branches, where E is a mode's energy with its zero-point part and e the atom's part of its eigenvector. These come from the learned potential's harmonic phonons, on a mesh of 8×8×4. A finite mesh misses a little of the longest waves' motion. At 300 K the distinct sites have the following, in Å², with B = 8π²U for the mean.

| Element and Wyckoff letter | x | y | z | Least U | Middle | Greatest | Mean U | B |
| --- | --- | --- | --- | --- | --- | --- | --- | --- |
| F a | 0.7452 | 0.0054 | 0.9461 | 0.0132 | 0.0185 | 0.0367 | 0.0228 | 1.80 |
| F a | 0.9026 | 0.5389 | 0.6631 | 0.0092 | 0.0146 | 0.0154 | 0.0130 | 1.03 |
| F a | 0.1981 | 0.2320 | 0.0817 | 0.0144 | 0.0228 | 0.0367 | 0.0246 | 1.94 |
| F a | 0.3932 | 0.0289 | 0.6828 | 0.0143 | 0.0164 | 0.0180 | 0.0162 | 1.28 |
| F a | 0.3415 | 0.7621 | 0.8161 | 0.0083 | 0.0241 | 0.0343 | 0.0222 | 1.76 |
| F a | 0.8410 | 0.2773 | 0.7996 | 0.0074 | 0.0194 | 0.0220 | 0.0163 | 1.28 |
| F a | 0.8333 | 0.7648 | 0.8054 | 0.0082 | 0.0169 | 0.0178 | 0.0143 | 1.13 |
| F a | 0.3520 | 0.2892 | 0.7839 | 0.0073 | 0.0212 | 0.0327 | 0.0204 | 1.61 |
| F a | 0.0849 | 0.0051 | 0.7989 | 0.0079 | 0.0263 | 0.0316 | 0.0219 | 1.73 |
| F a | 0.6005 | 0.0235 | 0.7900 | 0.0072 | 0.0263 | 0.0389 | 0.0241 | 1.91 |
| F a | 0.0981 | 0.5300 | 0.7942 | 0.0073 | 0.0187 | 0.0242 | 0.0167 | 1.32 |
| F a | 0.5860 | 0.5171 | 0.8154 | 0.0083 | 0.0178 | 0.0206 | 0.0156 | 1.23 |
| F a | 0.5421 | 0.5630 | 0.3892 | 0.0111 | 0.0202 | 0.0220 | 0.0178 | 1.40 |
| F a | 0.8087 | 0.4924 | 0.9390 | 0.0111 | 0.0157 | 0.0338 | 0.0202 | 1.60 |
| F a | 0.7717 | 0.7781 | 0.2348 | 0.0154 | 0.0362 | 0.0682 | 0.0399 | 3.15 |
| F a | 0.9595 | 0.4982 | 0.0871 | 0.0159 | 0.0233 | 0.0490 | 0.0294 | 2.32 |
| F a | 0.2426 | 0.4806 | 0.9383 | 0.0107 | 0.0272 | 0.0473 | 0.0284 | 2.24 |
| F a | 0.0508 | 0.0603 | 0.3853 | 0.0133 | 0.0210 | 0.0244 | 0.0196 | 1.55 |
| F a | 0.7023 | 0.7462 | 0.0802 | 0.0138 | 0.0148 | 0.0300 | 0.0196 | 1.54 |
| F a | 0.1539 | 0.3274 | 0.2598 | 0.0166 | 0.0197 | 0.0996 | 0.0453 | 3.58 |
| F a | 0.8982 | 0.1138 | 0.2340 | 0.0178 | 0.0228 | 0.0712 | 0.0373 | 2.94 |
| F a | 0.4578 | 0.5108 | 0.0905 | 0.0168 | 0.0235 | 0.0468 | 0.0290 | 2.29 |
| F a | 0.0039 | 0.9215 | 0.0845 | 0.0181 | 0.0246 | 0.0744 | 0.0391 | 3.08 |
| F a | 0.4160 | 0.7229 | 0.2286 | 0.0159 | 0.0275 | 0.0430 | 0.0288 | 2.27 |
| F a | 0.9125 | 0.0440 | 0.6630 | 0.0099 | 0.0159 | 0.0169 | 0.0142 | 1.12 |
| F a | 0.5400 | 0.0827 | 0.3884 | 0.0150 | 0.0205 | 0.0234 | 0.0196 | 1.55 |
| F a | 0.4218 | 0.5591 | 0.6659 | 0.0090 | 0.0183 | 0.0203 | 0.0159 | 1.25 |
| F a | 0.0457 | 0.5952 | 0.3859 | 0.0107 | 0.0210 | 0.0253 | 0.0190 | 1.50 |
| F a | 0.9808 | 0.3088 | 0.5203 | 0.0076 | 0.0135 | 0.0184 | 0.0132 | 1.04 |
| F a | 0.4770 | 0.8122 | 0.5296 | 0.0076 | 0.0154 | 0.0184 | 0.0138 | 1.09 |
| F a | 0.4706 | 0.3048 | 0.5388 | 0.0074 | 0.0148 | 0.0215 | 0.0146 | 1.15 |
| F a | 0.9759 | 0.8099 | 0.5298 | 0.0074 | 0.0139 | 0.0168 | 0.0127 | 1.00 |
| F a | 0.7330 | 0.5577 | 0.5246 | 0.0068 | 0.0161 | 0.0205 | 0.0145 | 1.14 |
| F a | 0.2213 | 0.5573 | 0.5303 | 0.0069 | 0.0145 | 0.0185 | 0.0133 | 1.05 |
| F a | 0.7299 | 0.0613 | 0.5289 | 0.0071 | 0.0144 | 0.0211 | 0.0142 | 1.12 |
| F a | 0.2226 | 0.0591 | 0.5297 | 0.0070 | 0.0152 | 0.0201 | 0.0141 | 1.11 |
| Mg a | 0.8465 | 0.5189 | 0.8013 | 0.0073 | 0.0078 | 0.0097 | 0.0083 | 0.65 |
| Mg a | 0.9790 | 0.0579 | 0.5252 | 0.0068 | 0.0074 | 0.0094 | 0.0079 | 0.62 |
| Mg a | 0.3430 | 0.5249 | 0.8007 | 0.0072 | 0.0080 | 0.0094 | 0.0082 | 0.65 |
| Mg a | 0.9784 | 0.5616 | 0.5225 | 0.0066 | 0.0078 | 0.0097 | 0.0080 | 0.64 |
| K a | 0.5429 | 0.2833 | 0.9665 | 0.0162 | 0.0236 | 0.0260 | 0.0219 | 1.73 |
| K a | 0.9972 | 0.7525 | 0.9431 | 0.0150 | 0.0155 | 0.0248 | 0.0184 | 1.45 |
| K a | 0.5451 | 0.7351 | 0.9482 | 0.0150 | 0.0180 | 0.0223 | 0.0184 | 1.45 |
| K a | 0.1567 | 0.7911 | 0.6635 | 0.0121 | 0.0139 | 0.0147 | 0.0135 | 1.07 |
| K a | 0.1269 | 0.6246 | 0.1933 | 0.0207 | 0.0255 | 0.0368 | 0.0277 | 2.18 |
| K a | 0.2984 | 0.3304 | 0.3976 | 0.0143 | 0.0173 | 0.0191 | 0.0169 | 1.34 |
| K a | 0.7851 | 0.8303 | 0.3984 | 0.0131 | 0.0163 | 0.0198 | 0.0164 | 1.30 |
| K a | 0.3046 | 0.8203 | 0.3949 | 0.0135 | 0.0168 | 0.0194 | 0.0166 | 1.31 |
| K a | 0.6630 | 0.7921 | 0.6648 | 0.0129 | 0.0138 | 0.0157 | 0.0141 | 1.12 |
| K a | 0.1522 | 0.2898 | 0.6638 | 0.0127 | 0.0140 | 0.0158 | 0.0142 | 1.12 |
| K a | 0.6679 | 0.2940 | 0.6615 | 0.0123 | 0.0143 | 0.0146 | 0.0137 | 1.09 |
| K a | 0.7981 | 0.3235 | 0.3834 | 0.0188 | 0.0197 | 0.0274 | 0.0220 | 1.74 |
| Zn a | 0.4795 | 0.5583 | 0.5263 | 0.0066 | 0.0073 | 0.0092 | 0.0077 | 0.61 |
| Zn a | 0.8359 | 0.0276 | 0.8077 | 0.0071 | 0.0080 | 0.0110 | 0.0087 | 0.69 |
| Zn a | 0.4767 | 0.0603 | 0.5272 | 0.0065 | 0.0067 | 0.0157 | 0.0096 | 0.76 |
| Sn a | 0.3242 | 0.0333 | 0.8353 | 0.0073 | 0.0090 | 0.0116 | 0.0093 | 0.73 |
| Sn a | 0.0249 | 0.3210 | 0.9928 | 0.0155 | 0.0195 | 0.0275 | 0.0208 | 1.64 |
| Sn a | 0.6059 | 0.5511 | 0.1846 | 0.0137 | 0.0196 | 0.0265 | 0.0199 | 1.57 |
| Sn a | 0.1632 | 0.0951 | 0.2168 | 0.0129 | 0.0250 | 0.0292 | 0.0223 | 1.76 |
| Sn a | 0.7497 | 0.9781 | 0.1420 | 0.0179 | 0.0246 | 0.0271 | 0.0232 | 1.83 |

| T (K) | Mean U of F | Mean U of Mg | Mean U of K | Mean U of Zn | Mean U of Sn |
| --- | --- | --- | --- | --- | --- |
| 0 | 0.0050 | 0.0025 | 0.0037 | 0.0018 | 0.0021 |
| 100 | 0.0086 | 0.0037 | 0.0068 | 0.0034 | 0.0067 |
| 200 | 0.0146 | 0.0058 | 0.0122 | 0.0060 | 0.0128 |
| 300 | 0.0212 | 0.0081 | 0.0178 | 0.0087 | 0.0191 |
| 400 | 0.0278 | 0.0105 | 0.0236 | 0.0115 | 0.0254 |
| 600 | 0.0413 | 0.0154 | 0.0351 | 0.0171 | 0.0381 |
| 900 | 0.0616 | 0.0229 | 0.0526 | 0.0255 | 0.0570 |

#### The strongest X-ray line, worked through

For 0 2 −3, d = 3.0086 Å, so 2θ = 29.67° and sin θ/λ = 0.1662 per Å. Each element's sum is over its atoms in the calculated cell of 60, and holds their phases and thermal factors.

| Element | f (electrons) | Sum, real part | Imaginary part |
| --- | --- | --- | --- |
| F | 7.29 | 8.301 | 1.055 |
| Mg | 9.22 | −3.116 | −2.100 |
| K | 14.75 | −9.026 | −4.655 |
| Zn | 25.51 | −2.564 | −1.190 |
| Sn | 42.32 | −4.182 | −1.888 |

Adding f times each sum gives |F| = 393.1 electrons. The line's strength is |F|² times the number of equivalent reflections, 2, times the Lorentz and polarisation factor (1 + cos²2θ)/(sin²θ·cos θ) = 27.7. Neutrons have the same form without the factor 1 + cos²2θ.

#### Lines

From 2θ = 3.1° to 70°, 401 distinct reflections reach 1% of the strongest for X-rays or for neutrons. These are the 150 strongest. Reflections that overlap are listed apart.

| h k l | d (Å) | 2θ (°) | Equivalents | X-ray F (electrons) | X-ray strength (strongest = 100) | Neutron F (fm) | Neutron strength (strongest = 100) |
| --- | --- | --- | --- | --- | --- | --- | --- |
| 0 0 1 | 14.4540 | 6.11 | 2 | 33.5 | 18.4 | 43.5 | 100.0 |
| 0 1 0 | 8.1139 | 10.90 | 2 | 45.5 | 10.6 | 11.6 | 2.3 |
| 1 0 0 | 7.7698 | 11.38 | 2 | 16.2 | 1.2 | 17.3 | 4.6 |
| 1 0 1 | 7.7577 | 11.40 | 2 | 88.2 | 36.4 | 8.2 | 1.0 |
| 0 1 −1 | 6.8872 | 12.84 | 2 | 40.8 | 6.1 | 15.5 | 2.9 |
| 1 0 −1 | 6.1915 | 14.29 | 2 | 63.4 | 11.8 | 18.4 | 3.3 |
| 1 0 2 | 6.1732 | 14.34 | 2 | 51.2 | 7.7 | 5.4 | 0.3 |
| 1 1 1 | 5.6920 | 15.56 | 2 | 73.5 | 13.4 | 17.4 | 2.5 |
| 1 −1 0 | 5.6264 | 15.74 | 2 | 109.5 | 29.1 | 37.4 | 11.3 |
| 1 1 0 | 5.5972 | 15.82 | 2 | 65.2 | 10.2 | 7.5 | 0.5 |
| 0 1 2 | 5.5794 | 15.87 | 2 | 49.1 | 5.7 | 8.0 | 0.5 |
| 1 −1 1 | 5.5261 | 16.03 | 2 | 85.6 | 17.1 | 29.4 | 6.7 |
| 0 1 −2 | 5.2308 | 16.94 | 2 | 92.6 | 17.9 | 14.0 | 1.4 |
| −1 1 1 | 4.9997 | 17.73 | 2 | 132.4 | 33.3 | 33.7 | 7.3 |
| 0 0 3 | 4.8180 | 18.40 | 2 | 164.8 | 47.8 | 61.6 | 22.5 |
| 1 −1 2 | 4.7959 | 18.49 | 2 | 38.3 | 2.6 | 26.5 | 4.1 |
| 1 0 −2 | 4.7046 | 18.85 | 2 | 60.4 | 6.1 | 9.4 | 0.5 |
| 1 0 3 | 4.6913 | 18.90 | 2 | 128.1 | 27.3 | 6.8 | 0.3 |
| 0 1 3 | 4.2659 | 20.81 | 2 | 105.0 | 15.1 | 14.3 | 1.0 |
| −1 1 2 | 4.1525 | 21.38 | 2 | 146.3 | 27.6 | 19.1 | 1.6 |
| 0 2 0 | 4.0569 | 21.89 | 2 | 139.5 | 23.9 | 62.7 | 16.6 |
| 2 0 1 | 4.0299 | 22.04 | 2 | 138.4 | 23.2 | 65.1 | 17.7 |
| 0 1 −3 | 4.0296 | 22.04 | 2 | 92.5 | 10.4 | 14.4 | 0.9 |
| 1 1 −2 | 3.9921 | 22.25 | 2 | 73.2 | 6.4 | 8.1 | 0.3 |
| 0 2 1 | 3.9736 | 22.36 | 2 | 39.4 | 1.8 | 50.7 | 10.4 |
| 1 −1 3 | 3.9596 | 22.44 | 2 | 65.6 | 5.0 | 19.7 | 1.6 |
| 2 0 2 | 3.8789 | 22.91 | 2 | 38.4 | 1.6 | 36.2 | 5.1 |
| 0 2 2 | 3.6399 | 24.44 | 2 | 121.5 | 14.4 | 12.9 | 0.6 |
| 1 2 1 | 3.6395 | 24.44 | 2 | 81.2 | 6.4 | 19.4 | 1.3 |
| 2 1 1 | 3.6276 | 24.52 | 2 | 111.1 | 12.0 | 14.0 | 0.7 |
| 0 0 4 | 3.6135 | 24.62 | 2 | 56.3 | 3.0 | 41.6 | 5.8 |
| 2 −1 1 | 3.5912 | 24.77 | 2 | 100.9 | 9.7 | 0.8 | 0.0 |
| 1 2 0 | 3.5886 | 24.79 | 2 | 127.8 | 15.5 | 17.2 | 1.0 |
| 1 −2 1 | 3.5521 | 25.05 | 2 | 79.5 | 5.9 | 11.2 | 0.4 |
| 2 0 −1 | 3.5242 | 25.25 | 2 | 113.1 | 11.7 | 7.3 | 0.2 |
| 2 0 3 | 3.5152 | 25.32 | 2 | 134.7 | 16.5 | 23.3 | 1.7 |
| 2 −1 0 | 3.5111 | 25.35 | 2 | 128.2 | 14.9 | 10.4 | 0.3 |
| 2 1 0 | 3.4969 | 25.45 | 2 | 138.4 | 17.2 | 21.6 | 1.5 |
| 1 2 2 | 3.4730 | 25.63 | 2 | 115.8 | 11.9 | 16.9 | 0.9 |
| 0 2 −2 | 3.4436 | 25.85 | 2 | 110.9 | 10.7 | 9.4 | 0.3 |
| −1 1 3 | 3.4188 | 26.04 | 2 | 97.5 | 8.1 | 5.8 | 0.1 |
| 0 1 4 | 3.3835 | 26.32 | 2 | 137.9 | 15.9 | 16.2 | 0.8 |
| 1 −2 2 | 3.3133 | 26.89 | 2 | 70.6 | 4.0 | 13.0 | 0.5 |
| 1 1 −3 | 3.2876 | 27.10 | 2 | 90.2 | 6.4 | 16.3 | 0.7 |
| 2 1 3 | 3.2769 | 27.19 | 2 | 107.9 | 9.1 | 14.3 | 0.6 |
| 1 −1 4 | 3.2676 | 27.27 | 2 | 71.0 | 3.9 | 11.6 | 0.4 |
| 0 2 3 | 3.2075 | 27.79 | 2 | 244.2 | 44.4 | 30.1 | 2.4 |
| 2 −1 3 | 3.1765 | 28.07 | 2 | 104.5 | 8.0 | 12.1 | 0.4 |
| 1 2 3 | 3.1640 | 28.18 | 2 | 113.6 | 9.3 | 15.5 | 0.6 |
| −1 2 2 | 3.1437 | 28.37 | 2 | 132.2 | 12.4 | 7.1 | 0.1 |
| 2 0 −2 | 3.0957 | 28.82 | 2 | 303.8 | 63.6 | 43.2 | 4.7 |
| 2 0 4 | 3.0866 | 28.90 | 2 | 327.3 | 73.3 | 34.0 | 2.9 |
| 0 2 −3 | 3.0086 | 29.67 | 2 | 393.1 | 100.0 | 59.7 | 8.4 |
| 1 0 −4 | 2.9869 | 29.89 | 2 | 86.7 | 4.8 | 17.2 | 0.7 |
| 1 0 5 | 2.9807 | 29.95 | 2 | 84.8 | 4.6 | 18.0 | 0.8 |
| 0 0 5 | 2.8908 | 30.91 | 2 | 173.9 | 17.9 | 39.6 | 3.4 |
| 2 2 1 | 2.8774 | 31.06 | 2 | 364.4 | 77.9 | 47.7 | 4.9 |
| 2 1 −2 | 2.8621 | 31.23 | 2 | 104.6 | 6.3 | 21.5 | 1.0 |
| 1 1 5 | 2.8586 | 31.27 | 2 | 88.4 | 4.5 | 14.7 | 0.5 |
| 2 −2 1 | 2.8411 | 31.46 | 2 | 327.0 | 61.0 | 46.9 | 4.7 |
| 2 −2 0 | 2.8132 | 31.78 | 2 | 89.8 | 4.5 | 26.5 | 1.5 |
| 0 2 4 | 2.7897 | 32.06 | 2 | 163.1 | 14.6 | 22.2 | 1.0 |
| 0 1 5 | 2.7808 | 32.16 | 2 | 96.0 | 5.0 | 10.7 | 0.2 |
| 1 1 −4 | 2.7538 | 32.49 | 2 | 85.3 | 3.9 | 13.8 | 0.4 |
| 0 3 0 | 2.7046 | 33.09 | 2 | 96.3 | 4.7 | 10.4 | 0.2 |
| 2 0 −3 | 2.6944 | 33.22 | 2 | 131.2 | 8.7 | 11.0 | 0.2 |
| 0 3 1 | 2.6902 | 33.28 | 2 | 102.0 | 5.3 | 6.7 | 0.1 |
| 0 3 2 | 2.5888 | 34.62 | 2 | 106.1 | 5.2 | 21.3 | 0.8 |
| −2 1 3 | 2.5881 | 34.63 | 2 | 92.8 | 4.0 | 30.2 | 1.6 |
| 1 −3 0 | 2.5584 | 35.05 | 2 | 98.3 | 4.4 | 6.5 | 0.1 |
| 3 −1 1 | 2.5362 | 35.36 | 2 | 97.1 | 4.2 | 15.9 | 0.4 |
| 1 −3 1 | 2.5307 | 35.44 | 2 | 93.4 | 3.8 | 15.2 | 0.4 |
| 2 1 −3 | 2.5271 | 35.49 | 2 | 103.2 | 4.7 | 20.2 | 0.7 |
| 3 −1 2 | 2.5260 | 35.51 | 2 | 92.7 | 3.8 | 14.1 | 0.3 |
| 1 0 −5 | 2.5008 | 35.88 | 2 | 131.3 | 7.4 | 15.8 | 0.4 |
| −2 2 2 | 2.4999 | 35.89 | 2 | 71.6 | 2.2 | 48.4 | 3.9 |
| 1 0 6 | 2.4963 | 35.95 | 2 | 122.7 | 6.4 | 28.1 | 1.3 |
| 1 2 5 | 2.4801 | 36.19 | 2 | 112.9 | 5.4 | 14.4 | 0.3 |
| 1 1 6 | 2.4312 | 36.94 | 2 | 116.7 | 5.5 | 21.4 | 0.7 |
| 2 2 −2 | 2.4240 | 37.06 | 2 | 95.5 | 3.6 | 133.4 | 27.8 |
| 0 0 6 | 2.4090 | 37.30 | 2 | 185.0 | 13.5 | 39.6 | 2.4 |
| 1 3 3 | 2.4064 | 37.34 | 2 | 135.0 | 7.2 | 34.8 | 1.9 |
| 2 −2 4 | 2.3979 | 37.48 | 2 | 115.8 | 5.2 | 130.5 | 26.1 |
| 1 1 −5 | 2.3519 | 38.24 | 2 | 136.1 | 6.9 | 45.2 | 3.0 |
| −3 1 1 | 2.3462 | 38.33 | 2 | 132.8 | 6.5 | 48.0 | 3.4 |
| 1 −1 6 | 2.3432 | 38.38 | 2 | 108.1 | 4.3 | 40.6 | 2.4 |
| 2 2 5 | 2.3006 | 39.12 | 2 | 217.0 | 16.7 | 173.6 | 42.7 |
| −2 2 3 | 2.2869 | 39.37 | 2 | 177.3 | 11.0 | 156.9 | 34.5 |
| 1 3 4 | 2.2466 | 40.10 | 2 | 109.2 | 4.0 | 36.5 | 1.8 |
| 2 −1 6 | 2.2181 | 40.64 | 2 | 130.7 | 5.6 | 26.9 | 1.0 |
| 2 2 −3 | 2.2043 | 40.91 | 2 | 197.9 | 12.6 | 101.3 | 13.4 |
| 1 2 6 | 2.1911 | 41.16 | 2 | 185.0 | 10.8 | 43.0 | 2.4 |
| 2 −2 5 | 2.1836 | 41.31 | 2 | 164.7 | 8.5 | 100.0 | 12.8 |
| 3 2 4 | 2.1236 | 42.54 | 2 | 123.6 | 4.5 | 1.6 | 0.0 |
| 2 −3 3 | 2.1007 | 43.02 | 2 | 140.5 | 5.7 | 29.5 | 1.0 |
| 2 2 6 | 2.0856 | 43.35 | 2 | 116.2 | 3.8 | 38.7 | 1.8 |
| −2 2 4 | 2.0763 | 43.56 | 2 | 120.5 | 4.0 | 31.9 | 1.2 |
| 2 0 −5 | 2.0705 | 43.68 | 2 | 112.7 | 3.5 | 34.5 | 1.4 |
| 2 0 7 | 2.0650 | 43.80 | 2 | 120.6 | 4.0 | 38.6 | 1.7 |
| 0 0 7 | 2.0649 | 43.81 | 2 | 370.3 | 37.8 | 233.1 | 63.0 |
| 0 4 0 | 2.0285 | 44.64 | 2 | 407.2 | 43.7 | 198.4 | 44.1 |
| 0 4 1 | 2.0270 | 44.67 | 2 | 285.3 | 21.4 | 182.4 | 37.3 |
| 4 0 2 | 2.0150 | 44.95 | 2 | 481.0 | 60.1 | 251.1 | 69.9 |
| 0 2 −6 | 2.0148 | 44.96 | 2 | 174.4 | 7.9 | 66.2 | 4.9 |
| 2 3 −2 | 2.0053 | 45.18 | 2 | 117.0 | 3.5 | 23.3 | 0.6 |
| 4 0 1 | 1.9965 | 45.39 | 2 | 153.7 | 6.0 | 84.2 | 7.7 |
| 2 2 −4 | 1.9960 | 45.40 | 2 | 144.0 | 5.3 | 42.7 | 2.0 |
| 4 0 3 | 1.9948 | 45.43 | 2 | 97.2 | 2.4 | 73.0 | 5.8 |
| 2 −2 6 | 1.9798 | 45.79 | 2 | 171.1 | 7.3 | 50.6 | 2.7 |
| 2 3 5 | 1.9624 | 46.22 | 2 | 147.7 | 5.3 | 39.2 | 1.6 |
| 1 4 0 | 1.9602 | 46.28 | 2 | 121.0 | 3.6 | 26.8 | 0.8 |
| −2 3 3 | 1.9481 | 46.58 | 2 | 142.9 | 4.9 | 28.8 | 0.9 |
| 4 1 3 | 1.9469 | 46.61 | 2 | 129.4 | 4.0 | 40.3 | 1.7 |
| 1 4 3 | 1.9040 | 47.73 | 2 | 145.6 | 4.8 | 24.1 | 0.6 |
| 4 1 4 | 1.8991 | 47.86 | 2 | 153.7 | 5.3 | 28.8 | 0.8 |
| −1 3 5 | 1.8914 | 48.07 | 2 | 155.5 | 5.4 | 44.8 | 2.0 |
| 3 0 7 | 1.8759 | 48.49 | 2 | 144.6 | 4.6 | 29.3 | 0.8 |
| 4 −1 4 | 1.8738 | 48.55 | 2 | 144.1 | 4.5 | 25.9 | 0.7 |
| 0 4 −3 | 1.8276 | 49.86 | 2 | 117.2 | 2.8 | 62.3 | 3.6 |
| 0 4 4 | 1.8199 | 50.08 | 2 | 117.5 | 2.8 | 69.6 | 4.5 |
| 2 1 8 | 1.8152 | 50.22 | 2 | 138.8 | 3.9 | 35.0 | 1.1 |
| −2 1 6 | 1.8148 | 50.23 | 2 | 145.0 | 4.2 | 39.6 | 1.4 |
| 4 2 2 | 1.8138 | 50.26 | 2 | 101.1 | 2.1 | 68.0 | 4.2 |
| 2 2 −5 | 1.8085 | 50.42 | 2 | 194.8 | 7.6 | 45.3 | 1.9 |
| 0 0 8 | 1.8068 | 50.47 | 2 | 139.2 | 3.9 | 97.7 | 8.7 |
| 2 −2 7 | 1.7958 | 50.80 | 2 | 233.1 | 10.7 | 59.3 | 3.2 |
| 4 2 5 | 1.7124 | 53.47 | 2 | 194.3 | 6.6 | 41.2 | 1.4 |
| −2 2 6 | 1.7094 | 53.57 | 2 | 204.2 | 7.3 | 46.8 | 1.8 |
| −4 2 1 | 1.7001 | 53.88 | 2 | 148.3 | 3.8 | 27.3 | 0.6 |
| 0 3 7 | 1.6951 | 54.06 | 2 | 172.6 | 5.1 | 47.9 | 1.9 |
| 4 2 −1 | 1.6830 | 54.48 | 2 | 219.9 | 8.1 | 44.2 | 1.6 |
| 2 4 −2 | 1.6724 | 54.85 | 2 | 274.5 | 12.5 | 54.0 | 2.3 |
| 4 −2 5 | 1.6655 | 55.10 | 2 | 231.5 | 8.8 | 51.4 | 2.1 |
| 2 4 5 | 1.6648 | 55.12 | 2 | 147.8 | 3.6 | 34.1 | 0.9 |
| 2 −4 4 | 1.6566 | 55.42 | 2 | 240.8 | 9.4 | 37.6 | 1.1 |
| −2 4 3 | 1.6525 | 55.57 | 2 | 192.1 | 5.9 | 35.5 | 1.0 |
| −4 2 2 | 1.6285 | 56.46 | 2 | 189.6 | 5.6 | 39.6 | 1.2 |
| 4 0 8 | 1.5433 | 59.88 | 2 | 160.5 | 3.5 | 54.1 | 2.0 |
| 0 4 −6 | 1.5043 | 61.60 | 2 | 303.7 | 11.7 | 146.6 | 14.3 |
| 0 4 7 | 1.4964 | 61.97 | 2 | 220.7 | 6.1 | 128.5 | 10.9 |
| 4 0 −5 | 1.4443 | 64.46 | 2 | 318.4 | 11.7 | 206.4 | 26.5 |
| 4 0 9 | 1.4400 | 64.68 | 2 | 227.3 | 5.9 | 189.7 | 22.3 |
| 4 4 2 | 1.4387 | 64.74 | 2 | 287.4 | 9.4 | 174.3 | 18.8 |
| 4 4 3 | 1.4378 | 64.79 | 2 | 193.6 | 4.3 | 165.2 | 16.9 |
| 4 −4 2 | 1.4206 | 65.67 | 2 | 276.1 | 8.4 | 169.8 | 17.5 |
| 4 −4 1 | 1.4203 | 65.69 | 2 | 247.7 | 6.8 | 180.1 | 19.6 |
| 0 4 −7 | 1.4023 | 66.64 | 2 | 199.3 | 4.3 | 180.0 | 19.2 |
| 0 4 8 | 1.3949 | 67.04 | 2 | 187.8 | 3.7 | 178.7 | 18.8 |
| 4 0 −6 | 1.3472 | 69.75 | 2 | 87.9 | 0.8 | 97.0 | 5.3 |
| 4 0 10 | 1.3432 | 69.99 | 2 | 146.6 | 2.1 | 110.8 | 6.8 |

### Limits

As a test, six supercells were drawn from the harmonic phonons' own distribution of displacements, with zero-point motion. This is the rms force that the harmonic constants miss in them, as a share of the whole, at the first of 100, 300 and 600 K where it passes 40%. The test's supercell is smaller than the phonons', and has harmonic constants of its own. A large share need not shift an element's mean frequency much.

| T (K) | All atoms of ordering F1-7 | F | Mg | K | Zn | Sn |
| --- | --- | --- | --- | --- | --- | --- |
| 300 | 44% | 43% | 30% | 56% | 43% | 46% |

| T (K) | All atoms of ordering F1-1 | F | Mg | K | Zn | Sn |
| --- | --- | --- | --- | --- | --- | --- |
| 300 | 38% | 36% | 27% | 46% | 34% | 44% |
| 600 | 67% | 66% | 38% | 67% | 43% | 78% |

| T (K) | All atoms of ordering F1-2 | F | Mg | K | Zn | Sn |
| --- | --- | --- | --- | --- | --- | --- |
| 300 | 42% | 41% | 27% | 49% | 31% | 51% |

| T (K) | All atoms of ordering F1-10 | F | Mg | K | Zn | Sn |
| --- | --- | --- | --- | --- | --- | --- |
| 300 | 45% | 45% | 29% | 46% | 36% | 54% |

Texture, absorption, anomalous scattering and diffuse scattering are left out. Each ordering is periodic, so lines that come only from its order would be weaker, broader or absent in a disordered sample. In ordering F1-7 44% of the rms force at 300 K isn't harmonic, so its values at that temperature and above are rough. In ordering F1-1 67% of the rms force at 600 K isn't harmonic, so its values at that temperature and above are rough. For K in ordering F1-1 46% of the rms force isn't harmonic at 300 K, so that element's motion is rough from there. In ordering F1-2 42% of the rms force at 300 K isn't harmonic, so its values at that temperature and above are rough. In ordering F1-10 45% of the rms force at 300 K isn't harmonic, so its values at that temperature and above are rough. No separate long-range electric term is added to the phonons, so the splitting of longitudinal from transverse optical modes is missing at Γ and rough near it.

## Local structure and the atoms' vibrations of polymorph F1

The phonons here are calculated in the learned interatomic potential that was used for the structure search.

Total scattering and X-ray absorption fine structure see distances between atoms, blurred by vibration. Neighbours tend to move together, so the blur is less than their separate motions would give. For two atoms joined by the unit vector d, the mean square relative displacement is σ² = d·U₁·d + d·U₂·d − 2⟨(d·u₁)(d·u₂)⟩, where U is an atom's own mean square displacement and the last term is summed over all the phonons with their phases.

Polymorph F1 is an ensemble of orderings. This covers ordering F1-7 (P1, 60 atoms), ordering F1-1 (P1, 60 atoms), ordering F1-2 (P1, 60 atoms) and ordering F1-10 (P1, 60 atoms), which stand for 52%, 19%, 14% and 7% of its weight at 300 K, each for itself and for any uncalculated orderings that are assigned to it.

### Ordering F1-7

The phonons are the learned potential's, from a supercell of 2940 atoms and a mesh of 8×8×4 wave vectors. Distances are those of its static structure, with no thermal expansion.

#### Near contacts

Each row is a set of contacts that symmetry makes equal, in the first shell of its two elements. Two elements are listed if their shortest distance is within 1.25 times the larger of their nearest-neighbour distances. A shell ends at the widest gap in their distances that begins within 1.35 times the shortest. σ² is in Å². The last column is the share of the two atoms' separate motion at 300 K that their moving together removes.

| Pair | Length (Å) | In the primitive cell | σ² at 20 K | σ² at 100 K | σ² at 200 K | σ² at 300 K | σ² at 450 K | σ² at 600 K | Correlation |
| --- | --- | --- | --- | --- | --- | --- | --- | --- | --- |
| Mg–F | 1.933 | 1 | 0.0034 | 0.0034 | 0.0039 | 0.0046 | 0.0059 | 0.0074 | 75% |
| Mg–F | 1.935 | 1 | 0.0034 | 0.0035 | 0.0039 | 0.0046 | 0.0060 | 0.0075 | 68% |
| Mg–F | 1.937 | 1 | 0.0034 | 0.0035 | 0.0038 | 0.0045 | 0.0059 | 0.0074 | 69% |
| Mg–F | 1.938 | 1 | 0.0034 | 0.0035 | 0.0039 | 0.0046 | 0.0060 | 0.0076 | 70% |
| Mg–F | 1.945 | 1 | 0.0036 | 0.0037 | 0.0041 | 0.0049 | 0.0064 | 0.0081 | 68% |
| Mg–F | 1.949 | 1 | 0.0038 | 0.0039 | 0.0044 | 0.0053 | 0.0070 | 0.0089 | 77% |
| Mg–F | 1.967 | 1 | 0.0040 | 0.0043 | 0.0051 | 0.0063 | 0.0085 | 0.0109 | 69% |
| Mg–F | 1.968 | 1 | 0.0037 | 0.0039 | 0.0044 | 0.0054 | 0.0072 | 0.0091 | 71% |
| Mg–F | 1.971 | 1 | 0.0037 | 0.0038 | 0.0044 | 0.0053 | 0.0070 | 0.0088 | 63% |
| Mg–F | 1.977 | 1 | 0.0038 | 0.0039 | 0.0045 | 0.0054 | 0.0072 | 0.0092 | 64% |
| Mg–F | 1.977 | 1 | 0.0037 | 0.0039 | 0.0044 | 0.0054 | 0.0071 | 0.0091 | 61% |
| Mg–F | 1.981 | 1 | 0.0038 | 0.0040 | 0.0046 | 0.0057 | 0.0075 | 0.0096 | 70% |
| Mg–F | 1.984 | 1 | 0.0039 | 0.0040 | 0.0047 | 0.0057 | 0.0077 | 0.0097 | 63% |
| Mg–F | 1.988 | 1 | 0.0039 | 0.0040 | 0.0047 | 0.0057 | 0.0076 | 0.0097 | 63% |
| Mg–F | 1.989 | 1 | 0.0039 | 0.0041 | 0.0048 | 0.0059 | 0.0079 | 0.0100 | 60% |
| Mg–F | 1.990 | 1 | 0.0039 | 0.0041 | 0.0047 | 0.0058 | 0.0077 | 0.0098 | 60% |
| Mg–F | 1.992 | 1 | 0.0039 | 0.0040 | 0.0047 | 0.0058 | 0.0077 | 0.0098 | 59% |
| Mg–F | 1.996 | 1 | 0.0040 | 0.0042 | 0.0049 | 0.0060 | 0.0081 | 0.0103 | 70% |
| Mg–F | 2.012 | 1 | 0.0048 | 0.0051 | 0.0064 | 0.0082 | 0.0113 | 0.0146 | 64% |
| Mg–F | 2.015 | 1 | 0.0041 | 0.0044 | 0.0053 | 0.0067 | 0.0090 | 0.0116 | 67% |
| Mg–F | 2.022 | 1 | 0.0043 | 0.0046 | 0.0055 | 0.0069 | 0.0094 | 0.0120 | 57% |
| Mg–F | 2.028 | 1 | 0.0044 | 0.0046 | 0.0056 | 0.0070 | 0.0095 | 0.0123 | 56% |
| Mg–F | 2.042 | 1 | 0.0044 | 0.0047 | 0.0058 | 0.0074 | 0.0101 | 0.0130 | 54% |
| Mg–F | 2.086 | 1 | 0.0050 | 0.0054 | 0.0070 | 0.0091 | 0.0126 | 0.0163 | 45% |
| K–F | 2.512 | 1 | 0.0049 | 0.0056 | 0.0077 | 0.0104 | 0.0148 | 0.0193 | 66% |
| K–F | 2.565 | 1 | 0.0058 | 0.0071 | 0.0107 | 0.0149 | 0.0215 | 0.0283 | 69% |
| K–F | 2.569 | 1 | 0.0057 | 0.0068 | 0.0099 | 0.0137 | 0.0198 | 0.0260 | 68% |
| K–F | 2.580 | 1 | 0.0057 | 0.0068 | 0.0100 | 0.0138 | 0.0199 | 0.0261 | 57% |
| K–F | 2.582 | 1 | 0.0060 | 0.0074 | 0.0110 | 0.0152 | 0.0220 | 0.0289 | 59% |
| K–F | 2.607 | 1 | 0.0064 | 0.0076 | 0.0112 | 0.0156 | 0.0226 | 0.0297 | 60% |
| K–F | 2.624 | 1 | 0.0062 | 0.0072 | 0.0106 | 0.0146 | 0.0211 | 0.0277 | 53% |
| K–F | 2.626 | 1 | 0.0059 | 0.0072 | 0.0108 | 0.0150 | 0.0216 | 0.0284 | 51% |
| K–F | 2.644 | 1 | 0.0072 | 0.0090 | 0.0139 | 0.0196 | 0.0285 | 0.0376 | 60% |
| K–F | 2.645 | 1 | 0.0072 | 0.0094 | 0.0148 | 0.0209 | 0.0305 | 0.0403 | 62% |
| K–F | 2.666 | 1 | 0.0074 | 0.0102 | 0.0165 | 0.0235 | 0.0344 | 0.0454 | 32% |
| K–F | 2.667 | 1 | 0.0071 | 0.0088 | 0.0136 | 0.0191 | 0.0278 | 0.0367 | 50% |
| K–F | 2.678 | 1 | 0.0074 | 0.0095 | 0.0150 | 0.0213 | 0.0311 | 0.0410 | 49% |
| K–F | 2.679 | 1 | 0.0070 | 0.0088 | 0.0135 | 0.0191 | 0.0278 | 0.0366 | 43% |
| K–F | 2.682 | 1 | 0.0078 | 0.0102 | 0.0163 | 0.0232 | 0.0340 | 0.0449 | 43% |
| K–F | 2.682 | 1 | 0.0075 | 0.0096 | 0.0151 | 0.0215 | 0.0313 | 0.0414 | 47% |
| K–F | 2.684 | 1 | 0.0070 | 0.0087 | 0.0133 | 0.0188 | 0.0273 | 0.0360 | 40% |
| K–F | 2.686 | 1 | 0.0078 | 0.0099 | 0.0156 | 0.0221 | 0.0323 | 0.0426 | 43% |
| K–F | 2.686 | 1 | 0.0078 | 0.0106 | 0.0174 | 0.0248 | 0.0363 | 0.0481 | 49% |
| K–F | 2.689 | 1 | 0.0070 | 0.0086 | 0.0133 | 0.0187 | 0.0272 | 0.0358 | 46% |
| K–F | 2.690 | 1 | 0.0071 | 0.0086 | 0.0132 | 0.0186 | 0.0270 | 0.0356 | 44% |
| K–F | 2.700 | 1 | 0.0071 | 0.0087 | 0.0133 | 0.0187 | 0.0272 | 0.0358 | 43% |
| K–F | 2.704 | 1 | 0.0069 | 0.0083 | 0.0125 | 0.0176 | 0.0255 | 0.0336 | 39% |
| K–F | 2.706 | 1 | 0.0072 | 0.0092 | 0.0144 | 0.0203 | 0.0297 | 0.0391 | 40% |
| K–F | 2.712 | 1 | 0.0069 | 0.0092 | 0.0145 | 0.0206 | 0.0300 | 0.0396 | 47% |
| K–F | 2.712 | 1 | 0.0072 | 0.0090 | 0.0139 | 0.0195 | 0.0285 | 0.0375 | 38% |
| K–F | 2.713 | 1 | 0.0074 | 0.0092 | 0.0143 | 0.0202 | 0.0294 | 0.0388 | 38% |
| K–F | 2.715 | 1 | 0.0070 | 0.0087 | 0.0134 | 0.0189 | 0.0275 | 0.0363 | 40% |
| K–F | 2.721 | 1 | 0.0084 | 0.0115 | 0.0188 | 0.0269 | 0.0395 | 0.0523 | 39% |
| K–F | 2.727 | 1 | 0.0076 | 0.0098 | 0.0155 | 0.0220 | 0.0321 | 0.0424 | 39% |
| K–F | 2.729 | 1 | 0.0084 | 0.0110 | 0.0177 | 0.0253 | 0.0371 | 0.0490 | 36% |
| K–F | 2.733 | 1 | 0.0073 | 0.0091 | 0.0141 | 0.0199 | 0.0290 | 0.0383 | 32% |
| K–F | 2.733 | 1 | 0.0074 | 0.0116 | 0.0195 | 0.0281 | 0.0414 | 0.0547 | 23% |
| K–F | 2.735 | 1 | 0.0071 | 0.0089 | 0.0137 | 0.0193 | 0.0281 | 0.0371 | 37% |
| K–F | 2.738 | 1 | 0.0076 | 0.0097 | 0.0153 | 0.0217 | 0.0316 | 0.0418 | 35% |
| K–F | 2.742 | 1 | 0.0074 | 0.0092 | 0.0143 | 0.0202 | 0.0295 | 0.0389 | 34% |
| K–F | 2.742 | 1 | 0.0079 | 0.0103 | 0.0165 | 0.0236 | 0.0345 | 0.0456 | 36% |
| K–F | 2.745 | 1 | 0.0076 | 0.0096 | 0.0151 | 0.0214 | 0.0312 | 0.0412 | 33% |
| K–F | 2.752 | 1 | 0.0073 | 0.0091 | 0.0141 | 0.0199 | 0.0289 | 0.0382 | 33% |
| K–F | 2.757 | 1 | 0.0075 | 0.0094 | 0.0147 | 0.0209 | 0.0304 | 0.0402 | 29% |
| K–F | 2.760 | 1 | 0.0077 | 0.0098 | 0.0154 | 0.0219 | 0.0319 | 0.0422 | 32% |
| K–F | 2.761 | 1 | 0.0084 | 0.0115 | 0.0189 | 0.0270 | 0.0397 | 0.0525 | 35% |
| K–F | 2.762 | 1 | 0.0087 | 0.0123 | 0.0205 | 0.0294 | 0.0433 | 0.0573 | 34% |
| K–F | 2.762 | 1 | 0.0074 | 0.0096 | 0.0152 | 0.0216 | 0.0316 | 0.0417 | 31% |
| K–F | 2.763 | 1 | 0.0087 | 0.0118 | 0.0193 | 0.0276 | 0.0406 | 0.0537 | 28% |
| K–F | 2.764 | 1 | 0.0073 | 0.0091 | 0.0142 | 0.0201 | 0.0293 | 0.0386 | 33% |
| K–F | 2.767 | 1 | 0.0074 | 0.0098 | 0.0155 | 0.0220 | 0.0322 | 0.0425 | 26% |
| K–F | 2.767 | 1 | 0.0078 | 0.0103 | 0.0166 | 0.0237 | 0.0346 | 0.0458 | 31% |
| K–F | 2.770 | 1 | 0.0073 | 0.0092 | 0.0143 | 0.0203 | 0.0295 | 0.0390 | 31% |
| K–F | 2.770 | 1 | 0.0075 | 0.0095 | 0.0149 | 0.0211 | 0.0308 | 0.0407 | 30% |
| K–F | 2.771 | 1 | 0.0076 | 0.0096 | 0.0151 | 0.0213 | 0.0311 | 0.0411 | 31% |
| K–F | 2.776 | 1 | 0.0077 | 0.0099 | 0.0158 | 0.0224 | 0.0328 | 0.0433 | 25% |
| K–F | 2.782 | 1 | 0.0080 | 0.0104 | 0.0166 | 0.0236 | 0.0345 | 0.0456 | 31% |
| K–F | 2.783 | 1 | 0.0091 | 0.0127 | 0.0211 | 0.0304 | 0.0447 | 0.0592 | 25% |
| K–F | 2.783 | 1 | 0.0078 | 0.0102 | 0.0162 | 0.0231 | 0.0338 | 0.0446 | 30% |
| K–F | 2.785 | 1 | 0.0080 | 0.0107 | 0.0172 | 0.0245 | 0.0359 | 0.0475 | 31% |
| K–F | 2.794 | 1 | 0.0075 | 0.0097 | 0.0154 | 0.0218 | 0.0318 | 0.0420 | 21% |
| K–F | 2.796 | 1 | 0.0075 | 0.0098 | 0.0155 | 0.0220 | 0.0321 | 0.0424 | 21% |
| K–F | 2.797 | 1 | 0.0080 | 0.0111 | 0.0181 | 0.0259 | 0.0380 | 0.0502 | 33% |
| K–F | 2.797 | 1 | 0.0077 | 0.0098 | 0.0156 | 0.0221 | 0.0323 | 0.0426 | 28% |
| K–F | 2.798 | 1 | 0.0091 | 0.0127 | 0.0212 | 0.0305 | 0.0449 | 0.0595 | 20% |
| K–F | 2.798 | 1 | 0.0084 | 0.0113 | 0.0185 | 0.0264 | 0.0388 | 0.0513 | 26% |
| K–F | 2.799 | 1 | 0.0075 | 0.0096 | 0.0152 | 0.0215 | 0.0314 | 0.0415 | 30% |
| K–F | 2.799 | 1 | 0.0084 | 0.0112 | 0.0182 | 0.0260 | 0.0381 | 0.0504 | 32% |
| K–F | 2.801 | 1 | 0.0082 | 0.0110 | 0.0179 | 0.0256 | 0.0375 | 0.0496 | 22% |
| K–F | 2.803 | 1 | 0.0090 | 0.0129 | 0.0216 | 0.0311 | 0.0458 | 0.0607 | 27% |
| K–F | 2.805 | 1 | 0.0099 | 0.0155 | 0.0268 | 0.0389 | 0.0574 | 0.0762 | 29% |
| K–F | 2.806 | 1 | 0.0078 | 0.0103 | 0.0165 | 0.0235 | 0.0344 | 0.0455 | 21% |
| K–F | 2.807 | 1 | 0.0103 | 0.0156 | 0.0268 | 0.0389 | 0.0575 | 0.0763 | 21% |
| K–F | 2.807 | 1 | 0.0079 | 0.0107 | 0.0173 | 0.0247 | 0.0362 | 0.0478 | 23% |
| K–F | 2.807 | 1 | 0.0082 | 0.0107 | 0.0172 | 0.0245 | 0.0359 | 0.0474 | 29% |
| K–F | 2.809 | 1 | 0.0090 | 0.0127 | 0.0211 | 0.0304 | 0.0448 | 0.0593 | 30% |
| K–F | 2.816 | 1 | 0.0101 | 0.0151 | 0.0259 | 0.0376 | 0.0555 | 0.0736 | 19% |
| K–F | 2.817 | 1 | 0.0079 | 0.0104 | 0.0167 | 0.0237 | 0.0348 | 0.0459 | 27% |
| K–F | 2.819 | 1 | 0.0079 | 0.0103 | 0.0164 | 0.0233 | 0.0342 | 0.0451 | 24% |
| K–F | 2.820 | 1 | 0.0095 | 0.0144 | 0.0245 | 0.0355 | 0.0524 | 0.0695 | 26% |
| K–F | 2.820 | 1 | 0.0079 | 0.0107 | 0.0174 | 0.0249 | 0.0364 | 0.0482 | 18% |
| K–F | 2.823 | 1 | 0.0088 | 0.0123 | 0.0204 | 0.0294 | 0.0432 | 0.0572 | 25% |
| K–F | 2.826 | 1 | 0.0079 | 0.0104 | 0.0166 | 0.0237 | 0.0347 | 0.0458 | 24% |
| K–F | 2.828 | 1 | 0.0080 | 0.0107 | 0.0173 | 0.0247 | 0.0362 | 0.0478 | 25% |
| K–F | 2.833 | 1 | 0.0109 | 0.0185 | 0.0328 | 0.0480 | 0.0711 | 0.0944 | 8% |
| K–F | 2.841 | 1 | 0.0077 | 0.0102 | 0.0163 | 0.0232 | 0.0339 | 0.0448 | 23% |
| K–F | 2.842 | 1 | 0.0092 | 0.0130 | 0.0218 | 0.0314 | 0.0463 | 0.0613 | 16% |
| K–F | 2.855 | 1 | 0.0096 | 0.0144 | 0.0246 | 0.0356 | 0.0525 | 0.0696 | 19% |
| K–F | 2.855 | 1 | 0.0086 | 0.0119 | 0.0196 | 0.0281 | 0.0413 | 0.0547 | 21% |
| K–F | 2.859 | 1 | 0.0096 | 0.0138 | 0.0233 | 0.0336 | 0.0496 | 0.0657 | 21% |
| K–F | 2.861 | 1 | 0.0101 | 0.0148 | 0.0253 | 0.0367 | 0.0542 | 0.0718 | 12% |
| K–F | 2.865 | 1 | 0.0091 | 0.0128 | 0.0215 | 0.0309 | 0.0455 | 0.0603 | 16% |
| K–F | 2.865 | 1 | 0.0094 | 0.0136 | 0.0229 | 0.0332 | 0.0489 | 0.0648 | 24% |
| K–F | 2.867 | 1 | 0.0081 | 0.0111 | 0.0180 | 0.0258 | 0.0378 | 0.0500 | 10% |
| K–F | 2.878 | 1 | 0.0099 | 0.0155 | 0.0268 | 0.0390 | 0.0576 | 0.0764 | 15% |
| K–F | 2.878 | 1 | 0.0095 | 0.0140 | 0.0237 | 0.0343 | 0.0507 | 0.0671 | 18% |
| K–F | 2.879 | 1 | 0.0123 | 0.0225 | 0.0406 | 0.0596 | 0.0885 | 0.1176 | 14% |
| K–F | 2.882 | 1 | 0.0099 | 0.0168 | 0.0294 | 0.0428 | 0.0634 | 0.0841 | 17% |
| K–F | 2.894 | 1 | 0.0087 | 0.0124 | 0.0207 | 0.0298 | 0.0439 | 0.0581 | 9% |
| K–F | 2.895 | 1 | 0.0096 | 0.0139 | 0.0236 | 0.0341 | 0.0503 | 0.0666 | 19% |
| K–F | 2.903 | 1 | 0.0083 | 0.0113 | 0.0185 | 0.0264 | 0.0388 | 0.0513 | 10% |
| K–F | 2.923 | 1 | 0.0084 | 0.0122 | 0.0202 | 0.0291 | 0.0427 | 0.0566 | 7% |
| K–F | 2.925 | 1 | 0.0098 | 0.0152 | 0.0262 | 0.0380 | 0.0561 | 0.0744 | 10% |
| K–F | 2.935 | 1 | 0.0090 | 0.0144 | 0.0246 | 0.0356 | 0.0526 | 0.0697 | 13% |
| K–F | 2.943 | 1 | 0.0083 | 0.0118 | 0.0195 | 0.0280 | 0.0411 | 0.0545 | 14% |
| K–F | 2.950 | 1 | 0.0117 | 0.0217 | 0.0392 | 0.0575 | 0.0855 | 0.1135 | 15% |
| K–F | 2.962 | 1 | 0.0104 | 0.0162 | 0.0281 | 0.0409 | 0.0605 | 0.0802 | 1% |
| K–F | 2.985 | 1 | 0.0103 | 0.0159 | 0.0276 | 0.0401 | 0.0593 | 0.0787 | 9% |
| K–F | 2.988 | 1 | 0.0122 | 0.0237 | 0.0431 | 0.0634 | 0.0942 | 0.1252 | 12% |
| K–F | 2.990 | 1 | 0.0089 | 0.0128 | 0.0215 | 0.0309 | 0.0455 | 0.0603 | 11% |
| K–F | 2.992 | 1 | 0.0106 | 0.0172 | 0.0302 | 0.0440 | 0.0651 | 0.0865 | −6% |
| K–F | 3.008 | 1 | 0.0100 | 0.0156 | 0.0270 | 0.0392 | 0.0579 | 0.0768 | 2% |
| K–F | 3.011 | 1 | 0.0123 | 0.0214 | 0.0384 | 0.0563 | 0.0836 | 0.1111 | −5% |
| K–F | 3.023 | 1 | 0.0105 | 0.0168 | 0.0294 | 0.0428 | 0.0633 | 0.0840 | 5% |
| K–F | 3.039 | 1 | 0.0103 | 0.0161 | 0.0279 | 0.0406 | 0.0601 | 0.0797 | 6% |
| K–F | 3.054 | 1 | 0.0168 | 0.0407 | 0.0770 | 0.1143 | 0.1705 | 0.2270 | −12% |
| K–F | 3.101 | 1 | 0.0178 | 0.0421 | 0.0797 | 0.1182 | 0.1764 | 0.2348 | −4% |
| K–F | 3.102 | 1 | 0.0086 | 0.0126 | 0.0210 | 0.0303 | 0.0446 | 0.0591 | −1% |
| K–F | 3.121 | 1 | 0.0113 | 0.0203 | 0.0364 | 0.0533 | 0.0791 | 0.1050 | −3% |
| K–F | 3.133 | 1 | 0.0160 | 0.0384 | 0.0725 | 0.1074 | 0.1603 | 0.2133 | −14% |
| K–F | 3.143 | 1 | 0.0091 | 0.0137 | 0.0232 | 0.0336 | 0.0496 | 0.0657 | −4% |
| Zn–F | 1.958 | 1 | 0.0030 | 0.0031 | 0.0036 | 0.0044 | 0.0059 | 0.0075 | 79% |
| Zn–F | 1.969 | 1 | 0.0031 | 0.0032 | 0.0038 | 0.0047 | 0.0063 | 0.0081 | 85% |
| Zn–F | 1.981 | 1 | 0.0032 | 0.0033 | 0.0038 | 0.0048 | 0.0065 | 0.0083 | 77% |
| Zn–F | 1.988 | 1 | 0.0030 | 0.0032 | 0.0038 | 0.0048 | 0.0065 | 0.0083 | 66% |
| Zn–F | 1.989 | 1 | 0.0029 | 0.0030 | 0.0037 | 0.0046 | 0.0062 | 0.0079 | 64% |
| Zn–F | 1.994 | 1 | 0.0031 | 0.0033 | 0.0040 | 0.0050 | 0.0068 | 0.0087 | 65% |
| Zn–F | 1.997 | 1 | 0.0030 | 0.0032 | 0.0040 | 0.0051 | 0.0069 | 0.0089 | 73% |
| Zn–F | 1.999 | 1 | 0.0030 | 0.0031 | 0.0038 | 0.0048 | 0.0065 | 0.0083 | 63% |
| Zn–F | 2.006 | 1 | 0.0031 | 0.0032 | 0.0039 | 0.0049 | 0.0067 | 0.0086 | 62% |
| Zn–F | 2.016 | 1 | 0.0031 | 0.0034 | 0.0042 | 0.0053 | 0.0073 | 0.0094 | 61% |
| Zn–F | 2.023 | 1 | 0.0032 | 0.0034 | 0.0042 | 0.0053 | 0.0073 | 0.0094 | 60% |
| Zn–F | 2.027 | 1 | 0.0032 | 0.0035 | 0.0044 | 0.0056 | 0.0077 | 0.0100 | 59% |
| Zn–F | 2.045 | 1 | 0.0033 | 0.0036 | 0.0046 | 0.0059 | 0.0082 | 0.0106 | 59% |
| Zn–F | 2.047 | 1 | 0.0034 | 0.0037 | 0.0047 | 0.0060 | 0.0084 | 0.0108 | 59% |
| Zn–F | 2.055 | 1 | 0.0035 | 0.0039 | 0.0051 | 0.0067 | 0.0094 | 0.0121 | 65% |
| Zn–F | 2.061 | 1 | 0.0035 | 0.0038 | 0.0050 | 0.0065 | 0.0091 | 0.0118 | 56% |
| Zn–F | 2.070 | 1 | 0.0036 | 0.0040 | 0.0052 | 0.0068 | 0.0094 | 0.0122 | 54% |
| Zn–F | 2.265 | 1 | 0.0066 | 0.0109 | 0.0186 | 0.0269 | 0.0396 | 0.0525 | 10% |
| Sn–F | 2.002 | 1 | 0.0021 | 0.0021 | 0.0023 | 0.0027 | 0.0034 | 0.0042 | 93% |
| Sn–F | 2.016 | 1 | 0.0022 | 0.0023 | 0.0025 | 0.0029 | 0.0037 | 0.0047 | 91% |
| Sn–F | 2.025 | 1 | 0.0023 | 0.0024 | 0.0026 | 0.0031 | 0.0041 | 0.0051 | 94% |
| Sn–F | 2.027 | 1 | 0.0023 | 0.0023 | 0.0026 | 0.0031 | 0.0040 | 0.0050 | 92% |
| Sn–F | 2.044 | 1 | 0.0025 | 0.0026 | 0.0030 | 0.0037 | 0.0050 | 0.0063 | 93% |
| Sn–F | 2.050 | 1 | 0.0025 | 0.0026 | 0.0029 | 0.0035 | 0.0047 | 0.0060 | 92% |
| Sn–F | 2.065 | 1 | 0.0026 | 0.0027 | 0.0032 | 0.0040 | 0.0053 | 0.0068 | 92% |
| Sn–F | 2.093 | 1 | 0.0027 | 0.0028 | 0.0033 | 0.0041 | 0.0055 | 0.0070 | 89% |
| Sn–F | 2.106 | 1 | 0.0029 | 0.0030 | 0.0036 | 0.0046 | 0.0063 | 0.0080 | 84% |
| Sn–F | 2.121 | 1 | 0.0033 | 0.0035 | 0.0045 | 0.0059 | 0.0082 | 0.0107 | 76% |
| Sn–F | 2.143 | 1 | 0.0027 | 0.0029 | 0.0036 | 0.0046 | 0.0063 | 0.0081 | 75% |
| Sn–F | 2.146 | 1 | 0.0027 | 0.0029 | 0.0036 | 0.0046 | 0.0062 | 0.0080 | 72% |
| Sn–F | 2.150 | 1 | 0.0037 | 0.0049 | 0.0071 | 0.0098 | 0.0140 | 0.0184 | 76% |
| Sn–F | 2.159 | 1 | 0.0028 | 0.0030 | 0.0038 | 0.0048 | 0.0066 | 0.0084 | 69% |
| Sn–F | 2.210 | 1 | 0.0036 | 0.0042 | 0.0057 | 0.0076 | 0.0108 | 0.0141 | 79% |
| Sn–F | 2.226 | 1 | 0.0031 | 0.0036 | 0.0049 | 0.0064 | 0.0090 | 0.0117 | 60% |
| Sn–F | 2.231 | 1 | 0.0049 | 0.0077 | 0.0126 | 0.0180 | 0.0264 | 0.0348 | 58% |
| Sn–F | 2.380 | 1 | 0.0054 | 0.0080 | 0.0130 | 0.0186 | 0.0273 | 0.0360 | 50% |
| Sn–F | 2.488 | 1 | 0.0100 | 0.0228 | 0.0424 | 0.0626 | 0.0932 | 0.1240 | −13% |
| Sn–F | 2.488 | 1 | 0.0071 | 0.0156 | 0.0282 | 0.0413 | 0.0614 | 0.0815 | −2% |
| Sn–F | 2.639 | 1 | 0.0083 | 0.0158 | 0.0284 | 0.0416 | 0.0617 | 0.0819 | 29% |

Where a shell is narrow, a measurement sees its thermal σ² and the static variance of its lengths added together. By kind, and split at any gap of over 0.2 Å, these are:

| Pair | Contacts in the primitive cell | Mean length (Å) | Static variance (Å²) | Thermal σ² at 20 K (Å²) | At 300 K | Range of lengths (Å) | Range of σ² at 300 K |
| --- | --- | --- | --- | --- | --- | --- | --- |
| Mg–F | 24 | 1.984 | 0.0013 | 0.0039 | 0.0059 | 1.933 to 2.086 | 0.0045 to 0.0091 |
| K–F | 117 | 2.804 | 0.0157 | 0.0085 | 0.0296 | 2.512 to 3.143 | 0.0104 to 0.1182 |
| Zn–F | 18 | 2.027 | 0.0043 | 0.0034 | 0.0066 | 1.958 to 2.265 | 0.0044 to 0.0269 |
| Sn–F | 21 | 2.181 | 0.0296 | 0.0038 | 0.0123 | 2.002 to 2.639 | 0.0027 to 0.0626 |

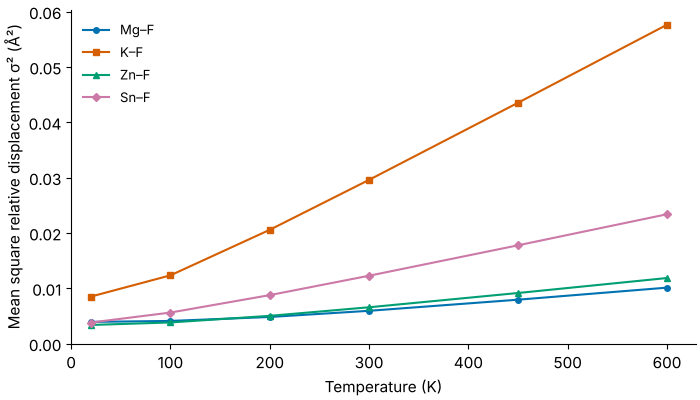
The mean σ² of each kind of near contact in ordering F1-7. A stiff bond has a small value that rises slowly.

#### Pair distribution

Every pair within 13.5 Å adds a Gaussian of variance σ² at its distance. With ρᵢⱼ(r) the pairs of two elements per Å and per atom, each counted from both of its atoms, ρ the atoms per Å³ and w an element's weight, G(r) = Σ wᵢ·wⱼ·ρᵢⱼ(r)/(⟨w⟩²·r) − 4πr·ρ. Here ρ = 1/15.474. For X-rays w is taken as the atomic number, and for neutrons it is the natural element's scattering length in pymatgen's table. At 300 K, in 1/Å²:

| r (Å) | X-rays | neutrons |
| --- | --- | --- |
| 1.20 | −0.97 | −0.97 |
| 1.30 | −1.06 | −1.06 |
| 1.40 | −1.14 | −1.14 |
| 1.50 | −1.22 | −1.22 |
| 1.60 | −1.30 | −1.30 |
| 1.70 | −1.38 | −1.38 |
| 1.80 | −1.35 | −1.24 |
| 1.90 | −0.21 | 0.61 |
| 2.00 | 2.31 | 3.07 |
| 2.10 | 1.26 | 1.13 |
| 2.20 | −0.48 | −0.76 |
| 2.30 | −1.30 | −1.43 |
| 2.40 | −1.39 | −1.40 |
| 2.50 | −0.96 | −0.67 |
| 2.60 | −0.12 | 0.92 |
| 2.70 | 0.79 | 3.06 |
| 2.80 | 1.06 | 4.18 |
| 2.90 | 0.37 | 2.97 |
| 3.00 | −0.70 | 0.69 |
| 3.10 | −1.40 | −0.87 |
| 3.20 | −1.42 | −1.43 |
| 3.30 | −0.70 | −1.35 |
| 3.40 | 0.27 | −1.06 |
| 3.50 | 0.64 | −1.08 |
| 3.60 | 0.45 | −1.37 |
| 3.70 | 0.33 | −1.50 |
| 3.80 | 0.50 | −1.25 |
| 3.90 | 0.91 | −0.55 |
| 4.00 | 1.25 | −0.05 |
| 4.10 | 0.57 | −0.45 |
| 4.20 | −0.13 | −0.79 |
| 4.30 | −0.08 | −0.29 |
| 4.40 | 0.39 | 0.74 |
| 4.50 | 0.67 | 1.47 |
| 4.60 | 0.64 | 1.65 |
| 4.70 | 0.68 | 1.87 |
| 4.80 | 0.78 | 2.21 |
| 4.90 | 0.49 | 2.00 |
| 5.00 | −0.33 | 1.00 |
| 5.10 | −1.25 | −0.27 |
| 5.20 | −1.84 | −1.23 |
| 5.30 | −1.97 | −1.67 |
| 5.40 | −1.67 | −1.58 |
| 5.50 | −1.07 | −1.04 |
| 5.60 | −0.42 | −0.37 |
| 5.70 | −0.21 | −0.09 |
| 5.80 | −0.33 | −0.09 |
| 5.90 | −0.19 | 0.14 |
| 6.00 | 0.11 | 0.50 |
| 6.10 | 0.13 | 0.56 |
| 6.20 | 0.21 | 0.66 |
| 6.30 | 0.60 | 0.97 |
| 6.40 | 1.02 | 0.96 |
| 6.50 | 1.39 | 0.50 |
| 6.60 | 1.63 | −0.08 |
| 6.70 | 1.38 | −0.61 |
| 6.80 | 0.65 | −1.06 |
| 6.90 | 0.00 | −1.29 |
| 7.00 | −0.15 | −1.09 |
| 7.10 | 0.20 | −0.32 |
| 7.20 | 0.69 | 0.76 |
| 7.30 | 0.82 | 1.57 |
| 7.40 | 0.57 | 1.79 |
| 7.50 | 0.11 | 1.37 |
| 7.60 | −0.52 | 0.40 |
| 7.70 | −1.20 | −0.80 |
| 7.80 | −1.61 | −1.69 |
| 7.90 | −1.39 | −1.86 |
| 8.00 | −0.70 | −1.34 |

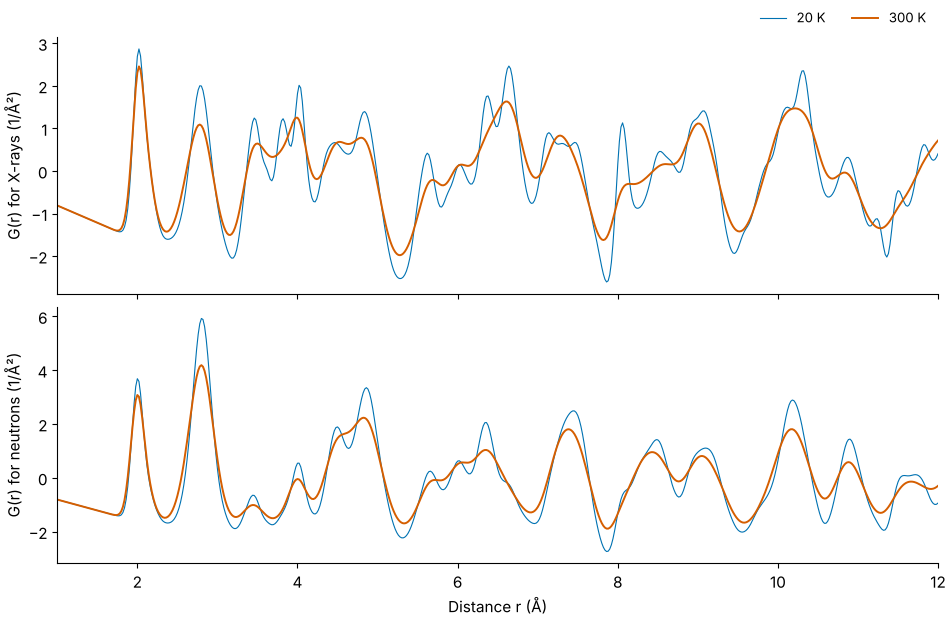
The reduced pair distribution function of ordering F1-7 at 20 and 300 K, weighted for X-rays and for neutrons. The peaks' widths come from harmonic vibration alone, with no instrument's blur.

#### Kinetic energies and isotopes

An atom's kinetic energy K is half of its share of every mode's energy, and its mean force constant is its mass times its mean square angular frequency. K exceeds the classical 3kT/2 by an amount that, when hot, goes as the force constant over the mass, so among one element's sites the stiffest draws the heavy isotopes most. Modes too soft to count elsewhere are given their classical energy here. For a nominal isotope one unit heavier than the element's mean mass m, whether or not it has one, ln β = (K/kT − 3/2)/(m + 1), to first order in the mass. For the first site below at 300 K that is (43.265/25.852 − 1.5)/(19.00 + 1) = 8.68×10⁻³. Between two phases at equilibrium the difference of their 1000 ln β is the vibrational part of the fractionation, per thousand. In the heaviest elements the nucleus's size matters more.

| Element | Atoms | Nearest neighbour (Å) | K at 20 K (meV) | K at 300 K | K at 600 K | Force constant (N/m) | 1000 ln β at 300 K | At 600 K |
| --- | --- | --- | --- | --- | --- | --- | --- | --- |
| F | 1 | 1.949 | 21.073 | 43.265 | 79.872 | 71 | 8.68 | 2.24 |
| F | 1 | 1.968 | 25.197 | 44.985 | 80.787 | 99 | 12.01 | 3.12 |
| F | 1 | 2.150 | 21.347 | 43.321 | 79.894 | 71 | 8.79 | 2.26 |
| F | 1 | 2.121 | 23.602 | 44.071 | 80.284 | 83 | 10.24 | 2.64 |
| F | 1 | 1.945 | 22.533 | 44.248 | 80.411 | 87 | 10.58 | 2.76 |
| F | 1 | 1.977 | 25.217 | 45.154 | 80.884 | 102 | 12.33 | 3.22 |
| F | 1 | 2.028 | 24.469 | 44.385 | 80.448 | 88 | 10.85 | 2.80 |
| F | 1 | 1.938 | 25.644 | 45.567 | 81.115 | 109 | 13.13 | 3.44 |
| F | 1 | 1.935 | 24.507 | 45.148 | 80.897 | 102 | 12.32 | 3.23 |
| F | 1 | 1.937 | 25.034 | 45.449 | 81.059 | 107 | 12.90 | 3.39 |
| F | 1 | 1.988 | 25.340 | 45.195 | 80.902 | 102 | 12.41 | 3.24 |
| F | 1 | 2.022 | 24.088 | 44.374 | 80.449 | 88 | 10.82 | 2.80 |
| F | 1 | 1.958 | 21.580 | 43.543 | 80.022 | 75 | 9.22 | 2.38 |
| F | 1 | 1.967 | 22.538 | 43.770 | 80.131 | 78 | 9.66 | 2.49 |
| F | 1 | 2.044 | 23.405 | 44.796 | 80.700 | 96 | 11.64 | 3.04 |
| F | 1 | 2.016 | 23.513 | 44.857 | 80.743 | 98 | 11.76 | 3.08 |
| F | 1 | 1.996 | 25.211 | 45.256 | 80.929 | 103 | 12.53 | 3.26 |
| F | 1 | 2.012 | 20.091 | 42.749 | 79.593 | 62 | 7.68 | 1.97 |
| F | 1 | 2.106 | 26.772 | 45.510 | 81.043 | 106 | 13.02 | 3.37 |
| F | 1 | 2.002 | 24.408 | 45.562 | 81.132 | 110 | 13.12 | 3.46 |
| F | 1 | 2.050 | 22.814 | 44.313 | 80.433 | 88 | 10.71 | 2.78 |
| F | 1 | 2.065 | 22.447 | 44.104 | 80.323 | 84 | 10.30 | 2.68 |
| F | 1 | 2.025 | 23.291 | 44.681 | 80.639 | 94 | 11.42 | 2.98 |
| F | 1 | 2.027 | 23.581 | 44.827 | 80.720 | 97 | 11.70 | 3.06 |
| F | 1 | 1.981 | 25.765 | 45.232 | 80.916 | 103 | 12.48 | 3.25 |
| F | 1 | 1.969 | 20.999 | 43.331 | 79.908 | 72 | 8.81 | 2.27 |
| F | 1 | 1.933 | 26.237 | 45.833 | 81.268 | 114 | 13.65 | 3.59 |
| F | 1 | 1.981 | 20.679 | 43.204 | 79.842 | 70 | 8.56 | 2.21 |
| F | 1 | 1.990 | 24.634 | 44.658 | 80.606 | 93 | 11.37 | 2.95 |
| F | 1 | 1.994 | 25.008 | 44.931 | 80.759 | 98 | 11.90 | 3.10 |
| F | 1 | 1.988 | 24.830 | 44.939 | 80.768 | 98 | 11.92 | 3.11 |
| F | 1 | 1.971 | 25.421 | 45.129 | 80.865 | 101 | 12.28 | 3.20 |
| F | 1 | 1.989 | 25.141 | 45.355 | 81.008 | 106 | 12.72 | 3.34 |
| F | 1 | 2.006 | 24.986 | 45.025 | 80.816 | 100 | 12.08 | 3.15 |
| F | 1 | 1.992 | 24.973 | 44.924 | 80.754 | 98 | 11.89 | 3.09 |
| F | 1 | 1.977 | 25.425 | 45.205 | 80.910 | 103 | 12.43 | 3.24 |
| Mg | 1 | 1.967 | 32.718 | 48.375 | 82.585 | 197 | 14.67 | 3.84 |
| Mg | 1 | 1.935 | 33.311 | 48.810 | 82.832 | 207 | 15.34 | 4.03 |
| Mg | 1 | 1.971 | 33.169 | 48.523 | 82.660 | 200 | 14.90 | 3.90 |
| Mg | 1 | 1.933 | 34.162 | 49.196 | 83.039 | 215 | 15.93 | 4.19 |
| K | 1 | 2.666 | 10.707 | 39.885 | 78.114 | 35 | 1.07 | 0.27 |
| K | 1 | 2.607 | 13.300 | 40.454 | 78.403 | 53 | 1.62 | 0.41 |
| K | 1 | 2.626 | 12.604 | 40.296 | 78.323 | 48 | 1.46 | 0.37 |
| K | 1 | 2.706 | 13.498 | 40.464 | 78.408 | 53 | 1.63 | 0.41 |
| K | 1 | 2.565 | 11.232 | 40.048 | 78.197 | 40 | 1.23 | 0.31 |
| K | 1 | 2.582 | 12.867 | 40.366 | 78.358 | 50 | 1.53 | 0.39 |
| K | 1 | 2.512 | 13.259 | 40.479 | 78.417 | 54 | 1.64 | 0.42 |
| K | 1 | 2.580 | 12.442 | 40.246 | 78.297 | 46 | 1.42 | 0.36 |
| K | 1 | 2.682 | 13.384 | 40.444 | 78.398 | 52 | 1.61 | 0.41 |
| K | 1 | 2.678 | 13.554 | 40.489 | 78.421 | 54 | 1.65 | 0.42 |
| K | 1 | 2.667 | 13.832 | 40.555 | 78.455 | 56 | 1.71 | 0.43 |
| K | 1 | 2.783 | 10.328 | 39.801 | 78.072 | 32 | 0.99 | 0.25 |
| Zn | 1 | 1.958 | 19.250 | 42.562 | 79.502 | 204 | 2.21 | 0.57 |
| Zn | 1 | 1.969 | 18.246 | 42.347 | 79.392 | 192 | 2.08 | 0.53 |
| Zn | 1 | 1.981 | 18.873 | 42.406 | 79.419 | 195 | 2.11 | 0.54 |
| Sn | 1 | 2.121 | 13.920 | 41.074 | 78.736 | 224 | 0.74 | 0.19 |
| Sn | 1 | 2.016 | 10.982 | 40.663 | 78.534 | 187 | 0.61 | 0.16 |
| Sn | 1 | 2.027 | 11.856 | 40.968 | 78.693 | 217 | 0.71 | 0.18 |
| Sn | 1 | 2.002 | 11.897 | 41.000 | 78.714 | 221 | 0.72 | 0.19 |
| Sn | 1 | 2.025 | 11.507 | 40.881 | 78.649 | 208 | 0.68 | 0.18 |

### Ordering F1-1

The phonons are the learned potential's, from a supercell of 2940 atoms and a mesh of 8×8×4 wave vectors. Distances are those of its static structure, with no thermal expansion.

#### Near contacts

Each row is a set of contacts that symmetry makes equal, in the first shell of its two elements. Two elements are listed if their shortest distance is within 1.25 times the larger of their nearest-neighbour distances. A shell ends at the widest gap in their distances that begins within 1.35 times the shortest. σ² is in Å². The last column is the share of the two atoms' separate motion at 300 K that their moving together removes.

| Pair | Length (Å) | In the primitive cell | σ² at 20 K | σ² at 100 K | σ² at 200 K | σ² at 300 K | σ² at 450 K | σ² at 600 K | Correlation |
| --- | --- | --- | --- | --- | --- | --- | --- | --- | --- |
| Mg–F | 1.933 | 1 | 0.0036 | 0.0036 | 0.0040 | 0.0048 | 0.0062 | 0.0078 | 76% |
| Mg–F | 1.936 | 1 | 0.0034 | 0.0035 | 0.0039 | 0.0046 | 0.0059 | 0.0075 | 75% |
| Mg–F | 1.938 | 1 | 0.0034 | 0.0035 | 0.0039 | 0.0047 | 0.0061 | 0.0076 | 68% |
| Mg–F | 1.939 | 1 | 0.0034 | 0.0035 | 0.0039 | 0.0047 | 0.0060 | 0.0076 | 70% |
| Mg–F | 1.939 | 1 | 0.0034 | 0.0035 | 0.0039 | 0.0046 | 0.0060 | 0.0075 | 69% |
| Mg–F | 1.947 | 1 | 0.0036 | 0.0037 | 0.0042 | 0.0050 | 0.0065 | 0.0082 | 68% |
| Mg–F | 1.950 | 1 | 0.0039 | 0.0039 | 0.0044 | 0.0054 | 0.0071 | 0.0090 | 77% |
| Mg–F | 1.957 | 1 | 0.0035 | 0.0036 | 0.0042 | 0.0050 | 0.0066 | 0.0083 | 72% |
| Mg–F | 1.965 | 1 | 0.0037 | 0.0038 | 0.0043 | 0.0052 | 0.0069 | 0.0088 | 65% |
| Mg–F | 1.965 | 1 | 0.0036 | 0.0038 | 0.0043 | 0.0052 | 0.0068 | 0.0086 | 66% |
| Mg–F | 1.969 | 1 | 0.0036 | 0.0038 | 0.0043 | 0.0052 | 0.0068 | 0.0086 | 61% |
| Mg–F | 1.971 | 1 | 0.0037 | 0.0038 | 0.0044 | 0.0053 | 0.0069 | 0.0088 | 63% |
| Mg–F | 1.979 | 1 | 0.0038 | 0.0039 | 0.0045 | 0.0054 | 0.0072 | 0.0091 | 61% |
| Mg–F | 1.980 | 1 | 0.0038 | 0.0040 | 0.0046 | 0.0057 | 0.0075 | 0.0096 | 70% |
| Mg–F | 1.990 | 1 | 0.0039 | 0.0040 | 0.0047 | 0.0058 | 0.0077 | 0.0098 | 60% |
| Mg–F | 1.991 | 1 | 0.0040 | 0.0042 | 0.0049 | 0.0060 | 0.0081 | 0.0103 | 62% |
| Mg–F | 1.993 | 1 | 0.0039 | 0.0040 | 0.0047 | 0.0058 | 0.0077 | 0.0098 | 59% |
| Mg–F | 1.995 | 1 | 0.0039 | 0.0040 | 0.0047 | 0.0058 | 0.0077 | 0.0098 | 58% |
| Mg–F | 2.006 | 1 | 0.0041 | 0.0043 | 0.0051 | 0.0063 | 0.0085 | 0.0109 | 68% |
| Mg–F | 2.011 | 1 | 0.0041 | 0.0043 | 0.0051 | 0.0063 | 0.0085 | 0.0109 | 58% |
| Mg–F | 2.015 | 1 | 0.0048 | 0.0051 | 0.0064 | 0.0083 | 0.0114 | 0.0148 | 63% |
| Mg–F | 2.022 | 1 | 0.0042 | 0.0045 | 0.0055 | 0.0069 | 0.0094 | 0.0121 | 66% |
| Mg–F | 2.022 | 1 | 0.0042 | 0.0044 | 0.0053 | 0.0067 | 0.0090 | 0.0116 | 56% |
| Mg–F | 2.044 | 1 | 0.0045 | 0.0048 | 0.0059 | 0.0075 | 0.0103 | 0.0132 | 52% |
| K–F | 2.513 | 1 | 0.0049 | 0.0056 | 0.0077 | 0.0104 | 0.0148 | 0.0193 | 66% |
| K–F | 2.562 | 1 | 0.0056 | 0.0066 | 0.0097 | 0.0133 | 0.0192 | 0.0252 | 68% |
| K–F | 2.567 | 1 | 0.0058 | 0.0072 | 0.0108 | 0.0150 | 0.0217 | 0.0286 | 69% |
| K–F | 2.578 | 1 | 0.0057 | 0.0068 | 0.0099 | 0.0137 | 0.0197 | 0.0258 | 57% |
| K–F | 2.581 | 1 | 0.0060 | 0.0073 | 0.0109 | 0.0151 | 0.0219 | 0.0287 | 58% |
| K–F | 2.608 | 1 | 0.0064 | 0.0076 | 0.0113 | 0.0157 | 0.0226 | 0.0298 | 60% |
| K–F | 2.618 | 1 | 0.0062 | 0.0072 | 0.0105 | 0.0145 | 0.0209 | 0.0275 | 54% |
| K–F | 2.634 | 1 | 0.0060 | 0.0074 | 0.0111 | 0.0155 | 0.0224 | 0.0294 | 50% |
| K–F | 2.638 | 1 | 0.0071 | 0.0088 | 0.0136 | 0.0192 | 0.0280 | 0.0369 | 61% |
| K–F | 2.647 | 1 | 0.0073 | 0.0094 | 0.0148 | 0.0210 | 0.0306 | 0.0404 | 62% |
| K–F | 2.656 | 1 | 0.0072 | 0.0098 | 0.0156 | 0.0221 | 0.0323 | 0.0426 | 37% |
| K–F | 2.668 | 1 | 0.0073 | 0.0093 | 0.0145 | 0.0204 | 0.0298 | 0.0393 | 50% |
| K–F | 2.673 | 1 | 0.0072 | 0.0090 | 0.0140 | 0.0198 | 0.0288 | 0.0380 | 48% |
| K–F | 2.679 | 1 | 0.0071 | 0.0090 | 0.0139 | 0.0196 | 0.0286 | 0.0377 | 44% |
| K–F | 2.681 | 1 | 0.0078 | 0.0102 | 0.0164 | 0.0233 | 0.0341 | 0.0451 | 43% |
| K–F | 2.681 | 1 | 0.0076 | 0.0095 | 0.0148 | 0.0210 | 0.0306 | 0.0404 | 42% |
| K–F | 2.684 | 1 | 0.0075 | 0.0097 | 0.0153 | 0.0217 | 0.0317 | 0.0419 | 46% |
| K–F | 2.685 | 1 | 0.0068 | 0.0082 | 0.0125 | 0.0174 | 0.0253 | 0.0333 | 44% |
| K–F | 2.690 | 1 | 0.0072 | 0.0090 | 0.0140 | 0.0197 | 0.0287 | 0.0378 | 46% |
| K–F | 2.692 | 1 | 0.0073 | 0.0094 | 0.0147 | 0.0208 | 0.0303 | 0.0400 | 43% |
| K–F | 2.692 | 1 | 0.0078 | 0.0108 | 0.0176 | 0.0252 | 0.0369 | 0.0488 | 47% |
| K–F | 2.696 | 1 | 0.0070 | 0.0086 | 0.0133 | 0.0187 | 0.0271 | 0.0358 | 37% |
| K–F | 2.703 | 1 | 0.0070 | 0.0085 | 0.0129 | 0.0181 | 0.0263 | 0.0347 | 39% |
| K–F | 2.707 | 1 | 0.0071 | 0.0087 | 0.0135 | 0.0189 | 0.0275 | 0.0363 | 43% |
| K–F | 2.709 | 1 | 0.0069 | 0.0091 | 0.0144 | 0.0203 | 0.0296 | 0.0391 | 47% |
| K–F | 2.711 | 1 | 0.0082 | 0.0111 | 0.0181 | 0.0260 | 0.0381 | 0.0504 | 41% |
| K–F | 2.711 | 1 | 0.0068 | 0.0081 | 0.0121 | 0.0170 | 0.0246 | 0.0324 | 38% |
| K–F | 2.718 | 1 | 0.0072 | 0.0109 | 0.0183 | 0.0262 | 0.0385 | 0.0509 | 25% |
| K–F | 2.720 | 1 | 0.0076 | 0.0096 | 0.0152 | 0.0215 | 0.0315 | 0.0415 | 40% |
| K–F | 2.727 | 1 | 0.0073 | 0.0092 | 0.0144 | 0.0203 | 0.0296 | 0.0390 | 38% |
| K–F | 2.729 | 1 | 0.0074 | 0.0092 | 0.0143 | 0.0202 | 0.0295 | 0.0389 | 33% |
| K–F | 2.729 | 1 | 0.0082 | 0.0107 | 0.0173 | 0.0247 | 0.0361 | 0.0478 | 35% |
| K–F | 2.730 | 1 | 0.0072 | 0.0091 | 0.0141 | 0.0200 | 0.0291 | 0.0384 | 36% |
| K–F | 2.733 | 1 | 0.0074 | 0.0091 | 0.0141 | 0.0199 | 0.0290 | 0.0382 | 36% |
| K–F | 2.738 | 1 | 0.0076 | 0.0097 | 0.0152 | 0.0216 | 0.0316 | 0.0417 | 34% |
| K–F | 2.738 | 1 | 0.0076 | 0.0097 | 0.0154 | 0.0219 | 0.0320 | 0.0422 | 37% |
| K–F | 2.738 | 1 | 0.0071 | 0.0089 | 0.0137 | 0.0193 | 0.0282 | 0.0371 | 36% |
| K–F | 2.747 | 1 | 0.0079 | 0.0102 | 0.0163 | 0.0232 | 0.0340 | 0.0449 | 33% |
| K–F | 2.750 | 1 | 0.0086 | 0.0120 | 0.0199 | 0.0285 | 0.0420 | 0.0555 | 35% |
| K–F | 2.750 | 1 | 0.0073 | 0.0090 | 0.0140 | 0.0197 | 0.0287 | 0.0379 | 34% |
| K–F | 2.752 | 1 | 0.0075 | 0.0095 | 0.0148 | 0.0210 | 0.0307 | 0.0405 | 29% |
| K–F | 2.759 | 1 | 0.0085 | 0.0118 | 0.0195 | 0.0280 | 0.0411 | 0.0544 | 37% |
| K–F | 2.762 | 1 | 0.0074 | 0.0094 | 0.0148 | 0.0209 | 0.0305 | 0.0402 | 32% |
| K–F | 2.763 | 1 | 0.0073 | 0.0091 | 0.0141 | 0.0199 | 0.0290 | 0.0383 | 33% |
| K–F | 2.765 | 1 | 0.0072 | 0.0090 | 0.0139 | 0.0196 | 0.0286 | 0.0377 | 31% |
| K–F | 2.767 | 1 | 0.0087 | 0.0117 | 0.0191 | 0.0274 | 0.0403 | 0.0533 | 27% |
| K–F | 2.767 | 1 | 0.0077 | 0.0098 | 0.0155 | 0.0221 | 0.0322 | 0.0426 | 31% |
| K–F | 2.768 | 1 | 0.0074 | 0.0097 | 0.0153 | 0.0217 | 0.0317 | 0.0418 | 30% |
| K–F | 2.769 | 1 | 0.0087 | 0.0119 | 0.0196 | 0.0282 | 0.0414 | 0.0548 | 26% |
| K–F | 2.770 | 1 | 0.0076 | 0.0095 | 0.0149 | 0.0212 | 0.0309 | 0.0408 | 31% |
| K–F | 2.772 | 1 | 0.0074 | 0.0098 | 0.0156 | 0.0221 | 0.0323 | 0.0426 | 25% |
| K–F | 2.776 | 1 | 0.0077 | 0.0099 | 0.0157 | 0.0224 | 0.0327 | 0.0432 | 24% |
| K–F | 2.779 | 1 | 0.0086 | 0.0117 | 0.0193 | 0.0277 | 0.0406 | 0.0538 | 22% |
| K–F | 2.781 | 1 | 0.0083 | 0.0113 | 0.0185 | 0.0265 | 0.0389 | 0.0514 | 27% |
| K–F | 2.781 | 1 | 0.0075 | 0.0095 | 0.0150 | 0.0213 | 0.0311 | 0.0410 | 31% |
| K–F | 2.781 | 1 | 0.0077 | 0.0098 | 0.0154 | 0.0219 | 0.0320 | 0.0423 | 31% |
| K–F | 2.785 | 1 | 0.0080 | 0.0106 | 0.0170 | 0.0243 | 0.0355 | 0.0470 | 31% |
| K–F | 2.786 | 1 | 0.0074 | 0.0095 | 0.0150 | 0.0213 | 0.0311 | 0.0410 | 21% |
| K–F | 2.787 | 1 | 0.0075 | 0.0099 | 0.0157 | 0.0223 | 0.0325 | 0.0430 | 26% |
| K–F | 2.788 | 1 | 0.0080 | 0.0105 | 0.0169 | 0.0241 | 0.0353 | 0.0466 | 28% |
| K–F | 2.792 | 1 | 0.0078 | 0.0103 | 0.0164 | 0.0234 | 0.0342 | 0.0452 | 22% |
| K–F | 2.793 | 1 | 0.0075 | 0.0096 | 0.0152 | 0.0216 | 0.0315 | 0.0416 | 21% |
| K–F | 2.798 | 1 | 0.0076 | 0.0098 | 0.0154 | 0.0219 | 0.0320 | 0.0423 | 28% |
| K–F | 2.801 | 1 | 0.0100 | 0.0149 | 0.0255 | 0.0370 | 0.0547 | 0.0725 | 21% |
| K–F | 2.801 | 1 | 0.0075 | 0.0096 | 0.0152 | 0.0215 | 0.0314 | 0.0414 | 30% |
| K–F | 2.801 | 1 | 0.0084 | 0.0111 | 0.0181 | 0.0259 | 0.0380 | 0.0503 | 32% |
| K–F | 2.804 | 1 | 0.0081 | 0.0112 | 0.0183 | 0.0262 | 0.0385 | 0.0510 | 32% |
| K–F | 2.805 | 1 | 0.0081 | 0.0106 | 0.0170 | 0.0242 | 0.0354 | 0.0468 | 28% |
| K–F | 2.808 | 1 | 0.0091 | 0.0132 | 0.0222 | 0.0320 | 0.0472 | 0.0625 | 26% |
| K–F | 2.814 | 1 | 0.0080 | 0.0107 | 0.0172 | 0.0246 | 0.0361 | 0.0477 | 20% |
| K–F | 2.816 | 1 | 0.0102 | 0.0161 | 0.0279 | 0.0406 | 0.0600 | 0.0796 | 27% |
| K–F | 2.818 | 1 | 0.0079 | 0.0103 | 0.0165 | 0.0235 | 0.0344 | 0.0455 | 27% |
| K–F | 2.819 | 1 | 0.0076 | 0.0098 | 0.0154 | 0.0219 | 0.0320 | 0.0423 | 26% |
| K–F | 2.820 | 1 | 0.0076 | 0.0097 | 0.0154 | 0.0218 | 0.0319 | 0.0421 | 25% |
| K–F | 2.821 | 1 | 0.0091 | 0.0128 | 0.0214 | 0.0309 | 0.0455 | 0.0602 | 28% |
| K–F | 2.824 | 1 | 0.0089 | 0.0123 | 0.0204 | 0.0293 | 0.0431 | 0.0570 | 19% |
| K–F | 2.824 | 1 | 0.0102 | 0.0151 | 0.0259 | 0.0376 | 0.0556 | 0.0737 | 18% |
| K–F | 2.826 | 1 | 0.0079 | 0.0108 | 0.0175 | 0.0249 | 0.0366 | 0.0483 | 17% |
| K–F | 2.828 | 1 | 0.0096 | 0.0146 | 0.0250 | 0.0362 | 0.0534 | 0.0708 | 26% |
| K–F | 2.830 | 1 | 0.0112 | 0.0195 | 0.0346 | 0.0507 | 0.0752 | 0.0998 | 9% |
| K–F | 2.831 | 1 | 0.0080 | 0.0107 | 0.0172 | 0.0246 | 0.0360 | 0.0476 | 24% |
| K–F | 2.837 | 1 | 0.0089 | 0.0126 | 0.0210 | 0.0303 | 0.0445 | 0.0589 | 23% |
| K–F | 2.846 | 1 | 0.0080 | 0.0107 | 0.0173 | 0.0248 | 0.0363 | 0.0480 | 21% |
| K–F | 2.846 | 1 | 0.0098 | 0.0140 | 0.0237 | 0.0343 | 0.0505 | 0.0670 | 14% |
| K–F | 2.851 | 1 | 0.0084 | 0.0115 | 0.0188 | 0.0269 | 0.0395 | 0.0523 | 20% |
| K–F | 2.853 | 1 | 0.0085 | 0.0117 | 0.0193 | 0.0277 | 0.0407 | 0.0539 | 21% |
| K–F | 2.855 | 1 | 0.0090 | 0.0126 | 0.0211 | 0.0304 | 0.0447 | 0.0592 | 22% |
| K–F | 2.862 | 1 | 0.0097 | 0.0148 | 0.0254 | 0.0369 | 0.0544 | 0.0722 | 18% |
| K–F | 2.864 | 1 | 0.0095 | 0.0154 | 0.0267 | 0.0389 | 0.0574 | 0.0762 | 21% |
| K–F | 2.866 | 1 | 0.0081 | 0.0110 | 0.0178 | 0.0255 | 0.0374 | 0.0495 | 10% |
| K–F | 2.870 | 1 | 0.0119 | 0.0212 | 0.0380 | 0.0557 | 0.0828 | 0.1099 | 16% |
| K–F | 2.870 | 1 | 0.0093 | 0.0135 | 0.0229 | 0.0330 | 0.0487 | 0.0645 | 22% |
| K–F | 2.882 | 1 | 0.0083 | 0.0116 | 0.0190 | 0.0273 | 0.0400 | 0.0530 | 12% |
| K–F | 2.890 | 1 | 0.0100 | 0.0160 | 0.0278 | 0.0404 | 0.0598 | 0.0793 | 13% |
| K–F | 2.890 | 1 | 0.0096 | 0.0141 | 0.0239 | 0.0346 | 0.0511 | 0.0677 | 17% |
| K–F | 2.891 | 1 | 0.0084 | 0.0115 | 0.0189 | 0.0270 | 0.0397 | 0.0525 | 10% |
| K–F | 2.900 | 1 | 0.0097 | 0.0143 | 0.0243 | 0.0352 | 0.0519 | 0.0688 | 17% |
| K–F | 2.912 | 1 | 0.0093 | 0.0149 | 0.0257 | 0.0372 | 0.0550 | 0.0729 | 14% |
| K–F | 2.920 | 1 | 0.0101 | 0.0159 | 0.0275 | 0.0400 | 0.0592 | 0.0785 | 9% |
| K–F | 2.927 | 1 | 0.0084 | 0.0121 | 0.0200 | 0.0288 | 0.0423 | 0.0560 | 7% |
| K–F | 2.942 | 1 | 0.0087 | 0.0126 | 0.0211 | 0.0303 | 0.0446 | 0.0591 | 12% |
| K–F | 2.950 | 1 | 0.0117 | 0.0218 | 0.0393 | 0.0577 | 0.0857 | 0.1138 | 15% |
| K–F | 2.956 | 1 | 0.0101 | 0.0158 | 0.0273 | 0.0396 | 0.0586 | 0.0777 | −2% |
| K–F | 2.962 | 1 | 0.0102 | 0.0157 | 0.0272 | 0.0395 | 0.0584 | 0.0774 | 11% |
| K–F | 2.969 | 1 | 0.0104 | 0.0160 | 0.0277 | 0.0403 | 0.0596 | 0.0790 | 1% |
| K–F | 2.985 | 1 | 0.0122 | 0.0238 | 0.0433 | 0.0637 | 0.0947 | 0.1259 | 12% |
| K–F | 2.986 | 1 | 0.0099 | 0.0153 | 0.0264 | 0.0383 | 0.0566 | 0.0751 | 9% |
| K–F | 3.002 | 1 | 0.0094 | 0.0139 | 0.0236 | 0.0341 | 0.0503 | 0.0667 | 8% |
| K–F | 3.012 | 1 | 0.0122 | 0.0209 | 0.0374 | 0.0548 | 0.0814 | 0.1081 | −4% |
| K–F | 3.024 | 1 | 0.0100 | 0.0157 | 0.0271 | 0.0394 | 0.0582 | 0.0772 | 2% |
| K–F | 3.035 | 1 | 0.0160 | 0.0375 | 0.0707 | 0.1049 | 0.1564 | 0.2081 | −8% |
| K–F | 3.041 | 1 | 0.0104 | 0.0163 | 0.0283 | 0.0412 | 0.0610 | 0.0809 | 5% |
| K–F | 3.098 | 1 | 0.0085 | 0.0125 | 0.0209 | 0.0301 | 0.0442 | 0.0586 | −1% |
| K–F | 3.123 | 1 | 0.0088 | 0.0129 | 0.0218 | 0.0314 | 0.0462 | 0.0612 | −2% |
| K–F | 3.133 | 1 | 0.0182 | 0.0434 | 0.0823 | 0.1222 | 0.1824 | 0.2428 | −6% |
| K–F | 3.141 | 1 | 0.0112 | 0.0203 | 0.0364 | 0.0533 | 0.0791 | 0.1051 | −4% |
| K–F | 3.152 | 1 | 0.0161 | 0.0390 | 0.0736 | 0.1091 | 0.1628 | 0.2167 | −15% |
| Zn–F | 1.970 | 1 | 0.0031 | 0.0032 | 0.0037 | 0.0046 | 0.0063 | 0.0080 | 83% |
| Zn–F | 1.972 | 1 | 0.0031 | 0.0032 | 0.0037 | 0.0046 | 0.0061 | 0.0078 | 78% |
| Zn–F | 2.000 | 1 | 0.0035 | 0.0039 | 0.0050 | 0.0065 | 0.0090 | 0.0117 | 69% |
| Zn–F | 2.001 | 1 | 0.0030 | 0.0032 | 0.0039 | 0.0049 | 0.0067 | 0.0086 | 66% |
| Zn–F | 2.012 | 1 | 0.0032 | 0.0035 | 0.0043 | 0.0055 | 0.0076 | 0.0098 | 71% |
| Zn–F | 2.013 | 1 | 0.0031 | 0.0033 | 0.0040 | 0.0051 | 0.0069 | 0.0089 | 62% |
| Zn–F | 2.013 | 1 | 0.0031 | 0.0033 | 0.0041 | 0.0053 | 0.0072 | 0.0093 | 61% |
| Zn–F | 2.016 | 1 | 0.0031 | 0.0034 | 0.0043 | 0.0054 | 0.0075 | 0.0096 | 63% |
| Zn–F | 2.017 | 1 | 0.0032 | 0.0034 | 0.0042 | 0.0054 | 0.0073 | 0.0095 | 63% |
| Zn–F | 2.023 | 1 | 0.0032 | 0.0035 | 0.0043 | 0.0055 | 0.0076 | 0.0097 | 59% |
| Zn–F | 2.025 | 1 | 0.0033 | 0.0035 | 0.0044 | 0.0057 | 0.0078 | 0.0101 | 61% |
| Zn–F | 2.036 | 1 | 0.0033 | 0.0035 | 0.0044 | 0.0056 | 0.0078 | 0.0100 | 59% |
| Zn–F | 2.042 | 1 | 0.0033 | 0.0036 | 0.0045 | 0.0058 | 0.0080 | 0.0104 | 59% |
| Zn–F | 2.044 | 1 | 0.0034 | 0.0038 | 0.0050 | 0.0065 | 0.0090 | 0.0116 | 67% |
| Zn–F | 2.058 | 1 | 0.0036 | 0.0040 | 0.0051 | 0.0067 | 0.0093 | 0.0121 | 56% |
| Zn–F | 2.065 | 1 | 0.0035 | 0.0039 | 0.0050 | 0.0066 | 0.0091 | 0.0119 | 55% |
| Zn–F | 2.069 | 1 | 0.0036 | 0.0040 | 0.0053 | 0.0070 | 0.0098 | 0.0127 | 56% |
| Zn–F | 2.227 | 1 | 0.0060 | 0.0091 | 0.0151 | 0.0216 | 0.0317 | 0.0419 | 20% |
| Sn–F | 2.000 | 1 | 0.0021 | 0.0021 | 0.0023 | 0.0026 | 0.0033 | 0.0042 | 92% |
| Sn–F | 2.016 | 1 | 0.0022 | 0.0023 | 0.0025 | 0.0029 | 0.0037 | 0.0047 | 91% |
| Sn–F | 2.024 | 1 | 0.0023 | 0.0024 | 0.0026 | 0.0031 | 0.0040 | 0.0050 | 94% |
| Sn–F | 2.027 | 1 | 0.0023 | 0.0023 | 0.0026 | 0.0031 | 0.0040 | 0.0050 | 92% |
| Sn–F | 2.043 | 1 | 0.0025 | 0.0026 | 0.0030 | 0.0037 | 0.0050 | 0.0063 | 93% |
| Sn–F | 2.049 | 1 | 0.0025 | 0.0026 | 0.0029 | 0.0035 | 0.0047 | 0.0059 | 92% |
| Sn–F | 2.063 | 1 | 0.0026 | 0.0027 | 0.0032 | 0.0039 | 0.0052 | 0.0067 | 92% |
| Sn–F | 2.090 | 1 | 0.0027 | 0.0028 | 0.0033 | 0.0040 | 0.0054 | 0.0069 | 90% |
| Sn–F | 2.105 | 1 | 0.0028 | 0.0030 | 0.0036 | 0.0046 | 0.0062 | 0.0080 | 84% |
| Sn–F | 2.134 | 1 | 0.0034 | 0.0037 | 0.0048 | 0.0063 | 0.0088 | 0.0114 | 73% |
| Sn–F | 2.138 | 1 | 0.0027 | 0.0029 | 0.0036 | 0.0045 | 0.0061 | 0.0079 | 75% |
| Sn–F | 2.142 | 1 | 0.0027 | 0.0029 | 0.0036 | 0.0045 | 0.0062 | 0.0079 | 73% |
| Sn–F | 2.157 | 1 | 0.0028 | 0.0030 | 0.0037 | 0.0048 | 0.0065 | 0.0084 | 69% |
| Sn–F | 2.165 | 1 | 0.0038 | 0.0051 | 0.0075 | 0.0103 | 0.0148 | 0.0195 | 73% |
| Sn–F | 2.208 | 1 | 0.0036 | 0.0042 | 0.0057 | 0.0076 | 0.0107 | 0.0140 | 79% |
| Sn–F | 2.211 | 1 | 0.0046 | 0.0069 | 0.0111 | 0.0158 | 0.0230 | 0.0303 | 62% |
| Sn–F | 2.220 | 1 | 0.0031 | 0.0036 | 0.0048 | 0.0063 | 0.0088 | 0.0115 | 61% |
| Sn–F | 2.389 | 1 | 0.0056 | 0.0084 | 0.0138 | 0.0198 | 0.0290 | 0.0383 | 48% |
| Sn–F | 2.459 | 1 | 0.0068 | 0.0140 | 0.0250 | 0.0366 | 0.0542 | 0.0720 | 4% |
| Sn–F | 2.515 | 1 | 0.0106 | 0.0244 | 0.0455 | 0.0672 | 0.1002 | 0.1333 | −15% |
| Sn–F | 2.649 | 1 | 0.0085 | 0.0164 | 0.0296 | 0.0433 | 0.0644 | 0.0855 | 28% |

Where a shell is narrow, a measurement sees its thermal σ² and the static variance of its lengths added together. By kind, and split at any gap of over 0.2 Å, these are:

| Pair | Contacts in the primitive cell | Mean length (Å) | Static variance (Å²) | Thermal σ² at 20 K (Å²) | At 300 K | Range of lengths (Å) | Range of σ² at 300 K |
| --- | --- | --- | --- | --- | --- | --- | --- |
| Mg–F | 24 | 1.977 | 0.0010 | 0.0038 | 0.0057 | 1.933 to 2.044 | 0.0046 to 0.0083 |
| K–F | 117 | 2.802 | 0.0157 | 0.0084 | 0.0292 | 2.513 to 3.152 | 0.0104 to 0.1222 |
| Zn–F | 18 | 2.034 | 0.0029 | 0.0034 | 0.0066 | 1.970 to 2.227 | 0.0046 to 0.0216 |
| Sn–F | 21 | 2.181 | 0.0302 | 0.0038 | 0.0123 | 2.000 to 2.649 | 0.0026 to 0.0672 |

#### Pair distribution

Every pair within 13.5 Å adds a Gaussian of variance σ² at its distance. With ρᵢⱼ(r) the pairs of two elements per Å and per atom, each counted from both of its atoms, ρ the atoms per Å³ and w an element's weight, G(r) = Σ wᵢ·wⱼ·ρᵢⱼ(r)/(⟨w⟩²·r) − 4πr·ρ. Here ρ = 1/15.459. For X-rays w is taken as the atomic number, and for neutrons it is the natural element's scattering length in pymatgen's table. At 300 K, in 1/Å²:

| r (Å) | X-rays | neutrons |
| --- | --- | --- |
| 1.20 | −0.98 | −0.98 |
| 1.30 | −1.06 | −1.06 |
| 1.40 | −1.14 | −1.14 |
| 1.50 | −1.22 | −1.22 |
| 1.60 | −1.30 | −1.30 |
| 1.70 | −1.38 | −1.38 |
| 1.80 | −1.35 | −1.24 |
| 1.90 | −0.27 | 0.60 |
| 2.00 | 2.28 | 3.06 |
| 2.10 | 1.35 | 1.18 |
| 2.20 | −0.46 | −0.77 |
| 2.30 | −1.31 | −1.44 |
| 2.40 | −1.41 | −1.41 |
| 2.50 | −0.97 | −0.67 |
| 2.60 | −0.11 | 0.96 |
| 2.70 | 0.80 | 3.11 |
| 2.80 | 1.06 | 4.17 |
| 2.90 | 0.35 | 2.92 |
| 3.00 | −0.72 | 0.66 |
| 3.10 | −1.40 | −0.87 |
| 3.20 | −1.40 | −1.44 |
| 3.30 | −0.66 | −1.34 |
| 3.40 | 0.29 | −1.05 |
| 3.50 | 0.59 | −1.08 |
| 3.60 | 0.40 | −1.39 |
| 3.70 | 0.38 | −1.51 |
| 3.80 | 0.59 | −1.23 |
| 3.90 | 0.92 | −0.54 |
| 4.00 | 1.11 | −0.05 |
| 4.10 | 0.51 | −0.43 |
| 4.20 | −0.10 | −0.78 |
| 4.30 | 0.00 | −0.28 |
| 4.40 | 0.45 | 0.75 |
| 4.50 | 0.68 | 1.45 |
| 4.60 | 0.60 | 1.61 |
| 4.70 | 0.63 | 1.86 |
| 4.80 | 0.73 | 2.23 |
| 4.90 | 0.42 | 2.03 |
| 5.00 | −0.41 | 1.00 |
| 5.10 | −1.32 | −0.30 |
| 5.20 | −1.89 | −1.27 |
| 5.30 | −1.96 | −1.70 |
| 5.40 | −1.58 | −1.58 |
| 5.50 | −0.90 | −1.02 |
| 5.60 | −0.25 | −0.35 |
| 5.70 | −0.05 | −0.06 |
| 5.80 | −0.20 | −0.07 |
| 5.90 | −0.16 | 0.14 |
| 6.00 | 0.01 | 0.50 |
| 6.10 | 0.02 | 0.55 |
| 6.20 | 0.18 | 0.67 |
| 6.30 | 0.63 | 1.00 |
| 6.40 | 1.06 | 0.97 |
| 6.50 | 1.39 | 0.46 |
| 6.60 | 1.60 | −0.12 |
| 6.70 | 1.39 | −0.63 |
| 6.80 | 0.72 | −1.06 |
| 6.90 | 0.05 | −1.29 |
| 7.00 | −0.20 | −1.10 |
| 7.10 | 0.07 | −0.31 |
| 7.20 | 0.56 | 0.80 |
| 7.30 | 0.76 | 1.62 |
| 7.40 | 0.55 | 1.83 |
| 7.50 | 0.11 | 1.38 |
| 7.60 | −0.50 | 0.37 |
| 7.70 | −1.16 | −0.85 |
| 7.80 | −1.54 | −1.73 |
| 7.90 | −1.31 | −1.87 |
| 8.00 | −0.66 | −1.31 |

#### Kinetic energies and isotopes

An atom's kinetic energy K is half of its share of every mode's energy, and its mean force constant is its mass times its mean square angular frequency. K exceeds the classical 3kT/2 by an amount that, when hot, goes as the force constant over the mass, so among one element's sites the stiffest draws the heavy isotopes most. Modes too soft to count elsewhere are given their classical energy here. For a nominal isotope one unit heavier than the element's mean mass m, whether or not it has one, ln β = (K/kT − 3/2)/(m + 1), to first order in the mass. For the first site below at 300 K that is (43.255/25.852 − 1.5)/(19.00 + 1) = 8.66×10⁻³. Between two phases at equilibrium the difference of their 1000 ln β is the vibrational part of the fractionation, per thousand. In the heaviest elements the nucleus's size matters more.

| Element | Atoms | Nearest neighbour (Å) | K at 20 K (meV) | K at 300 K | K at 600 K | Force constant (N/m) | 1000 ln β at 300 K | At 600 K |
| --- | --- | --- | --- | --- | --- | --- | --- | --- |
| F | 1 | 1.950 | 21.049 | 43.255 | 79.866 | 70 | 8.66 | 2.23 |
| F | 1 | 2.012 | 24.682 | 44.773 | 80.675 | 95 | 11.60 | 3.02 |
| F | 1 | 2.165 | 21.433 | 43.319 | 79.891 | 71 | 8.78 | 2.26 |
| F | 1 | 2.134 | 23.459 | 43.989 | 80.240 | 82 | 10.08 | 2.60 |
| F | 1 | 1.947 | 22.545 | 44.262 | 80.418 | 88 | 10.61 | 2.77 |
| F | 1 | 1.965 | 25.035 | 45.229 | 80.934 | 103 | 12.48 | 3.27 |
| F | 1 | 2.044 | 24.491 | 44.492 | 80.510 | 90 | 11.05 | 2.86 |
| F | 1 | 1.939 | 25.763 | 45.629 | 81.149 | 110 | 13.25 | 3.47 |
| F | 1 | 1.938 | 24.503 | 45.140 | 80.891 | 102 | 12.31 | 3.23 |
| F | 1 | 1.939 | 25.134 | 45.482 | 81.076 | 108 | 12.97 | 3.40 |
| F | 1 | 1.965 | 25.215 | 45.280 | 80.958 | 104 | 12.58 | 3.29 |
| F | 1 | 1.991 | 24.040 | 44.487 | 80.518 | 90 | 11.04 | 2.86 |
| F | 1 | 1.933 | 21.903 | 43.613 | 80.059 | 76 | 9.35 | 2.42 |
| F | 1 | 2.000 | 22.140 | 43.618 | 80.050 | 76 | 9.36 | 2.41 |
| F | 1 | 2.043 | 23.416 | 44.799 | 80.702 | 96 | 11.65 | 3.04 |
| F | 1 | 2.016 | 23.488 | 44.863 | 80.747 | 98 | 11.77 | 3.09 |
| F | 1 | 2.006 | 25.071 | 45.196 | 80.897 | 102 | 12.41 | 3.23 |
| F | 1 | 2.015 | 20.019 | 42.729 | 79.583 | 62 | 7.64 | 1.96 |
| F | 1 | 2.105 | 26.827 | 45.538 | 81.058 | 107 | 13.08 | 3.39 |
| F | 1 | 2.000 | 24.412 | 45.583 | 81.145 | 110 | 13.16 | 3.47 |
| F | 1 | 2.049 | 22.728 | 44.285 | 80.419 | 87 | 10.65 | 2.77 |
| F | 1 | 2.063 | 22.582 | 44.160 | 80.353 | 85 | 10.41 | 2.70 |
| F | 1 | 2.024 | 23.299 | 44.695 | 80.647 | 95 | 11.45 | 2.99 |
| F | 1 | 2.027 | 23.591 | 44.836 | 80.725 | 97 | 11.72 | 3.06 |
| F | 1 | 1.980 | 25.751 | 45.209 | 80.903 | 102 | 12.44 | 3.24 |
| F | 1 | 1.970 | 21.179 | 43.361 | 79.923 | 72 | 8.86 | 2.29 |
| F | 1 | 1.936 | 26.832 | 46.090 | 81.407 | 118 | 14.14 | 3.72 |
| F | 1 | 1.972 | 20.865 | 43.316 | 79.903 | 72 | 8.78 | 2.27 |
| F | 1 | 1.990 | 24.644 | 44.668 | 80.612 | 93 | 11.39 | 2.96 |
| F | 1 | 2.022 | 25.311 | 44.920 | 80.743 | 97 | 11.88 | 3.08 |
| F | 1 | 2.011 | 25.008 | 44.873 | 80.723 | 97 | 11.79 | 3.06 |
| F | 1 | 1.971 | 25.441 | 45.145 | 80.874 | 101 | 12.32 | 3.21 |
| F | 1 | 1.969 | 25.533 | 45.332 | 80.983 | 105 | 12.68 | 3.31 |
| F | 1 | 1.995 | 25.227 | 44.955 | 80.766 | 98 | 11.95 | 3.10 |
| F | 1 | 1.993 | 25.008 | 44.938 | 80.762 | 98 | 11.92 | 3.10 |
| F | 1 | 1.979 | 25.436 | 45.204 | 80.909 | 103 | 12.43 | 3.24 |
| Mg | 1 | 1.933 | 33.611 | 48.894 | 82.873 | 209 | 15.46 | 4.06 |
| Mg | 1 | 1.938 | 33.742 | 48.987 | 82.924 | 211 | 15.61 | 4.10 |
| Mg | 1 | 1.971 | 33.089 | 48.474 | 82.633 | 199 | 14.82 | 3.88 |
| Mg | 1 | 1.936 | 34.574 | 49.400 | 83.149 | 220 | 16.24 | 4.27 |
| K | 1 | 2.656 | 10.811 | 39.902 | 78.123 | 35 | 1.08 | 0.27 |
| K | 1 | 2.608 | 13.246 | 40.440 | 78.396 | 52 | 1.60 | 0.41 |
| K | 1 | 2.634 | 12.564 | 40.284 | 78.316 | 47 | 1.45 | 0.37 |
| K | 1 | 2.692 | 13.579 | 40.485 | 78.419 | 54 | 1.65 | 0.42 |
| K | 1 | 2.562 | 11.355 | 40.070 | 78.208 | 41 | 1.25 | 0.31 |
| K | 1 | 2.581 | 12.917 | 40.383 | 78.367 | 50 | 1.55 | 0.39 |
| K | 1 | 2.513 | 13.323 | 40.494 | 78.424 | 54 | 1.66 | 0.42 |
| K | 1 | 2.578 | 12.538 | 40.271 | 78.310 | 47 | 1.44 | 0.36 |
| K | 1 | 2.684 | 13.402 | 40.447 | 78.400 | 52 | 1.61 | 0.41 |
| K | 1 | 2.668 | 13.537 | 40.483 | 78.418 | 54 | 1.64 | 0.42 |
| K | 1 | 2.673 | 13.877 | 40.566 | 78.460 | 56 | 1.72 | 0.44 |
| K | 1 | 2.769 | 10.373 | 39.810 | 78.077 | 32 | 1.00 | 0.25 |
| Zn | 1 | 2.000 | 18.770 | 42.354 | 79.391 | 192 | 2.08 | 0.53 |
| Zn | 1 | 1.970 | 18.052 | 42.229 | 79.329 | 186 | 2.01 | 0.52 |
| Zn | 1 | 1.972 | 18.688 | 42.332 | 79.380 | 191 | 2.07 | 0.53 |
| Sn | 1 | 2.134 | 13.924 | 41.071 | 78.734 | 224 | 0.74 | 0.19 |
| Sn | 1 | 2.016 | 11.060 | 40.686 | 78.546 | 189 | 0.62 | 0.16 |
| Sn | 1 | 2.027 | 11.836 | 40.974 | 78.697 | 218 | 0.71 | 0.18 |
| Sn | 1 | 2.000 | 11.884 | 40.992 | 78.710 | 220 | 0.72 | 0.19 |
| Sn | 1 | 2.024 | 11.492 | 40.883 | 78.650 | 209 | 0.68 | 0.18 |

### Ordering F1-2

The phonons are the learned potential's, from a supercell of 2940 atoms and a mesh of 8×8×4 wave vectors. Distances are those of its static structure, with no thermal expansion.

#### Near contacts

Each row is a set of contacts that symmetry makes equal, in the first shell of its two elements. Two elements are listed if their shortest distance is within 1.25 times the larger of their nearest-neighbour distances. A shell ends at the widest gap in their distances that begins within 1.35 times the shortest. σ² is in Å². The last column is the share of the two atoms' separate motion at 300 K that their moving together removes.

| Pair | Length (Å) | In the primitive cell | σ² at 20 K | σ² at 100 K | σ² at 200 K | σ² at 300 K | σ² at 450 K | σ² at 600 K | Correlation |
| --- | --- | --- | --- | --- | --- | --- | --- | --- | --- |
| Mg–F | 1.933 | 1 | 0.0036 | 0.0036 | 0.0040 | 0.0048 | 0.0062 | 0.0078 | 76% |
| Mg–F | 1.935 | 1 | 0.0033 | 0.0034 | 0.0038 | 0.0046 | 0.0059 | 0.0074 | 75% |
| Mg–F | 1.938 | 1 | 0.0034 | 0.0035 | 0.0039 | 0.0046 | 0.0060 | 0.0076 | 70% |
| Mg–F | 1.938 | 1 | 0.0034 | 0.0035 | 0.0039 | 0.0047 | 0.0061 | 0.0076 | 69% |
| Mg–F | 1.939 | 1 | 0.0034 | 0.0035 | 0.0039 | 0.0046 | 0.0060 | 0.0075 | 70% |
| Mg–F | 1.945 | 1 | 0.0036 | 0.0037 | 0.0041 | 0.0049 | 0.0065 | 0.0082 | 68% |
| Mg–F | 1.948 | 1 | 0.0038 | 0.0039 | 0.0044 | 0.0053 | 0.0070 | 0.0088 | 78% |
| Mg–F | 1.951 | 1 | 0.0037 | 0.0038 | 0.0043 | 0.0051 | 0.0067 | 0.0085 | 76% |
| Mg–F | 1.955 | 1 | 0.0035 | 0.0036 | 0.0041 | 0.0050 | 0.0066 | 0.0083 | 73% |
| Mg–F | 1.965 | 1 | 0.0036 | 0.0038 | 0.0043 | 0.0052 | 0.0068 | 0.0086 | 66% |
| Mg–F | 1.966 | 1 | 0.0037 | 0.0038 | 0.0044 | 0.0053 | 0.0070 | 0.0088 | 65% |
| Mg–F | 1.987 | 1 | 0.0038 | 0.0040 | 0.0046 | 0.0056 | 0.0075 | 0.0095 | 61% |
| Mg–F | 1.988 | 1 | 0.0038 | 0.0040 | 0.0046 | 0.0056 | 0.0074 | 0.0094 | 60% |
| Mg–F | 1.992 | 1 | 0.0040 | 0.0042 | 0.0049 | 0.0061 | 0.0082 | 0.0104 | 63% |
| Mg–F | 1.992 | 1 | 0.0039 | 0.0040 | 0.0047 | 0.0057 | 0.0076 | 0.0097 | 59% |
| Mg–F | 2.004 | 1 | 0.0040 | 0.0042 | 0.0050 | 0.0062 | 0.0084 | 0.0107 | 68% |
| Mg–F | 2.004 | 1 | 0.0041 | 0.0043 | 0.0050 | 0.0062 | 0.0084 | 0.0107 | 69% |
| Mg–F | 2.005 | 1 | 0.0040 | 0.0042 | 0.0050 | 0.0062 | 0.0083 | 0.0106 | 58% |
| Mg–F | 2.007 | 1 | 0.0041 | 0.0042 | 0.0050 | 0.0062 | 0.0083 | 0.0106 | 58% |
| Mg–F | 2.011 | 1 | 0.0041 | 0.0042 | 0.0050 | 0.0062 | 0.0083 | 0.0106 | 57% |
| Mg–F | 2.016 | 1 | 0.0042 | 0.0044 | 0.0052 | 0.0065 | 0.0088 | 0.0112 | 56% |
| Mg–F | 2.020 | 1 | 0.0042 | 0.0045 | 0.0055 | 0.0070 | 0.0095 | 0.0122 | 67% |
| Mg–F | 2.021 | 1 | 0.0042 | 0.0043 | 0.0052 | 0.0064 | 0.0087 | 0.0111 | 55% |
| Mg–F | 2.042 | 1 | 0.0045 | 0.0048 | 0.0058 | 0.0074 | 0.0102 | 0.0131 | 53% |
| K–F | 2.508 | 1 | 0.0049 | 0.0055 | 0.0076 | 0.0103 | 0.0146 | 0.0190 | 67% |
| K–F | 2.559 | 1 | 0.0056 | 0.0067 | 0.0097 | 0.0134 | 0.0192 | 0.0253 | 62% |
| K–F | 2.561 | 1 | 0.0059 | 0.0072 | 0.0109 | 0.0152 | 0.0219 | 0.0288 | 74% |
| K–F | 2.565 | 1 | 0.0056 | 0.0067 | 0.0098 | 0.0135 | 0.0194 | 0.0255 | 68% |
| K–F | 2.566 | 1 | 0.0055 | 0.0065 | 0.0095 | 0.0130 | 0.0187 | 0.0246 | 58% |
| K–F | 2.600 | 1 | 0.0062 | 0.0073 | 0.0108 | 0.0149 | 0.0216 | 0.0283 | 62% |
| K–F | 2.616 | 1 | 0.0061 | 0.0072 | 0.0104 | 0.0144 | 0.0208 | 0.0273 | 55% |
| K–F | 2.639 | 1 | 0.0061 | 0.0076 | 0.0115 | 0.0161 | 0.0233 | 0.0306 | 50% |
| K–F | 2.640 | 1 | 0.0071 | 0.0089 | 0.0137 | 0.0193 | 0.0281 | 0.0371 | 61% |
| K–F | 2.648 | 1 | 0.0074 | 0.0095 | 0.0151 | 0.0214 | 0.0312 | 0.0412 | 63% |
| K–F | 2.658 | 1 | 0.0073 | 0.0101 | 0.0161 | 0.0230 | 0.0336 | 0.0444 | 35% |
| K–F | 2.665 | 1 | 0.0073 | 0.0093 | 0.0145 | 0.0205 | 0.0298 | 0.0394 | 51% |
| K–F | 2.673 | 1 | 0.0072 | 0.0091 | 0.0142 | 0.0200 | 0.0292 | 0.0385 | 49% |
| K–F | 2.681 | 1 | 0.0078 | 0.0103 | 0.0165 | 0.0235 | 0.0343 | 0.0454 | 43% |
| K–F | 2.681 | 1 | 0.0072 | 0.0091 | 0.0141 | 0.0199 | 0.0290 | 0.0383 | 44% |
| K–F | 2.681 | 1 | 0.0076 | 0.0104 | 0.0168 | 0.0240 | 0.0351 | 0.0464 | 49% |
| K–F | 2.683 | 1 | 0.0075 | 0.0097 | 0.0153 | 0.0218 | 0.0318 | 0.0420 | 46% |
| K–F | 2.687 | 1 | 0.0068 | 0.0082 | 0.0125 | 0.0174 | 0.0253 | 0.0333 | 43% |
| K–F | 2.693 | 1 | 0.0077 | 0.0098 | 0.0155 | 0.0219 | 0.0320 | 0.0423 | 40% |
| K–F | 2.694 | 1 | 0.0074 | 0.0095 | 0.0150 | 0.0212 | 0.0310 | 0.0409 | 43% |
| K–F | 2.695 | 1 | 0.0072 | 0.0091 | 0.0141 | 0.0199 | 0.0291 | 0.0383 | 45% |
| K–F | 2.700 | 1 | 0.0071 | 0.0088 | 0.0135 | 0.0190 | 0.0277 | 0.0365 | 37% |
| K–F | 2.701 | 1 | 0.0080 | 0.0107 | 0.0173 | 0.0246 | 0.0361 | 0.0477 | 43% |
| K–F | 2.707 | 1 | 0.0070 | 0.0086 | 0.0132 | 0.0185 | 0.0269 | 0.0355 | 39% |
| K–F | 2.713 | 1 | 0.0070 | 0.0093 | 0.0147 | 0.0208 | 0.0304 | 0.0401 | 48% |
| K–F | 2.715 | 1 | 0.0072 | 0.0089 | 0.0138 | 0.0194 | 0.0283 | 0.0373 | 43% |
| K–F | 2.715 | 1 | 0.0068 | 0.0082 | 0.0123 | 0.0172 | 0.0250 | 0.0329 | 38% |
| K–F | 2.718 | 1 | 0.0073 | 0.0111 | 0.0185 | 0.0266 | 0.0390 | 0.0516 | 26% |
| K–F | 2.725 | 1 | 0.0076 | 0.0098 | 0.0156 | 0.0221 | 0.0323 | 0.0426 | 40% |
| K–F | 2.725 | 1 | 0.0070 | 0.0088 | 0.0136 | 0.0192 | 0.0279 | 0.0368 | 37% |
| K–F | 2.728 | 1 | 0.0072 | 0.0091 | 0.0143 | 0.0202 | 0.0294 | 0.0388 | 38% |
| K–F | 2.733 | 1 | 0.0073 | 0.0093 | 0.0146 | 0.0207 | 0.0302 | 0.0399 | 38% |
| K–F | 2.734 | 1 | 0.0083 | 0.0109 | 0.0176 | 0.0251 | 0.0368 | 0.0486 | 35% |
| K–F | 2.737 | 1 | 0.0074 | 0.0092 | 0.0143 | 0.0202 | 0.0294 | 0.0388 | 36% |
| K–F | 2.738 | 1 | 0.0073 | 0.0091 | 0.0142 | 0.0200 | 0.0291 | 0.0385 | 32% |
| K–F | 2.740 | 1 | 0.0076 | 0.0097 | 0.0154 | 0.0218 | 0.0319 | 0.0421 | 34% |
| K–F | 2.743 | 1 | 0.0085 | 0.0119 | 0.0196 | 0.0281 | 0.0412 | 0.0546 | 37% |
| K–F | 2.750 | 1 | 0.0074 | 0.0092 | 0.0144 | 0.0204 | 0.0297 | 0.0392 | 34% |
| K–F | 2.751 | 1 | 0.0079 | 0.0103 | 0.0164 | 0.0234 | 0.0342 | 0.0453 | 32% |
| K–F | 2.751 | 1 | 0.0074 | 0.0094 | 0.0147 | 0.0208 | 0.0303 | 0.0400 | 35% |
| K–F | 2.757 | 1 | 0.0073 | 0.0091 | 0.0142 | 0.0200 | 0.0292 | 0.0385 | 34% |
| K–F | 2.758 | 1 | 0.0073 | 0.0095 | 0.0149 | 0.0211 | 0.0308 | 0.0406 | 33% |
| K–F | 2.760 | 1 | 0.0077 | 0.0098 | 0.0154 | 0.0219 | 0.0320 | 0.0423 | 32% |
| K–F | 2.761 | 1 | 0.0085 | 0.0119 | 0.0196 | 0.0282 | 0.0414 | 0.0548 | 37% |
| K–F | 2.762 | 1 | 0.0074 | 0.0096 | 0.0152 | 0.0216 | 0.0316 | 0.0417 | 26% |
| K–F | 2.763 | 1 | 0.0074 | 0.0095 | 0.0149 | 0.0211 | 0.0308 | 0.0407 | 33% |
| K–F | 2.765 | 1 | 0.0087 | 0.0120 | 0.0197 | 0.0283 | 0.0416 | 0.0550 | 27% |
| K–F | 2.768 | 1 | 0.0075 | 0.0095 | 0.0149 | 0.0211 | 0.0308 | 0.0407 | 28% |
| K–F | 2.770 | 1 | 0.0077 | 0.0099 | 0.0156 | 0.0222 | 0.0324 | 0.0428 | 30% |
| K–F | 2.773 | 1 | 0.0075 | 0.0097 | 0.0153 | 0.0217 | 0.0318 | 0.0419 | 23% |
| K–F | 2.773 | 1 | 0.0078 | 0.0102 | 0.0164 | 0.0233 | 0.0341 | 0.0450 | 24% |
| K–F | 2.774 | 1 | 0.0077 | 0.0104 | 0.0168 | 0.0239 | 0.0351 | 0.0463 | 37% |
| K–F | 2.774 | 1 | 0.0086 | 0.0116 | 0.0190 | 0.0272 | 0.0400 | 0.0529 | 26% |
| K–F | 2.778 | 1 | 0.0071 | 0.0089 | 0.0137 | 0.0194 | 0.0282 | 0.0372 | 30% |
| K–F | 2.781 | 1 | 0.0078 | 0.0101 | 0.0161 | 0.0229 | 0.0335 | 0.0443 | 30% |
| K–F | 2.784 | 1 | 0.0084 | 0.0115 | 0.0189 | 0.0271 | 0.0398 | 0.0527 | 27% |
| K–F | 2.784 | 1 | 0.0073 | 0.0092 | 0.0144 | 0.0204 | 0.0297 | 0.0392 | 32% |
| K–F | 2.787 | 1 | 0.0082 | 0.0110 | 0.0178 | 0.0254 | 0.0372 | 0.0492 | 32% |
| K–F | 2.789 | 1 | 0.0075 | 0.0099 | 0.0157 | 0.0224 | 0.0327 | 0.0432 | 26% |
| K–F | 2.792 | 1 | 0.0077 | 0.0100 | 0.0159 | 0.0227 | 0.0331 | 0.0438 | 23% |
| K–F | 2.793 | 1 | 0.0084 | 0.0110 | 0.0177 | 0.0253 | 0.0371 | 0.0491 | 30% |
| K–F | 2.794 | 1 | 0.0076 | 0.0097 | 0.0153 | 0.0217 | 0.0317 | 0.0419 | 31% |
| K–F | 2.797 | 1 | 0.0100 | 0.0148 | 0.0254 | 0.0368 | 0.0543 | 0.0720 | 22% |
| K–F | 2.797 | 1 | 0.0083 | 0.0110 | 0.0178 | 0.0255 | 0.0374 | 0.0494 | 33% |
| K–F | 2.798 | 1 | 0.0088 | 0.0122 | 0.0202 | 0.0290 | 0.0427 | 0.0565 | 20% |
| K–F | 2.798 | 1 | 0.0079 | 0.0103 | 0.0164 | 0.0234 | 0.0342 | 0.0452 | 28% |
| K–F | 2.800 | 1 | 0.0091 | 0.0131 | 0.0220 | 0.0317 | 0.0466 | 0.0618 | 28% |
| K–F | 2.802 | 1 | 0.0077 | 0.0101 | 0.0162 | 0.0230 | 0.0337 | 0.0445 | 19% |
| K–F | 2.803 | 1 | 0.0075 | 0.0097 | 0.0154 | 0.0218 | 0.0319 | 0.0421 | 30% |
| K–F | 2.807 | 1 | 0.0099 | 0.0154 | 0.0266 | 0.0386 | 0.0571 | 0.0757 | 30% |
| K–F | 2.811 | 1 | 0.0080 | 0.0107 | 0.0173 | 0.0247 | 0.0361 | 0.0478 | 21% |
| K–F | 2.815 | 1 | 0.0079 | 0.0103 | 0.0165 | 0.0235 | 0.0344 | 0.0455 | 28% |
| K–F | 2.818 | 1 | 0.0093 | 0.0134 | 0.0225 | 0.0325 | 0.0479 | 0.0634 | 27% |
| K–F | 2.818 | 1 | 0.0076 | 0.0098 | 0.0155 | 0.0220 | 0.0321 | 0.0424 | 26% |
| K–F | 2.821 | 1 | 0.0112 | 0.0196 | 0.0349 | 0.0511 | 0.0757 | 0.1006 | 11% |
| K–F | 2.823 | 1 | 0.0082 | 0.0109 | 0.0178 | 0.0254 | 0.0372 | 0.0492 | 25% |
| K–F | 2.825 | 1 | 0.0077 | 0.0099 | 0.0157 | 0.0223 | 0.0326 | 0.0430 | 25% |
| K–F | 2.826 | 1 | 0.0079 | 0.0109 | 0.0177 | 0.0252 | 0.0370 | 0.0489 | 17% |
| K–F | 2.829 | 1 | 0.0091 | 0.0130 | 0.0217 | 0.0312 | 0.0460 | 0.0609 | 23% |
| K–F | 2.829 | 1 | 0.0090 | 0.0125 | 0.0208 | 0.0299 | 0.0440 | 0.0583 | 18% |
| K–F | 2.832 | 1 | 0.0096 | 0.0148 | 0.0254 | 0.0368 | 0.0544 | 0.0721 | 26% |
| K–F | 2.841 | 1 | 0.0101 | 0.0151 | 0.0258 | 0.0374 | 0.0553 | 0.0733 | 15% |
| K–F | 2.841 | 1 | 0.0084 | 0.0114 | 0.0187 | 0.0267 | 0.0392 | 0.0519 | 24% |
| K–F | 2.841 | 1 | 0.0080 | 0.0107 | 0.0172 | 0.0245 | 0.0360 | 0.0475 | 22% |
| K–F | 2.848 | 1 | 0.0092 | 0.0148 | 0.0255 | 0.0369 | 0.0545 | 0.0723 | 23% |
| K–F | 2.852 | 1 | 0.0080 | 0.0109 | 0.0177 | 0.0252 | 0.0370 | 0.0489 | 20% |
| K–F | 2.855 | 1 | 0.0099 | 0.0144 | 0.0246 | 0.0356 | 0.0525 | 0.0696 | 13% |
| K–F | 2.856 | 1 | 0.0086 | 0.0119 | 0.0197 | 0.0282 | 0.0415 | 0.0549 | 22% |
| K–F | 2.860 | 1 | 0.0082 | 0.0114 | 0.0187 | 0.0267 | 0.0392 | 0.0519 | 9% |
| K–F | 2.862 | 1 | 0.0098 | 0.0151 | 0.0259 | 0.0376 | 0.0555 | 0.0736 | 19% |
| K–F | 2.872 | 1 | 0.0120 | 0.0217 | 0.0392 | 0.0575 | 0.0853 | 0.1134 | 17% |
| K–F | 2.880 | 1 | 0.0097 | 0.0144 | 0.0245 | 0.0355 | 0.0524 | 0.0695 | 22% |
| K–F | 2.886 | 1 | 0.0082 | 0.0111 | 0.0180 | 0.0257 | 0.0377 | 0.0499 | 11% |
| K–F | 2.890 | 1 | 0.0099 | 0.0147 | 0.0252 | 0.0365 | 0.0538 | 0.0714 | 16% |
| K–F | 2.894 | 1 | 0.0085 | 0.0119 | 0.0196 | 0.0281 | 0.0413 | 0.0546 | 11% |
| K–F | 2.907 | 1 | 0.0103 | 0.0169 | 0.0296 | 0.0431 | 0.0637 | 0.0846 | 11% |
| K–F | 2.909 | 1 | 0.0098 | 0.0145 | 0.0248 | 0.0359 | 0.0529 | 0.0702 | 17% |
| K–F | 2.910 | 1 | 0.0099 | 0.0154 | 0.0266 | 0.0387 | 0.0572 | 0.0758 | 11% |
| K–F | 2.918 | 1 | 0.0084 | 0.0121 | 0.0200 | 0.0288 | 0.0423 | 0.0560 | 8% |
| K–F | 2.924 | 1 | 0.0095 | 0.0155 | 0.0267 | 0.0389 | 0.0574 | 0.0762 | 12% |
| K–F | 2.930 | 1 | 0.0086 | 0.0125 | 0.0209 | 0.0301 | 0.0443 | 0.0586 | 12% |
| K–F | 2.930 | 1 | 0.0099 | 0.0150 | 0.0258 | 0.0375 | 0.0553 | 0.0734 | 2% |
| K–F | 2.942 | 1 | 0.0117 | 0.0220 | 0.0398 | 0.0585 | 0.0868 | 0.1153 | 18% |
| K–F | 2.953 | 1 | 0.0101 | 0.0152 | 0.0262 | 0.0380 | 0.0561 | 0.0744 | 4% |
| K–F | 2.955 | 1 | 0.0103 | 0.0160 | 0.0277 | 0.0403 | 0.0596 | 0.0790 | 11% |
| K–F | 2.972 | 1 | 0.0115 | 0.0190 | 0.0336 | 0.0492 | 0.0729 | 0.0968 | 2% |
| K–F | 2.976 | 1 | 0.0099 | 0.0154 | 0.0265 | 0.0385 | 0.0568 | 0.0754 | 10% |
| K–F | 2.989 | 1 | 0.0093 | 0.0138 | 0.0234 | 0.0338 | 0.0499 | 0.0661 | 9% |
| K–F | 2.997 | 1 | 0.0125 | 0.0251 | 0.0459 | 0.0675 | 0.1004 | 0.1335 | 11% |
| K–F | 3.036 | 1 | 0.0105 | 0.0171 | 0.0299 | 0.0436 | 0.0646 | 0.0857 | −2% |
| K–F | 3.043 | 1 | 0.0105 | 0.0166 | 0.0290 | 0.0422 | 0.0625 | 0.0829 | 6% |
| K–F | 3.057 | 1 | 0.0168 | 0.0418 | 0.0794 | 0.1178 | 0.1758 | 0.2340 | −14% |
| K–F | 3.095 | 1 | 0.0085 | 0.0125 | 0.0209 | 0.0301 | 0.0443 | 0.0586 | −1% |
| K–F | 3.116 | 1 | 0.0089 | 0.0131 | 0.0221 | 0.0318 | 0.0469 | 0.0621 | −2% |
| K–F | 3.154 | 1 | 0.0112 | 0.0204 | 0.0366 | 0.0537 | 0.0797 | 0.1058 | −3% |
| K–F | 3.260 | 1 | 0.0196 | 0.0491 | 0.0937 | 0.1392 | 0.2080 | 0.2769 | −12% |
| K–F | 3.289 | 1 | 0.0095 | 0.0183 | 0.0329 | 0.0481 | 0.0713 | 0.0947 | −2% |
| K–F | 3.349 | 1 | 0.0174 | 0.0443 | 0.0842 | 0.1250 | 0.1867 | 0.2485 | −20% |
| K–F | 3.365 | 1 | 0.0110 | 0.0194 | 0.0345 | 0.0505 | 0.0749 | 0.0995 | −1% |
| Zn–F | 1.970 | 1 | 0.0031 | 0.0032 | 0.0038 | 0.0047 | 0.0063 | 0.0081 | 84% |
| Zn–F | 1.991 | 1 | 0.0030 | 0.0032 | 0.0038 | 0.0048 | 0.0066 | 0.0084 | 63% |
| Zn–F | 1.996 | 1 | 0.0030 | 0.0032 | 0.0039 | 0.0050 | 0.0067 | 0.0086 | 62% |
| Zn–F | 2.001 | 1 | 0.0030 | 0.0032 | 0.0039 | 0.0049 | 0.0067 | 0.0086 | 66% |
| Zn–F | 2.007 | 1 | 0.0036 | 0.0041 | 0.0053 | 0.0070 | 0.0098 | 0.0127 | 67% |
| Zn–F | 2.007 | 1 | 0.0031 | 0.0033 | 0.0040 | 0.0051 | 0.0069 | 0.0089 | 62% |
| Zn–F | 2.015 | 1 | 0.0031 | 0.0034 | 0.0043 | 0.0054 | 0.0075 | 0.0096 | 63% |
| Zn–F | 2.016 | 1 | 0.0032 | 0.0035 | 0.0043 | 0.0056 | 0.0077 | 0.0099 | 71% |
| Zn–F | 2.019 | 1 | 0.0032 | 0.0034 | 0.0042 | 0.0053 | 0.0073 | 0.0094 | 61% |
| Zn–F | 2.020 | 1 | 0.0033 | 0.0035 | 0.0044 | 0.0057 | 0.0078 | 0.0101 | 71% |
| Zn–F | 2.020 | 1 | 0.0032 | 0.0034 | 0.0043 | 0.0054 | 0.0075 | 0.0096 | 62% |
| Zn–F | 2.025 | 1 | 0.0032 | 0.0035 | 0.0043 | 0.0055 | 0.0075 | 0.0097 | 61% |
| Zn–F | 2.026 | 1 | 0.0033 | 0.0035 | 0.0044 | 0.0057 | 0.0078 | 0.0101 | 61% |
| Zn–F | 2.037 | 1 | 0.0042 | 0.0048 | 0.0067 | 0.0089 | 0.0127 | 0.0166 | 64% |
| Zn–F | 2.043 | 1 | 0.0034 | 0.0037 | 0.0047 | 0.0060 | 0.0083 | 0.0108 | 58% |
| Zn–F | 2.054 | 1 | 0.0036 | 0.0039 | 0.0050 | 0.0066 | 0.0091 | 0.0119 | 57% |
| Zn–F | 2.068 | 1 | 0.0036 | 0.0040 | 0.0053 | 0.0070 | 0.0098 | 0.0127 | 56% |
| Zn–F | 2.247 | 1 | 0.0064 | 0.0102 | 0.0173 | 0.0249 | 0.0366 | 0.0484 | 15% |
| Sn–F | 2.003 | 1 | 0.0021 | 0.0021 | 0.0023 | 0.0027 | 0.0034 | 0.0043 | 93% |
| Sn–F | 2.019 | 1 | 0.0023 | 0.0023 | 0.0025 | 0.0029 | 0.0038 | 0.0048 | 92% |
| Sn–F | 2.023 | 1 | 0.0023 | 0.0024 | 0.0026 | 0.0031 | 0.0040 | 0.0051 | 94% |
| Sn–F | 2.028 | 1 | 0.0023 | 0.0023 | 0.0026 | 0.0031 | 0.0040 | 0.0050 | 92% |
| Sn–F | 2.041 | 1 | 0.0025 | 0.0026 | 0.0030 | 0.0037 | 0.0049 | 0.0062 | 93% |
| Sn–F | 2.050 | 1 | 0.0025 | 0.0026 | 0.0029 | 0.0036 | 0.0047 | 0.0060 | 92% |
| Sn–F | 2.059 | 1 | 0.0025 | 0.0027 | 0.0031 | 0.0039 | 0.0052 | 0.0066 | 93% |
| Sn–F | 2.092 | 1 | 0.0027 | 0.0028 | 0.0033 | 0.0041 | 0.0055 | 0.0070 | 90% |
| Sn–F | 2.106 | 1 | 0.0028 | 0.0030 | 0.0037 | 0.0046 | 0.0063 | 0.0081 | 85% |
| Sn–F | 2.131 | 1 | 0.0034 | 0.0037 | 0.0048 | 0.0063 | 0.0088 | 0.0114 | 74% |
| Sn–F | 2.139 | 1 | 0.0027 | 0.0029 | 0.0036 | 0.0045 | 0.0062 | 0.0080 | 76% |
| Sn–F | 2.142 | 1 | 0.0027 | 0.0029 | 0.0036 | 0.0045 | 0.0062 | 0.0080 | 73% |
| Sn–F | 2.151 | 1 | 0.0038 | 0.0052 | 0.0077 | 0.0107 | 0.0154 | 0.0202 | 75% |
| Sn–F | 2.158 | 1 | 0.0028 | 0.0030 | 0.0038 | 0.0048 | 0.0066 | 0.0085 | 70% |
| Sn–F | 2.208 | 1 | 0.0036 | 0.0042 | 0.0057 | 0.0077 | 0.0109 | 0.0142 | 80% |
| Sn–F | 2.217 | 1 | 0.0031 | 0.0036 | 0.0048 | 0.0063 | 0.0088 | 0.0114 | 61% |
| Sn–F | 2.223 | 1 | 0.0049 | 0.0079 | 0.0131 | 0.0187 | 0.0274 | 0.0362 | 59% |
| Sn–F | 2.400 | 1 | 0.0059 | 0.0091 | 0.0153 | 0.0220 | 0.0323 | 0.0428 | 48% |
| Sn–F | 2.512 | 1 | 0.0112 | 0.0274 | 0.0515 | 0.0763 | 0.1138 | 0.1514 | −20% |
| Sn–F | 2.517 | 1 | 0.0080 | 0.0185 | 0.0341 | 0.0502 | 0.0746 | 0.0992 | −11% |
| Sn–F | 2.694 | 1 | 0.0094 | 0.0194 | 0.0356 | 0.0524 | 0.0779 | 0.1035 | 22% |

Where a shell is narrow, a measurement sees its thermal σ² and the static variance of its lengths added together. By kind, and split at any gap of over 0.2 Å, these are:

| Pair | Contacts in the primitive cell | Mean length (Å) | Static variance (Å²) | Thermal σ² at 20 K (Å²) | At 300 K | Range of lengths (Å) | Range of σ² at 300 K |
| --- | --- | --- | --- | --- | --- | --- | --- |
| Mg–F | 24 | 1.979 | 0.0011 | 0.0038 | 0.0056 | 1.933 to 2.042 | 0.0046 to 0.0074 |
| K–F | 119 | 2.813 | 0.0223 | 0.0085 | 0.0301 | 2.508 to 3.365 | 0.0103 to 0.1392 |
| Zn–F | 18 | 2.031 | 0.0032 | 0.0035 | 0.0069 | 1.970 to 2.247 | 0.0047 to 0.0249 |
| Sn–F | 21 | 2.186 | 0.0341 | 0.0040 | 0.0141 | 2.003 to 2.694 | 0.0027 to 0.0763 |

#### Pair distribution

Every pair within 13.5 Å adds a Gaussian of variance σ² at its distance. With ρᵢⱼ(r) the pairs of two elements per Å and per atom, each counted from both of its atoms, ρ the atoms per Å³ and w an element's weight, G(r) = Σ wᵢ·wⱼ·ρᵢⱼ(r)/(⟨w⟩²·r) − 4πr·ρ. Here ρ = 1/15.476. For X-rays w is taken as the atomic number, and for neutrons it is the natural element's scattering length in pymatgen's table. At 300 K, in 1/Å²:

| r (Å) | X-rays | neutrons |
| --- | --- | --- |
| 1.20 | −0.97 | −0.97 |
| 1.30 | −1.06 | −1.06 |
| 1.40 | −1.14 | −1.14 |
| 1.50 | −1.22 | −1.22 |
| 1.60 | −1.30 | −1.30 |
| 1.70 | −1.38 | −1.38 |
| 1.80 | −1.35 | −1.23 |
| 1.90 | −0.25 | 0.60 |
| 2.00 | 2.33 | 3.10 |
| 2.10 | 1.32 | 1.16 |
| 2.20 | −0.50 | −0.80 |
| 2.30 | −1.33 | −1.45 |
| 2.40 | −1.41 | −1.41 |
| 2.50 | −0.96 | −0.66 |
| 2.60 | −0.10 | 0.96 |
| 2.70 | 0.80 | 3.09 |
| 2.80 | 1.07 | 4.16 |
| 2.90 | 0.36 | 2.93 |
| 3.00 | −0.71 | 0.66 |
| 3.10 | −1.41 | −0.88 |
| 3.20 | −1.42 | −1.43 |
| 3.30 | −0.65 | −1.33 |
| 3.40 | 0.34 | −1.03 |
| 3.50 | 0.59 | −1.07 |
| 3.60 | 0.34 | −1.39 |
| 3.70 | 0.35 | −1.51 |
| 3.80 | 0.59 | −1.23 |
| 3.90 | 0.96 | −0.53 |
| 4.00 | 1.22 | −0.01 |
| 4.10 | 0.54 | −0.43 |
| 4.20 | −0.12 | −0.83 |
| 4.30 | −0.01 | −0.33 |
| 4.40 | 0.51 | 0.73 |
| 4.50 | 0.78 | 1.46 |
| 4.60 | 0.68 | 1.61 |
| 4.70 | 0.64 | 1.85 |
| 4.80 | 0.71 | 2.24 |
| 4.90 | 0.39 | 2.06 |
| 5.00 | −0.41 | 1.04 |
| 5.10 | −1.28 | −0.27 |
| 5.20 | −1.80 | −1.25 |
| 5.30 | −1.87 | −1.68 |
| 5.40 | −1.54 | −1.59 |
| 5.50 | −0.94 | −1.04 |
| 5.60 | −0.39 | −0.37 |
| 5.70 | −0.25 | −0.08 |
| 5.80 | −0.37 | −0.11 |
| 5.90 | −0.24 | 0.10 |
| 6.00 | −0.03 | 0.48 |
| 6.10 | −0.07 | 0.54 |
| 6.20 | 0.13 | 0.68 |
| 6.30 | 0.65 | 1.04 |
| 6.40 | 1.10 | 1.01 |
| 6.50 | 1.40 | 0.47 |
| 6.60 | 1.57 | −0.13 |
| 6.70 | 1.33 | −0.65 |
| 6.80 | 0.69 | −1.07 |
| 6.90 | 0.09 | −1.27 |
| 7.00 | −0.16 | −1.05 |
| 7.10 | 0.08 | −0.25 |
| 7.20 | 0.56 | 0.87 |
| 7.30 | 0.78 | 1.67 |
| 7.40 | 0.64 | 1.85 |
| 7.50 | 0.23 | 1.38 |
| 7.60 | −0.41 | 0.34 |
| 7.70 | −1.13 | −0.89 |
| 7.80 | −1.54 | −1.78 |
| 7.90 | −1.31 | −1.91 |
| 8.00 | −0.68 | −1.36 |

#### Kinetic energies and isotopes

An atom's kinetic energy K is half of its share of every mode's energy, and its mean force constant is its mass times its mean square angular frequency. K exceeds the classical 3kT/2 by an amount that, when hot, goes as the force constant over the mass, so among one element's sites the stiffest draws the heavy isotopes most. Modes too soft to count elsewhere are given their classical energy here. For a nominal isotope one unit heavier than the element's mean mass m, whether or not it has one, ln β = (K/kT − 3/2)/(m + 1), to first order in the mass. For the first site below at 300 K that is (43.286/25.852 − 1.5)/(19.00 + 1) = 8.72×10⁻³. Between two phases at equilibrium the difference of their 1000 ln β is the vibrational part of the fractionation, per thousand. In the heaviest elements the nucleus's size matters more.

| Element | Atoms | Nearest neighbour (Å) | K at 20 K (meV) | K at 300 K | K at 600 K | Force constant (N/m) | 1000 ln β at 300 K | At 600 K |
| --- | --- | --- | --- | --- | --- | --- | --- | --- |
| F | 1 | 1.948 | 21.126 | 43.286 | 79.883 | 71 | 8.72 | 2.25 |
| F | 1 | 2.004 | 25.290 | 45.024 | 80.806 | 99 | 12.08 | 3.14 |
| F | 1 | 2.151 | 21.656 | 43.419 | 79.944 | 73 | 8.98 | 2.31 |
| F | 1 | 2.131 | 23.481 | 44.002 | 80.248 | 82 | 10.10 | 2.60 |
| F | 1 | 1.945 | 22.578 | 44.299 | 80.439 | 88 | 10.68 | 2.79 |
| F | 1 | 1.966 | 25.034 | 45.224 | 80.931 | 103 | 12.47 | 3.26 |
| F | 1 | 2.042 | 24.535 | 44.527 | 80.530 | 91 | 11.12 | 2.88 |
| F | 1 | 1.938 | 25.781 | 45.640 | 81.155 | 110 | 13.27 | 3.48 |
| F | 1 | 1.938 | 24.464 | 45.130 | 80.886 | 102 | 12.29 | 3.22 |
| F | 1 | 1.939 | 25.174 | 45.492 | 81.081 | 108 | 12.99 | 3.41 |
| F | 1 | 1.965 | 25.170 | 45.274 | 80.955 | 104 | 12.57 | 3.29 |
| F | 1 | 1.992 | 24.059 | 44.491 | 80.520 | 90 | 11.05 | 2.87 |
| F | 1 | 1.933 | 21.799 | 43.568 | 80.035 | 76 | 9.27 | 2.40 |
| F | 1 | 2.007 | 22.045 | 43.555 | 80.016 | 75 | 9.24 | 2.38 |
| F | 1 | 2.041 | 23.197 | 44.761 | 80.684 | 96 | 11.57 | 3.02 |
| F | 1 | 2.019 | 23.431 | 44.811 | 80.717 | 97 | 11.67 | 3.06 |
| F | 1 | 2.004 | 25.129 | 45.216 | 80.907 | 102 | 12.45 | 3.24 |
| F | 1 | 2.037 | 19.268 | 42.480 | 79.455 | 58 | 7.16 | 1.84 |
| F | 1 | 2.106 | 26.699 | 45.479 | 81.027 | 106 | 12.96 | 3.36 |
| F | 1 | 2.003 | 24.300 | 45.527 | 81.112 | 109 | 13.05 | 3.44 |
| F | 1 | 2.050 | 22.776 | 44.277 | 80.414 | 87 | 10.64 | 2.76 |
| F | 1 | 2.059 | 22.763 | 44.252 | 80.402 | 87 | 10.59 | 2.75 |
| F | 1 | 2.023 | 23.481 | 44.774 | 80.689 | 96 | 11.60 | 3.03 |
| F | 1 | 2.028 | 23.572 | 44.832 | 80.723 | 97 | 11.71 | 3.06 |
| F | 1 | 2.020 | 25.173 | 44.966 | 80.774 | 98 | 11.97 | 3.11 |
| F | 1 | 1.970 | 21.095 | 43.344 | 79.914 | 72 | 8.83 | 2.28 |
| F | 1 | 1.935 | 26.816 | 46.099 | 81.413 | 118 | 14.16 | 3.73 |
| F | 1 | 1.951 | 20.903 | 43.271 | 79.879 | 71 | 8.69 | 2.25 |
| F | 1 | 2.005 | 24.695 | 44.701 | 80.629 | 94 | 11.46 | 2.97 |
| F | 1 | 2.016 | 25.345 | 44.954 | 80.763 | 98 | 11.95 | 3.10 |
| F | 1 | 2.007 | 24.983 | 44.870 | 80.721 | 97 | 11.78 | 3.06 |
| F | 1 | 1.987 | 25.442 | 45.133 | 80.866 | 101 | 12.29 | 3.20 |
| F | 1 | 1.988 | 25.757 | 45.280 | 80.944 | 104 | 12.58 | 3.28 |
| F | 1 | 2.011 | 25.273 | 44.866 | 80.711 | 96 | 11.78 | 3.05 |
| F | 1 | 1.996 | 24.832 | 45.026 | 80.820 | 100 | 12.08 | 3.16 |
| F | 1 | 1.991 | 25.200 | 45.245 | 80.942 | 104 | 12.51 | 3.27 |
| Mg | 1 | 1.933 | 33.241 | 48.704 | 82.771 | 205 | 15.17 | 3.99 |
| Mg | 1 | 1.938 | 33.784 | 49.006 | 82.934 | 211 | 15.64 | 4.11 |
| Mg | 1 | 1.935 | 34.641 | 49.443 | 83.173 | 221 | 16.30 | 4.29 |
| Mg | 1 | 1.951 | 32.968 | 48.484 | 82.642 | 199 | 14.84 | 3.89 |
| K | 1 | 2.658 | 10.976 | 39.935 | 78.140 | 36 | 1.12 | 0.28 |
| K | 1 | 2.600 | 13.202 | 40.432 | 78.392 | 52 | 1.60 | 0.40 |
| K | 1 | 2.639 | 12.526 | 40.272 | 78.311 | 47 | 1.44 | 0.36 |
| K | 1 | 2.694 | 13.566 | 40.480 | 78.416 | 54 | 1.64 | 0.41 |
| K | 1 | 2.561 | 11.267 | 40.060 | 78.203 | 40 | 1.24 | 0.31 |
| K | 1 | 2.559 | 12.925 | 40.391 | 78.371 | 51 | 1.56 | 0.39 |
| K | 1 | 2.508 | 13.391 | 40.510 | 78.432 | 55 | 1.67 | 0.42 |
| K | 1 | 2.566 | 12.532 | 40.275 | 78.312 | 47 | 1.44 | 0.36 |
| K | 1 | 2.683 | 13.407 | 40.447 | 78.400 | 52 | 1.61 | 0.41 |
| K | 1 | 2.665 | 13.520 | 40.479 | 78.416 | 54 | 1.64 | 0.41 |
| K | 1 | 2.673 | 13.857 | 40.560 | 78.457 | 56 | 1.72 | 0.43 |
| K | 1 | 2.765 | 10.494 | 39.833 | 78.088 | 33 | 1.02 | 0.26 |
| Zn | 1 | 2.001 | 18.734 | 42.341 | 79.385 | 191 | 2.08 | 0.53 |
| Zn | 1 | 2.007 | 18.858 | 42.321 | 79.372 | 190 | 2.06 | 0.53 |
| Zn | 1 | 1.970 | 18.260 | 42.330 | 79.383 | 191 | 2.07 | 0.53 |
| Sn | 1 | 2.131 | 13.931 | 41.076 | 78.737 | 224 | 0.74 | 0.19 |
| Sn | 1 | 2.019 | 10.947 | 40.657 | 78.531 | 186 | 0.61 | 0.16 |
| Sn | 1 | 2.028 | 11.779 | 40.971 | 78.696 | 218 | 0.71 | 0.18 |
| Sn | 1 | 2.003 | 11.851 | 40.988 | 78.707 | 220 | 0.71 | 0.19 |
| Sn | 1 | 2.023 | 11.457 | 40.886 | 78.652 | 209 | 0.68 | 0.18 |

### Ordering F1-10

The phonons are the learned potential's, from a supercell of 2940 atoms and a mesh of 8×8×4 wave vectors. Distances are those of its static structure, with no thermal expansion.

#### Near contacts

Each row is a set of contacts that symmetry makes equal, in the first shell of its two elements. Two elements are listed if their shortest distance is within 1.25 times the larger of their nearest-neighbour distances. A shell ends at the widest gap in their distances that begins within 1.35 times the shortest. σ² is in Å². The last column is the share of the two atoms' separate motion at 300 K that their moving together removes.

| Pair | Length (Å) | In the primitive cell | σ² at 20 K | σ² at 100 K | σ² at 200 K | σ² at 300 K | σ² at 450 K | σ² at 600 K | Correlation |
| --- | --- | --- | --- | --- | --- | --- | --- | --- | --- |
| Mg–F | 1.931 | 1 | 0.0033 | 0.0034 | 0.0038 | 0.0045 | 0.0059 | 0.0074 | 75% |
| Mg–F | 1.939 | 1 | 0.0034 | 0.0035 | 0.0039 | 0.0047 | 0.0061 | 0.0076 | 70% |
| Mg–F | 1.947 | 1 | 0.0036 | 0.0037 | 0.0042 | 0.0050 | 0.0065 | 0.0082 | 69% |
| Mg–F | 1.955 | 1 | 0.0038 | 0.0039 | 0.0043 | 0.0052 | 0.0069 | 0.0087 | 75% |
| Mg–F | 1.956 | 1 | 0.0035 | 0.0037 | 0.0041 | 0.0050 | 0.0065 | 0.0082 | 66% |
| Mg–F | 1.961 | 1 | 0.0036 | 0.0037 | 0.0041 | 0.0050 | 0.0065 | 0.0082 | 63% |
| Mg–F | 1.971 | 1 | 0.0038 | 0.0039 | 0.0045 | 0.0055 | 0.0073 | 0.0093 | 72% |
| Mg–F | 1.975 | 1 | 0.0037 | 0.0038 | 0.0044 | 0.0053 | 0.0071 | 0.0090 | 62% |
| Mg–F | 1.979 | 1 | 0.0038 | 0.0039 | 0.0046 | 0.0056 | 0.0075 | 0.0095 | 70% |
| Mg–F | 1.979 | 1 | 0.0042 | 0.0045 | 0.0054 | 0.0068 | 0.0092 | 0.0118 | 67% |
| Mg–F | 1.979 | 1 | 0.0037 | 0.0039 | 0.0044 | 0.0054 | 0.0071 | 0.0090 | 61% |
| Mg–F | 1.984 | 1 | 0.0038 | 0.0040 | 0.0046 | 0.0056 | 0.0074 | 0.0095 | 64% |
| Mg–F | 1.988 | 1 | 0.0039 | 0.0041 | 0.0048 | 0.0059 | 0.0079 | 0.0100 | 61% |
| Mg–F | 1.989 | 1 | 0.0039 | 0.0040 | 0.0046 | 0.0057 | 0.0076 | 0.0096 | 60% |
| Mg–F | 1.992 | 1 | 0.0040 | 0.0042 | 0.0049 | 0.0060 | 0.0081 | 0.0103 | 62% |
| Mg–F | 1.997 | 1 | 0.0040 | 0.0042 | 0.0049 | 0.0061 | 0.0082 | 0.0104 | 70% |
| Mg–F | 2.000 | 1 | 0.0046 | 0.0049 | 0.0061 | 0.0078 | 0.0107 | 0.0138 | 66% |
| Mg–F | 2.001 | 1 | 0.0040 | 0.0042 | 0.0049 | 0.0060 | 0.0080 | 0.0102 | 60% |
| Mg–F | 2.010 | 1 | 0.0040 | 0.0042 | 0.0051 | 0.0063 | 0.0086 | 0.0109 | 66% |
| Mg–F | 2.015 | 1 | 0.0041 | 0.0043 | 0.0051 | 0.0064 | 0.0086 | 0.0110 | 58% |
| Mg–F | 2.018 | 1 | 0.0043 | 0.0045 | 0.0054 | 0.0068 | 0.0093 | 0.0119 | 58% |
| Mg–F | 2.022 | 1 | 0.0042 | 0.0044 | 0.0053 | 0.0066 | 0.0089 | 0.0115 | 56% |
| Mg–F | 2.039 | 1 | 0.0044 | 0.0047 | 0.0057 | 0.0072 | 0.0098 | 0.0126 | 53% |
| Mg–F | 2.045 | 1 | 0.0045 | 0.0048 | 0.0059 | 0.0075 | 0.0103 | 0.0132 | 54% |
| K–F | 2.509 | 1 | 0.0049 | 0.0055 | 0.0076 | 0.0102 | 0.0145 | 0.0190 | 66% |
| K–F | 2.557 | 1 | 0.0058 | 0.0071 | 0.0106 | 0.0147 | 0.0212 | 0.0279 | 72% |
| K–F | 2.568 | 1 | 0.0058 | 0.0070 | 0.0103 | 0.0142 | 0.0204 | 0.0269 | 61% |
| K–F | 2.572 | 1 | 0.0056 | 0.0066 | 0.0097 | 0.0133 | 0.0192 | 0.0252 | 57% |
| K–F | 2.574 | 1 | 0.0057 | 0.0069 | 0.0101 | 0.0140 | 0.0202 | 0.0265 | 68% |
| K–F | 2.601 | 1 | 0.0063 | 0.0074 | 0.0109 | 0.0151 | 0.0218 | 0.0287 | 61% |
| K–F | 2.621 | 1 | 0.0062 | 0.0072 | 0.0105 | 0.0145 | 0.0210 | 0.0276 | 54% |
| K–F | 2.628 | 1 | 0.0059 | 0.0073 | 0.0109 | 0.0151 | 0.0218 | 0.0287 | 51% |
| K–F | 2.639 | 1 | 0.0071 | 0.0088 | 0.0137 | 0.0192 | 0.0280 | 0.0369 | 61% |
| K–F | 2.650 | 1 | 0.0073 | 0.0096 | 0.0151 | 0.0214 | 0.0313 | 0.0413 | 62% |
| K–F | 2.651 | 1 | 0.0073 | 0.0093 | 0.0145 | 0.0206 | 0.0300 | 0.0396 | 52% |
| K–F | 2.665 | 1 | 0.0075 | 0.0100 | 0.0161 | 0.0229 | 0.0334 | 0.0442 | 53% |
| K–F | 2.668 | 1 | 0.0074 | 0.0104 | 0.0168 | 0.0240 | 0.0351 | 0.0464 | 32% |
| K–F | 2.670 | 1 | 0.0073 | 0.0093 | 0.0146 | 0.0206 | 0.0300 | 0.0396 | 50% |
| K–F | 2.671 | 1 | 0.0071 | 0.0089 | 0.0139 | 0.0196 | 0.0285 | 0.0376 | 45% |
| K–F | 2.680 | 1 | 0.0073 | 0.0092 | 0.0144 | 0.0204 | 0.0298 | 0.0393 | 47% |
| K–F | 2.685 | 1 | 0.0079 | 0.0104 | 0.0167 | 0.0238 | 0.0348 | 0.0460 | 45% |
| K–F | 2.688 | 1 | 0.0070 | 0.0085 | 0.0130 | 0.0182 | 0.0265 | 0.0349 | 44% |
| K–F | 2.689 | 1 | 0.0071 | 0.0088 | 0.0136 | 0.0191 | 0.0278 | 0.0367 | 39% |
| K–F | 2.694 | 1 | 0.0071 | 0.0088 | 0.0135 | 0.0191 | 0.0278 | 0.0366 | 45% |
| K–F | 2.696 | 1 | 0.0078 | 0.0100 | 0.0158 | 0.0224 | 0.0328 | 0.0433 | 41% |
| K–F | 2.703 | 1 | 0.0069 | 0.0082 | 0.0125 | 0.0174 | 0.0253 | 0.0333 | 39% |
| K–F | 2.704 | 1 | 0.0082 | 0.0110 | 0.0178 | 0.0254 | 0.0372 | 0.0492 | 45% |
| K–F | 2.704 | 1 | 0.0072 | 0.0092 | 0.0144 | 0.0203 | 0.0296 | 0.0390 | 41% |
| K–F | 2.707 | 1 | 0.0070 | 0.0086 | 0.0131 | 0.0184 | 0.0268 | 0.0353 | 43% |
| K–F | 2.710 | 1 | 0.0072 | 0.0089 | 0.0138 | 0.0194 | 0.0283 | 0.0373 | 38% |
| K–F | 2.712 | 1 | 0.0078 | 0.0102 | 0.0164 | 0.0233 | 0.0341 | 0.0450 | 42% |
| K–F | 2.714 | 1 | 0.0070 | 0.0093 | 0.0147 | 0.0208 | 0.0303 | 0.0401 | 47% |
| K–F | 2.715 | 1 | 0.0074 | 0.0092 | 0.0142 | 0.0201 | 0.0293 | 0.0387 | 38% |
| K–F | 2.718 | 1 | 0.0072 | 0.0091 | 0.0142 | 0.0200 | 0.0291 | 0.0384 | 39% |
| K–F | 2.726 | 1 | 0.0087 | 0.0124 | 0.0206 | 0.0296 | 0.0435 | 0.0576 | 40% |
| K–F | 2.728 | 1 | 0.0073 | 0.0092 | 0.0143 | 0.0202 | 0.0294 | 0.0388 | 36% |
| K–F | 2.732 | 1 | 0.0075 | 0.0096 | 0.0152 | 0.0215 | 0.0314 | 0.0415 | 38% |
| K–F | 2.733 | 1 | 0.0075 | 0.0117 | 0.0197 | 0.0284 | 0.0418 | 0.0553 | 23% |
| K–F | 2.734 | 1 | 0.0078 | 0.0100 | 0.0159 | 0.0226 | 0.0331 | 0.0437 | 35% |
| K–F | 2.737 | 1 | 0.0084 | 0.0111 | 0.0180 | 0.0257 | 0.0377 | 0.0499 | 34% |
| K–F | 2.739 | 1 | 0.0071 | 0.0089 | 0.0137 | 0.0194 | 0.0282 | 0.0372 | 37% |
| K–F | 2.742 | 1 | 0.0072 | 0.0090 | 0.0139 | 0.0196 | 0.0286 | 0.0377 | 32% |
| K–F | 2.745 | 1 | 0.0077 | 0.0098 | 0.0156 | 0.0221 | 0.0323 | 0.0427 | 32% |
| K–F | 2.750 | 1 | 0.0071 | 0.0090 | 0.0141 | 0.0199 | 0.0290 | 0.0382 | 33% |
| K–F | 2.752 | 1 | 0.0073 | 0.0096 | 0.0152 | 0.0215 | 0.0314 | 0.0415 | 26% |
| K–F | 2.753 | 1 | 0.0071 | 0.0088 | 0.0135 | 0.0190 | 0.0276 | 0.0365 | 34% |
| K–F | 2.756 | 1 | 0.0083 | 0.0114 | 0.0187 | 0.0268 | 0.0393 | 0.0521 | 37% |
| K–F | 2.760 | 1 | 0.0074 | 0.0093 | 0.0146 | 0.0207 | 0.0301 | 0.0398 | 32% |
| K–F | 2.760 | 1 | 0.0073 | 0.0091 | 0.0141 | 0.0199 | 0.0290 | 0.0382 | 34% |
| K–F | 2.761 | 1 | 0.0077 | 0.0100 | 0.0160 | 0.0227 | 0.0333 | 0.0439 | 27% |
| K–F | 2.762 | 1 | 0.0073 | 0.0093 | 0.0145 | 0.0205 | 0.0298 | 0.0394 | 29% |
| K–F | 2.772 | 1 | 0.0079 | 0.0103 | 0.0165 | 0.0235 | 0.0344 | 0.0455 | 34% |
| K–F | 2.773 | 1 | 0.0075 | 0.0096 | 0.0152 | 0.0215 | 0.0315 | 0.0415 | 31% |
| K–F | 2.773 | 1 | 0.0086 | 0.0117 | 0.0192 | 0.0275 | 0.0403 | 0.0534 | 26% |
| K–F | 2.774 | 1 | 0.0076 | 0.0098 | 0.0156 | 0.0222 | 0.0324 | 0.0428 | 22% |
| K–F | 2.775 | 1 | 0.0076 | 0.0096 | 0.0151 | 0.0214 | 0.0312 | 0.0412 | 31% |
| K–F | 2.777 | 1 | 0.0093 | 0.0135 | 0.0228 | 0.0329 | 0.0485 | 0.0642 | 31% |
| K–F | 2.780 | 1 | 0.0074 | 0.0093 | 0.0145 | 0.0204 | 0.0298 | 0.0393 | 30% |
| K–F | 2.781 | 1 | 0.0090 | 0.0125 | 0.0208 | 0.0300 | 0.0441 | 0.0584 | 26% |
| K–F | 2.782 | 1 | 0.0075 | 0.0096 | 0.0152 | 0.0215 | 0.0314 | 0.0414 | 31% |
| K–F | 2.784 | 1 | 0.0080 | 0.0108 | 0.0175 | 0.0250 | 0.0366 | 0.0484 | 28% |
| K–F | 2.785 | 1 | 0.0078 | 0.0107 | 0.0173 | 0.0247 | 0.0362 | 0.0479 | 35% |
| K–F | 2.789 | 1 | 0.0081 | 0.0107 | 0.0172 | 0.0245 | 0.0359 | 0.0475 | 29% |
| K–F | 2.790 | 1 | 0.0072 | 0.0092 | 0.0143 | 0.0202 | 0.0295 | 0.0389 | 32% |
| K–F | 2.792 | 1 | 0.0079 | 0.0101 | 0.0161 | 0.0229 | 0.0334 | 0.0442 | 30% |
| K–F | 2.794 | 1 | 0.0081 | 0.0106 | 0.0171 | 0.0243 | 0.0356 | 0.0471 | 33% |
| K–F | 2.798 | 1 | 0.0097 | 0.0148 | 0.0254 | 0.0368 | 0.0544 | 0.0721 | 32% |
| K–F | 2.800 | 1 | 0.0078 | 0.0105 | 0.0169 | 0.0241 | 0.0353 | 0.0466 | 24% |
| K–F | 2.800 | 1 | 0.0081 | 0.0105 | 0.0168 | 0.0240 | 0.0351 | 0.0464 | 30% |
| K–F | 2.804 | 1 | 0.0103 | 0.0154 | 0.0265 | 0.0385 | 0.0569 | 0.0755 | 21% |
| K–F | 2.806 | 1 | 0.0082 | 0.0111 | 0.0180 | 0.0257 | 0.0377 | 0.0499 | 22% |
| K–F | 2.807 | 1 | 0.0076 | 0.0098 | 0.0154 | 0.0219 | 0.0320 | 0.0423 | 30% |
| K–F | 2.807 | 1 | 0.0077 | 0.0100 | 0.0158 | 0.0225 | 0.0328 | 0.0434 | 27% |
| K–F | 2.807 | 1 | 0.0078 | 0.0103 | 0.0165 | 0.0235 | 0.0343 | 0.0454 | 27% |
| K–F | 2.809 | 1 | 0.0091 | 0.0128 | 0.0214 | 0.0309 | 0.0455 | 0.0602 | 19% |
| K–F | 2.809 | 1 | 0.0090 | 0.0126 | 0.0210 | 0.0303 | 0.0445 | 0.0590 | 29% |
| K–F | 2.810 | 1 | 0.0076 | 0.0100 | 0.0159 | 0.0226 | 0.0330 | 0.0436 | 21% |
| K–F | 2.810 | 1 | 0.0079 | 0.0105 | 0.0168 | 0.0240 | 0.0351 | 0.0464 | 18% |
| K–F | 2.816 | 1 | 0.0079 | 0.0102 | 0.0163 | 0.0233 | 0.0340 | 0.0450 | 24% |
| K–F | 2.820 | 1 | 0.0079 | 0.0103 | 0.0164 | 0.0234 | 0.0343 | 0.0453 | 25% |
| K–F | 2.827 | 1 | 0.0099 | 0.0147 | 0.0251 | 0.0364 | 0.0538 | 0.0713 | 17% |
| K–F | 2.829 | 1 | 0.0088 | 0.0124 | 0.0206 | 0.0297 | 0.0437 | 0.0578 | 24% |
| K–F | 2.834 | 1 | 0.0093 | 0.0139 | 0.0235 | 0.0340 | 0.0501 | 0.0664 | 22% |
| K–F | 2.834 | 1 | 0.0109 | 0.0186 | 0.0330 | 0.0483 | 0.0716 | 0.0950 | 8% |
| K–F | 2.836 | 1 | 0.0081 | 0.0109 | 0.0177 | 0.0254 | 0.0372 | 0.0492 | 24% |
| K–F | 2.840 | 1 | 0.0092 | 0.0130 | 0.0217 | 0.0313 | 0.0461 | 0.0611 | 16% |
| K–F | 2.841 | 1 | 0.0081 | 0.0113 | 0.0186 | 0.0266 | 0.0391 | 0.0517 | 15% |
| K–F | 2.845 | 1 | 0.0084 | 0.0115 | 0.0188 | 0.0270 | 0.0396 | 0.0524 | 20% |
| K–F | 2.853 | 1 | 0.0096 | 0.0157 | 0.0273 | 0.0397 | 0.0587 | 0.0779 | 22% |
| K–F | 2.864 | 1 | 0.0093 | 0.0134 | 0.0226 | 0.0327 | 0.0482 | 0.0638 | 24% |
| K–F | 2.865 | 1 | 0.0081 | 0.0111 | 0.0180 | 0.0258 | 0.0379 | 0.0501 | 19% |
| K–F | 2.865 | 1 | 0.0091 | 0.0128 | 0.0213 | 0.0307 | 0.0452 | 0.0598 | 21% |
| K–F | 2.867 | 1 | 0.0094 | 0.0137 | 0.0231 | 0.0334 | 0.0493 | 0.0653 | 19% |
| K–F | 2.868 | 1 | 0.0103 | 0.0166 | 0.0289 | 0.0420 | 0.0622 | 0.0825 | 20% |
| K–F | 2.868 | 1 | 0.0102 | 0.0150 | 0.0257 | 0.0373 | 0.0551 | 0.0731 | 11% |
| K–F | 2.874 | 1 | 0.0083 | 0.0117 | 0.0192 | 0.0276 | 0.0405 | 0.0537 | 8% |
| K–F | 2.883 | 1 | 0.0123 | 0.0227 | 0.0411 | 0.0604 | 0.0898 | 0.1193 | 13% |
| K–F | 2.889 | 1 | 0.0080 | 0.0106 | 0.0172 | 0.0245 | 0.0359 | 0.0475 | 13% |
| K–F | 2.897 | 1 | 0.0102 | 0.0166 | 0.0289 | 0.0421 | 0.0623 | 0.0827 | 12% |
| K–F | 2.900 | 1 | 0.0084 | 0.0120 | 0.0200 | 0.0287 | 0.0422 | 0.0558 | 10% |
| K–F | 2.901 | 1 | 0.0088 | 0.0126 | 0.0210 | 0.0302 | 0.0445 | 0.0589 | 10% |
| K–F | 2.925 | 1 | 0.0112 | 0.0204 | 0.0365 | 0.0535 | 0.0793 | 0.1054 | 19% |
| K–F | 2.929 | 1 | 0.0091 | 0.0145 | 0.0249 | 0.0361 | 0.0534 | 0.0707 | 13% |
| K–F | 2.930 | 1 | 0.0083 | 0.0118 | 0.0195 | 0.0279 | 0.0411 | 0.0543 | 14% |
| K–F | 2.935 | 1 | 0.0105 | 0.0163 | 0.0282 | 0.0410 | 0.0607 | 0.0805 | 13% |
| K–F | 2.946 | 1 | 0.0101 | 0.0153 | 0.0263 | 0.0381 | 0.0563 | 0.0747 | 4% |
| K–F | 2.959 | 1 | 0.0104 | 0.0168 | 0.0293 | 0.0426 | 0.0631 | 0.0837 | 6% |
| K–F | 2.964 | 1 | 0.0104 | 0.0163 | 0.0283 | 0.0412 | 0.0609 | 0.0808 | −2% |
| K–F | 2.979 | 1 | 0.0104 | 0.0163 | 0.0282 | 0.0411 | 0.0608 | 0.0806 | 10% |
| K–F | 2.981 | 1 | 0.0116 | 0.0194 | 0.0345 | 0.0505 | 0.0749 | 0.0995 | 0% |
| K–F | 2.987 | 1 | 0.0120 | 0.0232 | 0.0420 | 0.0618 | 0.0918 | 0.1219 | 14% |
| K–F | 2.999 | 1 | 0.0090 | 0.0130 | 0.0219 | 0.0316 | 0.0465 | 0.0616 | 11% |
| K–F | 3.009 | 1 | 0.0104 | 0.0166 | 0.0290 | 0.0423 | 0.0625 | 0.0830 | 6% |
| K–F | 3.017 | 1 | 0.0100 | 0.0157 | 0.0272 | 0.0395 | 0.0584 | 0.0774 | 2% |
| K–F | 3.046 | 1 | 0.0164 | 0.0395 | 0.0747 | 0.1107 | 0.1652 | 0.2199 | −11% |
| K–F | 3.058 | 1 | 0.0103 | 0.0161 | 0.0279 | 0.0405 | 0.0600 | 0.0795 | 5% |
| K–F | 3.111 | 1 | 0.0085 | 0.0126 | 0.0212 | 0.0305 | 0.0449 | 0.0595 | −1% |
| K–F | 3.139 | 1 | 0.0092 | 0.0138 | 0.0234 | 0.0338 | 0.0499 | 0.0661 | −4% |
| K–F | 3.159 | 1 | 0.0188 | 0.0457 | 0.0869 | 0.1291 | 0.1928 | 0.2567 | −8% |
| K–F | 3.188 | 1 | 0.0120 | 0.0231 | 0.0419 | 0.0616 | 0.0916 | 0.1217 | −8% |
| K–F | 3.264 | 1 | 0.0172 | 0.0434 | 0.0824 | 0.1224 | 0.1827 | 0.2431 | −19% |
| K–F | 3.296 | 1 | 0.0094 | 0.0179 | 0.0320 | 0.0468 | 0.0693 | 0.0920 | −3% |
| Zn–F | 1.956 | 1 | 0.0030 | 0.0031 | 0.0035 | 0.0043 | 0.0058 | 0.0074 | 79% |
| Zn–F | 1.964 | 1 | 0.0028 | 0.0030 | 0.0035 | 0.0043 | 0.0058 | 0.0074 | 72% |
| Zn–F | 1.969 | 1 | 0.0031 | 0.0032 | 0.0038 | 0.0047 | 0.0063 | 0.0081 | 85% |
| Zn–F | 1.970 | 1 | 0.0028 | 0.0030 | 0.0035 | 0.0043 | 0.0058 | 0.0074 | 73% |
| Zn–F | 1.975 | 1 | 0.0032 | 0.0033 | 0.0039 | 0.0049 | 0.0066 | 0.0085 | 80% |
| Zn–F | 1.991 | 1 | 0.0030 | 0.0032 | 0.0039 | 0.0048 | 0.0066 | 0.0084 | 66% |
| Zn–F | 1.992 | 1 | 0.0029 | 0.0032 | 0.0039 | 0.0049 | 0.0067 | 0.0086 | 73% |
| Zn–F | 1.996 | 1 | 0.0031 | 0.0033 | 0.0040 | 0.0050 | 0.0069 | 0.0088 | 65% |
| Zn–F | 2.009 | 1 | 0.0031 | 0.0033 | 0.0041 | 0.0052 | 0.0071 | 0.0092 | 66% |
| Zn–F | 2.017 | 1 | 0.0031 | 0.0034 | 0.0042 | 0.0054 | 0.0074 | 0.0095 | 61% |
| Zn–F | 2.021 | 1 | 0.0031 | 0.0033 | 0.0041 | 0.0052 | 0.0072 | 0.0092 | 61% |
| Zn–F | 2.026 | 1 | 0.0032 | 0.0035 | 0.0044 | 0.0056 | 0.0077 | 0.0099 | 59% |
| Zn–F | 2.046 | 1 | 0.0034 | 0.0037 | 0.0046 | 0.0060 | 0.0083 | 0.0107 | 60% |
| Zn–F | 2.047 | 1 | 0.0033 | 0.0036 | 0.0046 | 0.0059 | 0.0082 | 0.0106 | 57% |
| Zn–F | 2.059 | 1 | 0.0035 | 0.0038 | 0.0049 | 0.0064 | 0.0090 | 0.0116 | 57% |
| Zn–F | 2.072 | 1 | 0.0037 | 0.0042 | 0.0058 | 0.0077 | 0.0109 | 0.0141 | 63% |
| Zn–F | 2.125 | 1 | 0.0041 | 0.0048 | 0.0067 | 0.0090 | 0.0128 | 0.0167 | 45% |
| Zn–F | 2.258 | 1 | 0.0067 | 0.0112 | 0.0193 | 0.0279 | 0.0411 | 0.0544 | 9% |
| Sn–F | 2.002 | 1 | 0.0021 | 0.0021 | 0.0023 | 0.0027 | 0.0034 | 0.0042 | 93% |
| Sn–F | 2.018 | 1 | 0.0022 | 0.0023 | 0.0025 | 0.0029 | 0.0038 | 0.0047 | 92% |
| Sn–F | 2.024 | 1 | 0.0023 | 0.0024 | 0.0026 | 0.0031 | 0.0040 | 0.0051 | 94% |
| Sn–F | 2.027 | 1 | 0.0023 | 0.0023 | 0.0026 | 0.0031 | 0.0040 | 0.0050 | 92% |
| Sn–F | 2.045 | 1 | 0.0025 | 0.0026 | 0.0031 | 0.0037 | 0.0050 | 0.0064 | 93% |
| Sn–F | 2.050 | 1 | 0.0025 | 0.0026 | 0.0029 | 0.0036 | 0.0047 | 0.0060 | 92% |
| Sn–F | 2.064 | 1 | 0.0026 | 0.0027 | 0.0032 | 0.0039 | 0.0053 | 0.0068 | 92% |
| Sn–F | 2.095 | 1 | 0.0027 | 0.0028 | 0.0033 | 0.0042 | 0.0056 | 0.0072 | 89% |
| Sn–F | 2.107 | 1 | 0.0029 | 0.0030 | 0.0037 | 0.0046 | 0.0063 | 0.0081 | 84% |
| Sn–F | 2.128 | 1 | 0.0027 | 0.0028 | 0.0034 | 0.0043 | 0.0059 | 0.0075 | 77% |
| Sn–F | 2.132 | 1 | 0.0034 | 0.0038 | 0.0050 | 0.0066 | 0.0092 | 0.0119 | 74% |
| Sn–F | 2.143 | 1 | 0.0027 | 0.0030 | 0.0037 | 0.0047 | 0.0064 | 0.0082 | 76% |
| Sn–F | 2.145 | 1 | 0.0037 | 0.0049 | 0.0071 | 0.0098 | 0.0141 | 0.0184 | 76% |
| Sn–F | 2.146 | 1 | 0.0027 | 0.0029 | 0.0037 | 0.0047 | 0.0064 | 0.0082 | 72% |
| Sn–F | 2.211 | 1 | 0.0037 | 0.0042 | 0.0058 | 0.0077 | 0.0109 | 0.0143 | 79% |
| Sn–F | 2.225 | 1 | 0.0032 | 0.0036 | 0.0049 | 0.0065 | 0.0091 | 0.0118 | 61% |
| Sn–F | 2.239 | 1 | 0.0051 | 0.0081 | 0.0135 | 0.0193 | 0.0282 | 0.0373 | 56% |
| Sn–F | 2.385 | 1 | 0.0056 | 0.0084 | 0.0138 | 0.0197 | 0.0289 | 0.0382 | 50% |
| Sn–F | 2.477 | 1 | 0.0101 | 0.0232 | 0.0432 | 0.0639 | 0.0951 | 0.1265 | −13% |
| Sn–F | 2.518 | 1 | 0.0074 | 0.0169 | 0.0309 | 0.0454 | 0.0674 | 0.0895 | −7% |
| Sn–F | 2.655 | 1 | 0.0087 | 0.0171 | 0.0309 | 0.0453 | 0.0673 | 0.0895 | 27% |

Where a shell is narrow, a measurement sees its thermal σ² and the static variance of its lengths added together. By kind, and split at any gap of over 0.2 Å, these are:

| Pair | Contacts in the primitive cell | Mean length (Å) | Static variance (Å²) | Thermal σ² at 20 K (Å²) | At 300 K | Range of lengths (Å) | Range of σ² at 300 K |
| --- | --- | --- | --- | --- | --- | --- | --- |
| Mg–F | 24 | 1.986 | 0.0008 | 0.0039 | 0.0059 | 1.931 to 2.045 | 0.0045 to 0.0078 |
| K–F | 118 | 2.808 | 0.0193 | 0.0085 | 0.0298 | 2.509 to 3.296 | 0.0102 to 0.1291 |
| Zn–F | 18 | 2.027 | 0.0049 | 0.0034 | 0.0068 | 1.956 to 2.258 | 0.0043 to 0.0279 |
| Sn–F | 21 | 2.183 | 0.0310 | 0.0039 | 0.0128 | 2.002 to 2.655 | 0.0027 to 0.0639 |

#### Pair distribution

Every pair within 13.5 Å adds a Gaussian of variance σ² at its distance. With ρᵢⱼ(r) the pairs of two elements per Å and per atom, each counted from both of its atoms, ρ the atoms per Å³ and w an element's weight, G(r) = Σ wᵢ·wⱼ·ρᵢⱼ(r)/(⟨w⟩²·r) − 4πr·ρ. Here ρ = 1/15.474. For X-rays w is taken as the atomic number, and for neutrons it is the natural element's scattering length in pymatgen's table. At 300 K, in 1/Å²:

| r (Å) | X-rays | neutrons |
| --- | --- | --- |
| 1.20 | −0.97 | −0.97 |
| 1.30 | −1.06 | −1.06 |
| 1.40 | −1.14 | −1.14 |
| 1.50 | −1.22 | −1.22 |
| 1.60 | −1.30 | −1.30 |
| 1.70 | −1.38 | −1.38 |
| 1.80 | −1.35 | −1.25 |
| 1.90 | −0.19 | 0.59 |
| 2.00 | 2.28 | 3.09 |
| 2.10 | 1.27 | 1.15 |
| 2.20 | −0.49 | −0.77 |
| 2.30 | −1.31 | −1.43 |
| 2.40 | −1.39 | −1.38 |
| 2.50 | −0.94 | −0.64 |
| 2.60 | −0.10 | 0.93 |
| 2.70 | 0.79 | 3.04 |
| 2.80 | 1.06 | 4.16 |
| 2.90 | 0.37 | 2.95 |
| 3.00 | −0.71 | 0.68 |
| 3.10 | −1.41 | −0.87 |
| 3.20 | −1.46 | −1.43 |
| 3.30 | −0.77 | −1.35 |
| 3.40 | 0.21 | −1.05 |
| 3.50 | 0.62 | −1.07 |
| 3.60 | 0.42 | −1.37 |
| 3.70 | 0.33 | −1.51 |
| 3.80 | 0.55 | −1.24 |
| 3.90 | 1.00 | −0.52 |
| 4.00 | 1.30 | −0.05 |
| 4.10 | 0.69 | −0.44 |
| 4.20 | −0.03 | −0.79 |
| 4.30 | −0.02 | −0.31 |
| 4.40 | 0.42 | 0.73 |
| 4.50 | 0.67 | 1.47 |
| 4.60 | 0.65 | 1.65 |
| 4.70 | 0.71 | 1.88 |
| 4.80 | 0.83 | 2.23 |
| 4.90 | 0.53 | 2.01 |
| 5.00 | −0.31 | 0.99 |
| 5.10 | −1.23 | −0.28 |
| 5.20 | −1.81 | −1.23 |
| 5.30 | −1.94 | −1.67 |
| 5.40 | −1.66 | −1.58 |
| 5.50 | −1.09 | −1.05 |
| 5.60 | −0.52 | −0.39 |
| 5.70 | −0.35 | −0.10 |
| 5.80 | −0.45 | −0.11 |
| 5.90 | −0.31 | 0.12 |
| 6.00 | −0.04 | 0.48 |
| 6.10 | 0.03 | 0.56 |
| 6.20 | 0.19 | 0.68 |
| 6.30 | 0.66 | 1.01 |
| 6.40 | 1.12 | 1.00 |
| 6.50 | 1.44 | 0.50 |
| 6.60 | 1.59 | −0.09 |
| 6.70 | 1.34 | −0.62 |
| 6.80 | 0.72 | −1.06 |
| 6.90 | 0.20 | −1.27 |
| 7.00 | 0.07 | −1.05 |
| 7.10 | 0.28 | −0.28 |
| 7.20 | 0.62 | 0.79 |
| 7.30 | 0.71 | 1.57 |
| 7.40 | 0.50 | 1.77 |
| 7.50 | 0.07 | 1.34 |
| 7.60 | −0.56 | 0.37 |
| 7.70 | −1.25 | −0.81 |
| 7.80 | −1.66 | −1.69 |
| 7.90 | −1.45 | −1.85 |
| 8.00 | −0.81 | −1.35 |

#### Kinetic energies and isotopes

An atom's kinetic energy K is half of its share of every mode's energy, and its mean force constant is its mass times its mean square angular frequency. K exceeds the classical 3kT/2 by an amount that, when hot, goes as the force constant over the mass, so among one element's sites the stiffest draws the heavy isotopes most. Modes too soft to count elsewhere are given their classical energy here. For a nominal isotope one unit heavier than the element's mean mass m, whether or not it has one, ln β = (K/kT − 3/2)/(m + 1), to first order in the mass. For the first site below at 300 K that is (43.201/25.852 − 1.5)/(19.00 + 1) = 8.56×10⁻³. Between two phases at equilibrium the difference of their 1000 ln β is the vibrational part of the fractionation, per thousand. In the heaviest elements the nucleus's size matters more.

| Element | Atoms | Nearest neighbour (Å) | K at 20 K (meV) | K at 300 K | K at 600 K | Force constant (N/m) | 1000 ln β at 300 K | At 600 K |
| --- | --- | --- | --- | --- | --- | --- | --- | --- |
| F | 1 | 1.975 | 20.830 | 43.201 | 79.838 | 69 | 8.56 | 2.21 |
| F | 1 | 1.979 | 25.749 | 45.199 | 80.897 | 102 | 12.42 | 3.23 |
| F | 1 | 2.145 | 21.483 | 43.364 | 79.916 | 72 | 8.87 | 2.28 |
| F | 1 | 2.132 | 23.453 | 43.999 | 80.246 | 82 | 10.10 | 2.60 |
| F | 1 | 1.947 | 22.555 | 44.241 | 80.406 | 87 | 10.57 | 2.76 |
| F | 1 | 1.956 | 25.019 | 45.237 | 80.940 | 104 | 12.49 | 3.27 |
| F | 1 | 1.992 | 24.386 | 44.453 | 80.491 | 89 | 10.98 | 2.84 |
| F | 1 | 1.939 | 25.596 | 45.541 | 81.101 | 109 | 13.08 | 3.43 |
| F | 1 | 1.964 | 24.074 | 45.094 | 80.873 | 102 | 12.22 | 3.21 |
| F | 1 | 1.970 | 25.046 | 45.511 | 81.094 | 109 | 13.02 | 3.42 |
| F | 1 | 1.984 | 25.374 | 45.234 | 80.924 | 103 | 12.49 | 3.26 |
| F | 1 | 2.018 | 24.116 | 44.393 | 80.460 | 89 | 10.86 | 2.81 |
| F | 1 | 1.956 | 21.600 | 43.550 | 80.025 | 75 | 9.23 | 2.39 |
| F | 1 | 1.979 | 22.394 | 43.683 | 80.083 | 77 | 9.49 | 2.44 |
| F | 1 | 2.045 | 23.292 | 44.752 | 80.677 | 95 | 11.56 | 3.02 |
| F | 1 | 2.018 | 23.486 | 44.830 | 80.728 | 97 | 11.71 | 3.07 |
| F | 1 | 1.997 | 25.204 | 45.227 | 80.913 | 103 | 12.47 | 3.25 |
| F | 1 | 2.000 | 20.149 | 42.782 | 79.611 | 62 | 7.74 | 1.99 |
| F | 1 | 2.107 | 26.737 | 45.490 | 81.032 | 106 | 12.98 | 3.36 |
| F | 1 | 2.002 | 24.412 | 45.573 | 81.138 | 110 | 13.14 | 3.46 |
| F | 1 | 2.050 | 22.836 | 44.315 | 80.434 | 88 | 10.71 | 2.78 |
| F | 1 | 2.064 | 22.589 | 44.162 | 80.353 | 85 | 10.41 | 2.71 |
| F | 1 | 2.024 | 23.364 | 44.727 | 80.664 | 95 | 11.51 | 3.01 |
| F | 1 | 2.027 | 23.586 | 44.831 | 80.722 | 97 | 11.71 | 3.06 |
| F | 1 | 1.971 | 25.090 | 44.938 | 80.762 | 98 | 11.91 | 3.10 |
| F | 1 | 1.969 | 20.968 | 43.321 | 79.903 | 72 | 8.79 | 2.27 |
| F | 1 | 1.931 | 26.260 | 45.869 | 81.290 | 115 | 13.72 | 3.61 |
| F | 1 | 1.955 | 20.862 | 43.233 | 79.857 | 70 | 8.62 | 2.23 |
| F | 1 | 2.022 | 24.745 | 44.580 | 80.556 | 91 | 11.22 | 2.90 |
| F | 1 | 1.996 | 25.051 | 44.940 | 80.764 | 98 | 11.92 | 3.10 |
| F | 1 | 1.991 | 24.800 | 44.908 | 80.750 | 98 | 11.86 | 3.09 |
| F | 1 | 2.001 | 25.575 | 45.049 | 80.811 | 99 | 12.13 | 3.15 |
| F | 1 | 1.961 | 25.544 | 45.345 | 80.991 | 105 | 12.70 | 3.32 |
| F | 1 | 1.979 | 25.200 | 44.977 | 80.781 | 99 | 11.99 | 3.12 |
| F | 1 | 1.989 | 25.023 | 44.947 | 80.767 | 98 | 11.93 | 3.11 |
| F | 1 | 1.975 | 25.506 | 45.237 | 80.927 | 103 | 12.49 | 3.26 |
| Mg | 1 | 1.956 | 33.067 | 48.552 | 82.682 | 201 | 14.94 | 3.92 |
| Mg | 1 | 1.971 | 32.807 | 48.335 | 82.558 | 196 | 14.61 | 3.82 |
| Mg | 1 | 1.931 | 34.209 | 49.216 | 83.050 | 216 | 15.96 | 4.20 |
| Mg | 1 | 1.955 | 32.874 | 48.467 | 82.636 | 199 | 14.81 | 3.88 |
| K | 1 | 2.665 | 10.904 | 39.924 | 78.134 | 36 | 1.11 | 0.28 |
| K | 1 | 2.601 | 13.232 | 40.441 | 78.397 | 52 | 1.60 | 0.41 |
| K | 1 | 2.628 | 12.615 | 40.299 | 78.324 | 48 | 1.47 | 0.37 |
| K | 1 | 2.704 | 13.536 | 40.475 | 78.414 | 53 | 1.64 | 0.41 |
| K | 1 | 2.557 | 11.195 | 40.042 | 78.194 | 40 | 1.22 | 0.31 |
| K | 1 | 2.568 | 12.939 | 40.389 | 78.370 | 51 | 1.55 | 0.39 |
| K | 1 | 2.509 | 13.359 | 40.507 | 78.431 | 54 | 1.67 | 0.42 |
| K | 1 | 2.572 | 12.502 | 40.267 | 78.308 | 47 | 1.44 | 0.36 |
| K | 1 | 2.651 | 13.441 | 40.464 | 78.408 | 53 | 1.63 | 0.41 |
| K | 1 | 2.670 | 13.556 | 40.493 | 78.423 | 54 | 1.65 | 0.42 |
| K | 1 | 2.680 | 13.853 | 40.561 | 78.457 | 56 | 1.72 | 0.43 |
| K | 1 | 2.781 | 10.443 | 39.824 | 78.084 | 33 | 1.01 | 0.25 |
| Zn | 1 | 1.956 | 19.008 | 42.482 | 79.461 | 199 | 2.16 | 0.56 |
| Zn | 1 | 1.964 | 18.913 | 42.504 | 79.473 | 201 | 2.17 | 0.56 |
| Zn | 1 | 1.969 | 18.221 | 42.333 | 79.385 | 191 | 2.07 | 0.53 |
| Sn | 1 | 2.128 | 13.951 | 41.089 | 78.743 | 226 | 0.75 | 0.19 |
| Sn | 1 | 2.018 | 10.926 | 40.646 | 78.525 | 185 | 0.60 | 0.16 |
| Sn | 1 | 2.027 | 11.841 | 40.965 | 78.692 | 217 | 0.71 | 0.18 |
| Sn | 1 | 2.002 | 11.897 | 41.004 | 78.716 | 222 | 0.72 | 0.19 |
| Sn | 1 | 2.024 | 11.484 | 40.876 | 78.646 | 208 | 0.68 | 0.18 |

### Limits

As a test, six supercells were drawn from the harmonic phonons' own distribution of displacements, with zero-point motion. This is the rms force that the harmonic constants miss in them, as a share of the whole, at the first of 100, 300 and 600 K where it passes 40%. The test's supercell is smaller than the phonons', and has harmonic constants of its own. A large share need not shift an element's mean frequency much.

| T (K) | All atoms of ordering F1-7 | F | Mg | K | Zn | Sn |
| --- | --- | --- | --- | --- | --- | --- |
| 300 | 44% | 43% | 30% | 56% | 43% | 46% |

| T (K) | All atoms of ordering F1-1 | F | Mg | K | Zn | Sn |
| --- | --- | --- | --- | --- | --- | --- |
| 300 | 38% | 36% | 27% | 46% | 34% | 44% |
| 600 | 67% | 66% | 38% | 67% | 43% | 78% |

| T (K) | All atoms of ordering F1-2 | F | Mg | K | Zn | Sn |
| --- | --- | --- | --- | --- | --- | --- |
| 300 | 42% | 41% | 27% | 49% | 31% | 51% |

| T (K) | All atoms of ordering F1-10 | F | Mg | K | Zn | Sn |
| --- | --- | --- | --- | --- | --- | --- |
| 300 | 45% | 45% | 29% | 46% | 36% | 54% |

The motion is harmonic, so the peaks are symmetric. These values have no error bar of their own. In ordering F1-7 44% of the rms force at 300 K isn't harmonic, so its values at that temperature and above are rough. In ordering F1-1 67% of the rms force at 600 K isn't harmonic, so its values at that temperature and above are rough. For K in ordering F1-1 46% of the rms force isn't harmonic at 300 K, so that element's motion is rough from there. In ordering F1-2 42% of the rms force at 300 K isn't harmonic, so its values at that temperature and above are rough. In ordering F1-10 45% of the rms force at 300 K isn't harmonic, so its values at that temperature and above are rough. No separate long-range electric term is added to the phonons, so the splitting of longitudinal from transverse optical modes is missing at Γ and rough near it.
